# Simulated properties of Cd5Bi6PbO18F6, polymorph F1 (part 3 of 4)

The nominal charges in Cd5Bi6PbO18F6 are Cd +2, Bi +5, Pb +2, O -2 and F -1. A structure search gave the polymorphs and their orderings their names. “The learned potential” is the interatomic potential of that search. PET-MAD and PET-OMat are open learned potentials, and are named wherever they're used. Our DFT code, like VASP, is a plane-wave DFT code. These logs supplement a report on the compound, whose other calculations supply the inputs that aren't derived here.

F1-1, one ordering of polymorph F1, as relaxed in r²SCAN+rVV10 with no U, in fractional coordinates:
P1; a 5.611, b 7.993, c 12.469, α 93.0, β 101.3, γ 92.8
Cd 0.617 0.767 0.790
Cd 0.506 0.964 0.534
Cd 0.986 0.741 0.370
Cd 0.791 0.783 0.086
Cd 0.352 0.940 0.227
Bi 0.191 0.493 0.934
Bi 0.613 0.237 0.782
Bi 0.095 0.500 0.648
Bi 0.000 0.163 0.438
Bi 0.064 0.923 0.662
Bi 0.714 0.206 0.089
Pb 0.146 0.018 0.956
O 0.763 0.012 0.720
O 0.936 0.395 0.783
O 0.832 0.186 0.935
O 0.237 0.131 0.606
O 0.230 0.972 0.382
O 0.310 0.962 0.812
O 0.369 0.550 0.803
O 0.225 0.360 0.254
O 0.857 0.929 0.491
O 0.475 0.617 0.422
O 0.023 0.040 0.116
O 0.374 0.413 0.205
O 0.867 0.695 0.671
O 0.496 0.973 0.067
O 0.942 0.785 0.929
O 0.308 0.760 0.614
O 0.354 0.252 0.955
O 0.486 0.497 0.477
F 0.650 0.757 0.245
F 0.107 0.695 0.205
F 0.737 0.243 0.555
F 0.966 0.504 0.435
F 0.604 0.541 0.021
F 0.684 0.123 0.287
Cd has 5 or 6 O/F at 2.11–2.51 Å (uncounted ones from 2.50); Bi has 3 to 6 O/F at 2.08–2.45 Å; Pb has 6 O at 2.11–2.25 Å; O–O contacts of 1.21 Å.
By those neighbours, the Cd polyhedra share corners and edges with one another and form sheets; the Bi polyhedra share corners and edges with one another and form sheets; no two Pb share an anion. All the bonds between cations and anions together form isolated groups and a three-dimensional network.

A calculation below may use another cell or other axes, or relax the structure again.

## Molecular dynamics of Cd5Bi6PbO18F6, polymorph F1

Classical molecular dynamics in a learned interatomic potential, by velocity Verlet with stochastic rescaling of the velocities and of the cell, which sample the constant-temperature, constant-pressure ensemble. It asks whether the structure survives heat, where it melts, and how its atoms move. The nuclei are classical, which overstates the heat capacity and the expansion of light or stiffly bound atoms near room temperature, and understates their motion. The potential has no explicit electrons or spins. The runs last tens of picoseconds in small boxes, so surviving them shows that nothing happens quickly, and says nothing of slow decomposition.

Polymorph F1 has several orderings. Those run were F1-1 (60%) and F1-6 (40%), with the shares that they stand for at 300 K, by which the averages are weighted. No run is long enough for the orderings to come to equilibrium, so each keeps the one that it began with unless atoms are seen to move.

### Ordering F1-1

#### The box

Relaxed again in the learned potential, the cell has 36 atoms, with a = 5.598, b = 8.019 and c = 12.459 Å, α = 92.4°, β = 101.2° and γ = 92.7°. Its volume is 15.203 Å³ per atom, 0.1% more than in r²SCAN+rVV10. This is the smallest cell with its shortest edges, and all directions below refer to it.

| Atom | Element | x | y | z |
| --- | --- | --- | --- | --- |
| 1 | O | 0.7648 | 0.0056 | 0.7198 |
| 2 | O | 0.9542 | 0.3848 | 0.7786 |
| 3 | O | 0.8289 | 0.1816 | 0.9301 |
| 4 | O | 0.2293 | 0.1260 | 0.6064 |
| 5 | O | 0.2210 | 0.9784 | 0.3826 |
| 6 | O | 0.3043 | 0.9577 | 0.8130 |
| 7 | O | 0.3762 | 0.5475 | 0.8016 |
| 8 | O | 0.2204 | 0.3621 | 0.2554 |
| 9 | O | 0.8537 | 0.9276 | 0.4943 |
| 10 | O | 0.4819 | 0.6204 | 0.4218 |
| 11 | O | 0.0224 | 0.0397 | 0.1126 |
| 12 | O | 0.3676 | 0.4155 | 0.2047 |
| 13 | O | 0.8781 | 0.6922 | 0.6758 |
| 14 | O | 0.4941 | 0.9743 | 0.0649 |
| 15 | O | 0.9388 | 0.7896 | 0.9309 |
| 16 | O | 0.3133 | 0.7621 | 0.6163 |
| 17 | O | 0.3499 | 0.2490 | 0.9547 |
| 18 | O | 0.4952 | 0.4996 | 0.4764 |
| 19 | F | 0.6443 | 0.7637 | 0.2444 |
| 20 | F | 0.1043 | 0.7059 | 0.2084 |
| 21 | F | 0.7179 | 0.2367 | 0.5620 |
| 22 | F | 0.9757 | 0.5134 | 0.4367 |
| 23 | F | 0.5989 | 0.5440 | 0.0210 |
| 24 | F | 0.6821 | 0.1203 | 0.2872 |
| 25 | Cd | 0.6189 | 0.7682 | 0.7931 |
| 26 | Cd | 0.5016 | 0.9655 | 0.5336 |
| 27 | Cd | 0.9759 | 0.7463 | 0.3683 |
| 28 | Cd | 0.7881 | 0.7827 | 0.0856 |
| 29 | Cd | 0.3489 | 0.9463 | 0.2275 |
| 30 | Pb | 0.1448 | 0.0162 | 0.9554 |
| 31 | Bi | 0.1979 | 0.4859 | 0.9307 |
| 32 | Bi | 0.6304 | 0.2355 | 0.7729 |
| 33 | Bi | 0.1092 | 0.5045 | 0.6474 |
| 34 | Bi | 0.9925 | 0.1590 | 0.4411 |
| 35 | Bi | 0.0661 | 0.9193 | 0.6638 |
| 36 | Bi | 0.7128 | 0.2016 | 0.0839 |

It was repeated 3×2×1 times, which gives 216 atoms and a box 12.2 Å wide at its narrowest. The time step was 2 fs, set by the lightest atom.

#### Heating until it flows

Three independent runs began at 100 K and were heated at 20 K/ps at zero pressure, with the cell free to change size and shape. The first run's table has every element. Each row is a mean over 2 ps. An element's order is the projection of its 20 strongest Bragg amplitudes on those of the crystal at rest, Re Σ F(hkl) F₀(hkl)* / Σ |F₀(hkl)|². Vibration lowers it gently, and melting takes it to 0. Its move is the mean squared shift, in Å², of its atoms' mean positions since two rows before. The order counts as lost from where its mean over the atoms stays under 0.25, which sliding layers or turning groups can bring about too. The box flows from where every element's move stays over 1.5 Å².

| T (K) | Enthalpy (meV/atom) | V (Å³/atom) | O order | F order | Cd order | Pb order | Bi order | Mean order | O move | F move | Cd move | Pb move | Bi move |
| --- | --- | --- | --- | --- | --- | --- | --- | --- | --- | --- | --- | --- | --- |
| 120 | 0.0 | 15.274 | 0.98 | 0.98 | 0.99 | 1.00 | 0.99 | 0.98 | 0.00 | 0.00 | 0.00 | 0.00 | 0.00 |
| 160 | 11.0 | 15.323 | 0.97 | 0.97 | 0.99 | 1.00 | 0.99 | 0.98 | 0.00 | 0.00 | 0.00 | 0.00 | 0.00 |
| 200 | 20.1 | 15.309 | 0.97 | 0.97 | 0.99 | 1.00 | 0.98 | 0.98 | 0.00 | 0.00 | 0.00 | 0.00 | 0.00 |
| 240 | 30.7 | 15.283 | 0.96 | 0.96 | 0.98 | 1.00 | 0.98 | 0.97 | 0.02 | 0.00 | 0.00 | 0.00 | 0.00 |
| 280 | 42.4 | 15.281 | 0.96 | 0.94 | 0.98 | 1.00 | 0.98 | 0.96 | 0.03 | 0.00 | 0.00 | 0.00 | 0.00 |
| 320 | 53.4 | 15.331 | 0.95 | 0.94 | 0.98 | 1.00 | 0.98 | 0.96 | 0.02 | 0.00 | 0.00 | 0.00 | 0.00 |
| 360 | 59.0 | 15.393 | 0.94 | 0.94 | 0.98 | 1.00 | 0.98 | 0.96 | 0.04 | 0.00 | 0.00 | 0.00 | 0.00 |
| 400 | 71.0 | 15.374 | 0.93 | 0.93 | 0.97 | 1.00 | 0.97 | 0.95 | 0.02 | 0.00 | 0.00 | 0.00 | 0.00 |
| 440 | 83.9 | 15.440 | 0.92 | 0.93 | 0.97 | 0.99 | 0.97 | 0.94 | 0.06 | 0.01 | 0.00 | 0.00 | 0.00 |
| 480 | 95.4 | 15.478 | 0.92 | 0.92 | 0.97 | 0.99 | 0.96 | 0.94 | 0.09 | 0.01 | 0.00 | 0.00 | 0.00 |
| 520 | 109.3 | 15.475 | 0.91 | 0.91 | 0.96 | 0.99 | 0.96 | 0.93 | 0.07 | 0.00 | 0.00 | 0.00 | 0.00 |
| 560 | 117.9 | 15.455 | 0.91 | 0.90 | 0.96 | 0.99 | 0.96 | 0.93 | 0.06 | 0.01 | 0.00 | 0.00 | 0.00 |
| 600 | 130.0 | 15.556 | 0.90 | 0.87 | 0.96 | 0.99 | 0.95 | 0.91 | 0.07 | 0.01 | 0.00 | 0.00 | 0.00 |
| 640 | 139.8 | 15.620 | 0.89 | 0.86 | 0.95 | 0.99 | 0.94 | 0.90 | 0.10 | 0.02 | 0.01 | 0.00 | 0.01 |
| 680 | 143.2 | 15.684 | 0.89 | 0.87 | 0.95 | 0.99 | 0.95 | 0.91 | 0.05 | 0.01 | 0.00 | 0.00 | 0.00 |
| 720 | 159.8 | 15.635 | 0.89 | 0.86 | 0.95 | 0.99 | 0.95 | 0.90 | 0.04 | 0.01 | 0.00 | 0.00 | 0.00 |
| 760 | 165.6 | 15.752 | 0.87 | 0.84 | 0.93 | 0.99 | 0.94 | 0.89 | 0.06 | 0.02 | 0.00 | 0.00 | 0.00 |
| 800 | 188.6 | 15.771 | 0.86 | 0.79 | 0.93 | 0.99 | 0.94 | 0.87 | 0.09 | 0.03 | 0.01 | 0.00 | 0.01 |
| 840 | 199.9 | 15.912 | 0.87 | 0.81 | 0.95 | 0.99 | 0.94 | 0.88 | 0.02 | 0.03 | 0.01 | 0.00 | 0.01 |
| 880 | 211.9 | 15.744 | 0.84 | 0.81 | 0.93 | 0.98 | 0.93 | 0.86 | 0.09 | 0.05 | 0.01 | 0.00 | 0.01 |
| 920 | 227.9 | 15.795 | 0.83 | 0.70 | 0.91 | 0.99 | 0.92 | 0.84 | 0.05 | 0.19 | 0.02 | 0.00 | 0.02 |
| 960 | 226.1 | 15.881 | 0.83 | 0.71 | 0.92 | 0.98 | 0.92 | 0.84 | 0.08 | 0.36 | 0.02 | 0.01 | 0.01 |
| 1000 | 239.7 | 15.833 | 0.82 | 0.72 | 0.91 | 0.99 | 0.90 | 0.83 | 0.05 | 0.10 | 0.01 | 0.00 | 0.01 |
| 1040 | 253.0 | 15.923 | 0.83 | 0.75 | 0.90 | 0.98 | 0.92 | 0.85 | 0.09 | 0.33 | 0.04 | 0.01 | 0.02 |
| 1080 | 266.9 | 16.083 | 0.80 | 0.73 | 0.90 | 0.98 | 0.90 | 0.82 | 0.06 | 0.11 | 0.02 | 0.00 | 0.01 |
| 1120 | 272.2 | 16.310 | 0.78 | 0.70 | 0.89 | 0.98 | 0.89 | 0.80 | 0.29 | 0.16 | 0.06 | 0.01 | 0.03 |
| 1160 | 287.0 | 16.172 | 0.77 | 0.64 | 0.87 | 0.98 | 0.89 | 0.79 | 0.39 | 0.17 | 0.05 | 0.01 | 0.02 |
| 1200 | 306.1 | 16.325 | 0.74 | 0.59 | 0.86 | 0.97 | 0.87 | 0.76 | 0.32 | 0.23 | 0.09 | 0.01 | 0.03 |
| 1240 | 317.4 | 16.370 | 0.72 | 0.54 | 0.83 | 0.97 | 0.85 | 0.73 | 0.52 | 0.85 | 0.15 | 0.02 | 0.05 |
| 1280 | 330.8 | 16.722 | 0.69 | 0.43 | 0.78 | 0.96 | 0.85 | 0.69 | 0.43 | 1.34 | 0.14 | 0.02 | 0.05 |
| 1320 | 349.3 | 16.878 | 0.61 | 0.39 | 0.78 | 0.96 | 0.83 | 0.64 | 0.62 | 1.73 | 0.23 | 0.03 | 0.07 |
| 1360 | 358.8 | 16.619 | 0.66 | 0.43 | 0.77 | 0.96 | 0.84 | 0.68 | 1.14 | 2.18 | 0.26 | 0.02 | 0.05 |
| 1400 | 373.9 | 16.579 | 0.66 | 0.38 | 0.75 | 0.95 | 0.81 | 0.66 | 1.59 | 2.92 | 0.41 | 0.03 | 0.10 |
| 1440 | 396.1 | 16.658 | 0.68 | 0.36 | 0.74 | 0.96 | 0.81 | 0.66 | 0.58 | 2.04 | 0.11 | 0.01 | 0.05 |
| 1480 | 404.2 | 16.484 | 0.63 | 0.36 | 0.74 | 0.96 | 0.79 | 0.64 | 1.09 | 3.68 | 0.31 | 0.02 | 0.14 |
| 1520 | 425.2 | 16.543 | 0.53 | 0.25 | 0.66 | 0.94 | 0.74 | 0.55 | 1.00 | 5.20 | 0.28 | 0.05 | 0.21 |
| 1560 | 451.6 | 17.160 | 0.42 | 0.14 | 0.58 | 0.92 | 0.66 | 0.45 | 2.02 | 3.83 | 0.46 | 0.11 | 0.22 |
| 1600 | 478.3 | 17.722 | 0.25 | 0.10 | 0.39 | 0.89 | 0.57 | 0.32 | 7.93 | 6.93 | 1.68 | 0.28 | 0.53 |
| 1640 | 517.2 | 18.530 | 0.22 | 0.07 | 0.28 | 0.79 | 0.35 | 0.24 | 7.65 | 10.01 | 2.28 | 0.77 | 1.24 |
| 1680 | 548.0 | 19.258 | 0.11 | 0.03 | 0.19 | 0.58 | 0.23 | 0.14 | 5.18 | 11.06 | 2.05 | 1.76 | 1.54 |
| 1720 | 557.6 | 20.688 | 0.06 | 0.01 | 0.08 | 0.45 | 0.12 | 0.07 | 6.43 | 9.09 | 3.80 | 2.82 | 2.15 |
| 1760 | 595.3 | 20.961 | 0.02 | 0.04 | 0.04 | 0.16 | 0.02 | 0.03 | 11.38 | 13.04 | 6.83 | 7.36 | 4.91 |
| 1800 | 621.6 | 21.418 | 0.00 | 0.01 | 0.04 | 0.29 | 0.00 | 0.01 | 12.99 | 20.38 | 7.94 | 11.98 | 6.89 |
| 1840 | 618.9 | 21.058 | 0.00 | 0.05 | 0.04 | 0.31 | -0.03 | 0.02 | 15.20 | 17.48 | 8.80 | 7.72 | 6.43 |
| 1880 | 629.8 | 21.032 | 0.00 | 0.01 | -0.02 | 0.22 | -0.02 | 0.00 | 19.68 | 23.47 | 9.81 | 4.11 | 5.83 |
| 1920 | 640.4 | 21.704 | 0.03 | 0.01 | 0.01 | 0.14 | 0.06 | 0.03 | 18.64 | 19.83 | 9.30 | 7.65 | 6.15 |
| 1960 | 647.1 | 22.701 | 0.01 | -0.01 | 0.05 | 0.21 | -0.03 | 0.01 | 23.06 | 25.00 | 8.51 | 15.28 | 7.73 |
| 2000 | 674.8 | 22.895 | 0.03 | 0.01 | 0.01 | 0.04 | -0.03 | 0.01 | 25.98 | 27.65 | 11.63 | 16.12 | 7.40 |
| 2040 | 656.7 | 23.293 | -0.01 | 0.01 | -0.03 | 0.05 | -0.03 | -0.01 | 22.64 | 22.57 | 8.83 | 7.95 | 7.75 |

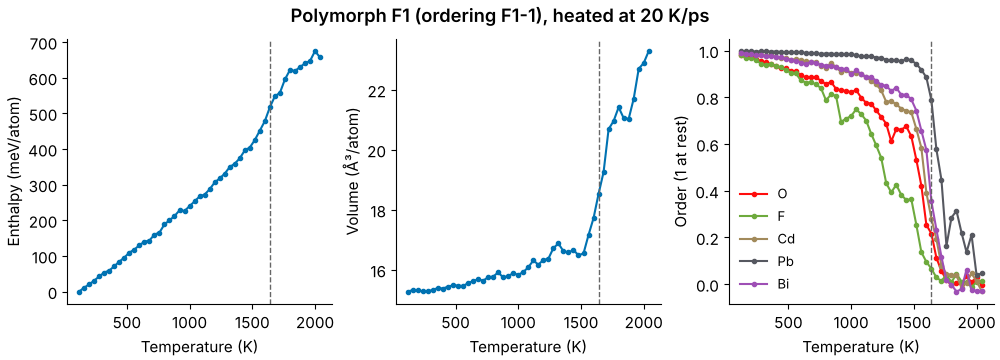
The enthalpy (from the first point), volume and each element's order as polymorph F1 (ordering F1-1) is heated at 20 K/ps in the learned potential. The dashed line, at 1640 K, is where the order's mean over the atoms falls under 0.25 for good.

Heated at 20 K/ps, the crystal lost its order at about 1640 K, and all its atoms flowed from about 1680 K. A perfect crystal with no surface superheats at this rate, so it would melt below where it flowed.

Another run, with the order's mean over the atoms, and the least move among the elements:

| T (K) | Enthalpy (meV/atom) | V (Å³/atom) | Mean order | Move |
| --- | --- | --- | --- | --- |
| 120 | 0.0 | 15.299 | 0.99 | 0.00 |
| 160 | 9.1 | 15.301 | 0.98 | 0.00 |
| 200 | 22.4 | 15.343 | 0.97 | 0.00 |
| 240 | 32.2 | 15.349 | 0.97 | 0.00 |
| 280 | 40.7 | 15.397 | 0.96 | 0.00 |
| 320 | 55.2 | 15.388 | 0.95 | 0.00 |
| 360 | 63.5 | 15.391 | 0.95 | 0.00 |
| 400 | 76.9 | 15.442 | 0.94 | 0.00 |
| 440 | 83.4 | 15.529 | 0.94 | 0.00 |
| 480 | 92.2 | 15.386 | 0.93 | 0.00 |
| 520 | 99.5 | 15.471 | 0.93 | 0.00 |
| 560 | 116.2 | 15.657 | 0.92 | 0.00 |
| 600 | 126.7 | 15.605 | 0.92 | 0.00 |
| 640 | 135.8 | 15.521 | 0.92 | 0.00 |
| 680 | 141.6 | 15.569 | 0.92 | 0.00 |
| 720 | 158.0 | 15.668 | 0.90 | 0.00 |
| 760 | 175.3 | 15.746 | 0.89 | 0.00 |
| 800 | 182.5 | 15.723 | 0.88 | 0.00 |
| 840 | 199.2 | 15.852 | 0.88 | 0.00 |
| 880 | 214.5 | 15.956 | 0.84 | 0.00 |
| 920 | 213.2 | 15.745 | 0.86 | 0.00 |
| 960 | 228.9 | 15.959 | 0.83 | 0.00 |
| 1000 | 253.9 | 16.026 | 0.83 | 0.00 |
| 1040 | 261.9 | 16.014 | 0.80 | 0.01 |
| 1080 | 261.2 | 15.852 | 0.84 | 0.00 |
| 1120 | 281.5 | 16.045 | 0.80 | 0.01 |
| 1160 | 287.2 | 16.243 | 0.76 | 0.01 |
| 1200 | 315.8 | 16.432 | 0.73 | 0.01 |
| 1240 | 323.4 | 16.467 | 0.70 | 0.02 |
| 1280 | 346.1 | 16.486 | 0.66 | 0.02 |
| 1320 | 359.5 | 16.679 | 0.60 | 0.03 |
| 1360 | 394.3 | 16.906 | 0.57 | 0.03 |
| 1400 | 376.8 | 16.838 | 0.62 | 0.04 |
| 1440 | 392.1 | 16.706 | 0.58 | 0.05 |
| 1480 | 397.6 | 16.749 | 0.57 | 0.04 |
| 1520 | 415.9 | 16.816 | 0.47 | 0.08 |
| 1560 | 462.6 | 16.976 | 0.43 | 0.11 |
| 1600 | 466.4 | 17.403 | 0.37 | 0.14 |
| 1640 | 501.5 | 17.528 | 0.32 | 0.40 |
| 1680 | 532.6 | 18.079 | 0.25 | 0.34 |
| 1720 | 547.4 | 18.442 | 0.16 | 0.55 |
| 1760 | 549.2 | 18.808 | 0.10 | 0.73 |
| 1800 | 604.4 | 18.961 | 0.02 | 3.21 |
| 1840 | 588.7 | 19.384 | 0.02 | 4.61 |
| 1880 | 618.9 | 20.369 | 0.01 | 8.55 |
| 1920 | 642.2 | 21.625 | 0.01 | 6.43 |
| 1960 | 656.8 | 22.838 | 0.01 | 5.30 |
| 2000 | 649.4 | 23.809 | -0.01 | 3.13 |

Another run, with the order's mean over the atoms, and the least move among the elements:

| T (K) | Enthalpy (meV/atom) | V (Å³/atom) | Mean order | Move |
| --- | --- | --- | --- | --- |
| 120 | 0.0 | 15.229 | 0.99 | 0.00 |
| 160 | 10.4 | 15.334 | 0.98 | 0.00 |
| 200 | 20.8 | 15.383 | 0.97 | 0.00 |
| 240 | 29.4 | 15.373 | 0.97 | 0.00 |
| 280 | 40.3 | 15.347 | 0.96 | 0.00 |
| 320 | 51.6 | 15.411 | 0.96 | 0.00 |
| 360 | 61.3 | 15.467 | 0.95 | 0.00 |
| 400 | 68.7 | 15.401 | 0.95 | 0.00 |
| 440 | 82.0 | 15.459 | 0.94 | 0.00 |
| 480 | 97.9 | 15.490 | 0.93 | 0.00 |
| 520 | 109.3 | 15.532 | 0.93 | 0.00 |
| 560 | 118.7 | 15.621 | 0.92 | 0.00 |
| 600 | 131.1 | 15.651 | 0.91 | 0.00 |
| 640 | 140.2 | 15.659 | 0.91 | 0.00 |
| 680 | 155.9 | 15.472 | 0.90 | 0.00 |
| 720 | 165.3 | 15.580 | 0.90 | 0.00 |
| 760 | 171.3 | 15.754 | 0.90 | 0.00 |
| 800 | 184.0 | 15.733 | 0.88 | 0.00 |
| 840 | 200.2 | 15.848 | 0.87 | 0.00 |
| 880 | 205.2 | 15.786 | 0.88 | 0.00 |
| 920 | 223.1 | 16.144 | 0.86 | 0.00 |
| 960 | 241.5 | 16.125 | 0.83 | 0.01 |
| 1000 | 226.6 | 15.977 | 0.84 | 0.00 |
| 1040 | 255.7 | 16.109 | 0.80 | 0.01 |
| 1080 | 275.6 | 16.262 | 0.79 | 0.01 |
| 1120 | 268.2 | 15.936 | 0.81 | 0.02 |
| 1160 | 288.8 | 16.131 | 0.78 | 0.01 |
| 1200 | 296.1 | 16.254 | 0.80 | 0.01 |
| 1240 | 315.4 | 16.220 | 0.78 | 0.01 |
| 1280 | 327.3 | 16.271 | 0.75 | 0.01 |
| 1320 | 349.3 | 16.462 | 0.74 | 0.02 |
| 1360 | 354.0 | 16.400 | 0.72 | 0.01 |
| 1400 | 358.8 | 16.130 | 0.74 | 0.01 |
| 1440 | 365.1 | 16.583 | 0.70 | 0.01 |
| 1480 | 388.1 | 16.538 | 0.70 | 0.01 |
| 1520 | 416.7 | 16.763 | 0.65 | 0.06 |
| 1560 | 416.7 | 16.802 | 0.63 | 0.04 |
| 1600 | 447.8 | 17.017 | 0.54 | 0.09 |
| 1640 | 459.5 | 17.059 | 0.47 | 0.11 |
| 1680 | 527.2 | 17.694 | 0.40 | 0.19 |
| 1720 | 528.9 | 17.585 | 0.31 | 0.27 |
| 1760 | 564.3 | 18.701 | 0.19 | 0.21 |
| 1800 | 598.6 | 19.366 | 0.09 | 1.30 |
| 1840 | 614.6 | 19.880 | 0.06 | 1.42 |
| 1880 | 638.4 | 20.314 | 0.01 | 3.85 |
| 1920 | 666.4 | 21.087 | 0.01 | 8.06 |
| 1960 | 647.8 | 21.871 | 0.00 | 6.97 |
| 2000 | 700.2 | 21.932 | 0.02 | 6.15 |
| 2040 | 656.5 | 21.976 | 0.03 | 11.52 |
| 2080 | 688.2 | 23.261 | 0.01 | 11.17 |

Read in the same way, the runs give:

| Run | Order lost (K) | Flows (K) |
| --- | --- | --- |
| 1 | 1640 | 1680 |
| 2 | 1680 | 1800 |
| 3 | 1760 | 1880 |

Over 3 independent heating runs the order was lost at 1693 ± 35 K. That error is the runs' scatter, and leaves out the potential's own. It is the standard error of the mean, or half the step between rows if that is larger.

#### The crystal beside its own melt

A second copy of the box was melted, and cooled to 1320 K. That melt and the crystal were each followed there for 8 ps at zero pressure. The enthalpy is from the crystal at rest. Errors are from five blocks, and are doubled, since blocks so short are correlated.

|  | Enthalpy (meV/atom) | V (Å³/atom) |
| --- | --- | --- |
| Crystal | 395.6 ± 18.7 | 16.780 ± 0.320 |
| Melt | 466.7 ± 11.8 | 21.343 ± 0.254 |

So the heat of melting at that temperature is 466.7 − 395.6 = 71 ± 22 meV per atom, and the volume changes by 21.343/16.780 − 1 = 27%. A melt that is thick at that temperature may not have had time to settle, which those errors leave out.

A surface takes away the barrier to melting, so such a melt was stacked on a slab of the crystal 33.0 Å thick, cut across the b axis where that leaves the least dipole. That gave 648 atoms, 54.5 Å long, with two interfaces of 221 Å². Copies settled for 4 ps at each temperature and then ran for 40 ps at zero pressure. Melting takes up heat and freezing gives it out, so the enthalpy shows which side grows. The table has it in meV per atom, from the mean of each run's first three values.

| Time (ps) | 1050 K | 1180 K | 1320 K | 1450 K | 1580 K | 1710 K |
| --- | --- | --- | --- | --- | --- | --- |
| 1 | 1.2 | -2.9 | -0.1 | -8.8 | -9.5 | -8.6 |
| 3 | 1.1 | -3.2 | -5.1 | 1.7 | -6.9 | 2.6 |
| 5 | -2.3 | 6.1 | 5.2 | 7.1 | 16.4 | 6.0 |
| 7 | -0.2 | 4.0 | 0.5 | 15.0 | -5.6 | 9.4 |
| 9 | -11.6 | 8.1 | 4.5 | 8.6 | 11.5 | 1.5 |
| 11 | -19.1 | 5.8 | 2.3 | 23.8 | 14.5 | -6.9 |
| 13 | -15.8 | 6.5 | 0.6 | 16.4 | 16.6 | -3.4 |
| 15 | -12.5 | 0.9 | 9.0 | 16.5 | 12.5 | 2.4 |
| 17 | -7.5 | -4.5 | 12.8 | 22.4 | 22.5 | 1.8 |
| 19 | -11.4 | 1.0 | 11.4 | 23.1 | 18.4 | -4.2 |
| 21 | -8.7 | 3.1 | 1.8 | 18.8 | 13.2 | 8.9 |
| 23 | -16.5 | 2.8 | 3.3 | 32.3 | 10.8 | 9.7 |
| 25 | -23.6 | 8.4 | 5.9 | 27.3 | 5.7 | 19.1 |
| 27 | -25.4 | 6.1 | 14.9 | 39.7 | 16.5 | 4.3 |
| 29 | -20.1 | 9.1 | 10.1 | 29.5 | 0.0 | 1.4 |
| 31 | -16.3 | 11.5 | 19.2 | 45.3 | 12.1 | 0.9 |
| 33 | -20.8 | -2.8 | 10.2 | 32.1 | 6.8 | 5.2 |
| 35 | -20.9 | -6.7 | 26.5 | 33.8 | 18.8 | 0.5 |
| 37 | -13.6 | -0.1 | 21.0 | 38.7 | 8.6 | 5.8 |
| 39 | -15.4 | 1.0 | 22.0 | 33.4 | 2.2 | 7.1 |

The mean of the last three values, over the heat of melting of 71 meV per atom, is the run's rise, which is about the share of the box that melted between those times. It misses what melted sooner, so it can be small in a hot run whose slab has gone. Its error is from the scatter between successive values, taken 1.6 times since they are correlated. The table also gives the share of each element's atoms in the slab that ended within 1.5 Å of where they began, and the share of the melt's atoms within 0.7 Å of the crystal's lattice, carried on beyond its faces, at the start and at the end. A run melts if its rise is over 6% and over twice its error. If instead no element kept 30% of its places, its slab counts as gone, by melting while it settled, provided that a colder run melted. Otherwise it has only left its places, as sliding would do too. It grows if half the melt ends on the lattice, or if the enthalpy fell by 6% and the share on the lattice rose by 10 points, since a cold melt also gives out heat by relaxing.

| T (K) | Rise (%) | O kept (%) | F kept (%) | Cd kept (%) | Pb kept (%) | Bi kept (%) | Melt on the lattice (%) | Verdict |
| --- | --- | --- | --- | --- | --- | --- | --- | --- |
| 1050 | -23 ± 7 | 77 | 47 | 95 | 100 | 92 | 5 to 4 | steady |
| 1180 | -3 ± 7 | 55 | 24 | 83 | 92 | 76 | 3 to 1 | steady |
| 1320 | 33 ± 9 | 19 | 6 | 42 | 58 | 42 | 3 to 2 | melts |
| 1450 | 50 ± 11 | 2 | 1 | 0 | 0 | 7 | 5 to 0 | melts |
| 1580 | 14 ± 15 | 1 | 0 | 0 | 0 | 0 | 5 to 3 | slab gone |
| 1710 | 6 ± 9 | 0 | 0 | 2 | 0 | 1 | 3 to 3 | slab gone |

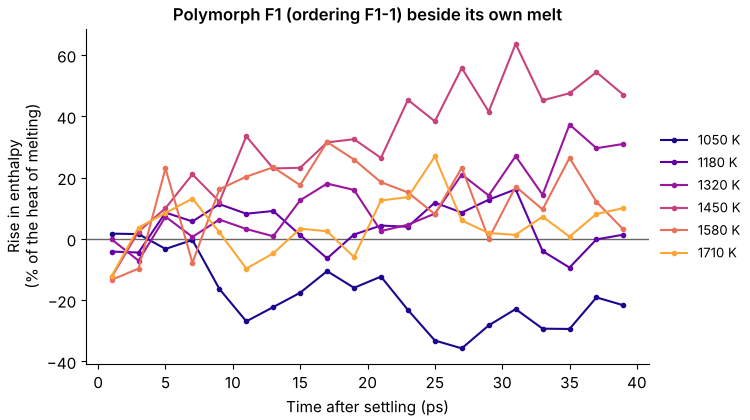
The enthalpy of a box of polymorph F1 (ordering F1-1) and its melt against time, at 6 temperatures, from each run's start and as a share of the heat of melting. A rising line is melting, and a falling one is growth or a relaxing melt. A level line is a slab that neither melts nor grows, or one that has already gone. At 1580 and 1710 K the slab had gone, but any rise from the run's start to its end is too small or too uncertain to show by itself that it melted.

Beside its own melt it melted from 1320 K, and at 1180 K did not clearly melt in 40 ps. It was never seen to grow, so the melting point may be well below 1320 K, and below runs in which the slab stood. A complex crystal grows far more slowly than it melts, and a slab this thin can melt a little below the bulk. This is melting to a liquid of the same composition, and a real sample may first split into other compounds, which takes longer than any of these runs.

#### Runs at fixed temperatures

Independent runs began from the crystal at rest. Each settled for 10 ps and was measured for 20 ps at zero pressure, and then ran for 20 ps in its mean cell with a weak thermostat, so that the vibrations are undisturbed. The temperatures were chosen from the runs above. The enthalpy is measured from the crystal at rest, and errors are from five blocks.

| T set (K) | T found (K) | Enthalpy (meV/atom) | V (Å³/atom) | a (Å) | b (Å) | c (Å) | α (°) | β (°) | γ (°) |
| --- | --- | --- | --- | --- | --- | --- | --- | --- | --- |
| 300 | 294 | 77.5 ± 1.1 | 15.409 ± 0.006 | 5.621 ± 0.006 | 8.048 ± 0.008 | 12.539 ± 0.011 | 92.19 ± 0.21 | 101.32 ± 0.15 | 92.97 ± 0.10 |
| 525 | 525 | 140.3 ± 1.3 | 15.620 ± 0.013 | 5.629 ± 0.003 | 8.099 ± 0.004 | 12.597 ± 0.010 | 91.16 ± 0.19 | 101.23 ± 0.09 | 92.68 ± 0.27 |
| 750 | 739 | 198.8 ± 1.0 | 15.694 ± 0.022 | 5.653 ± 0.008 | 8.066 ± 0.033 | 12.663 ± 0.021 | 91.68 ± 0.04 | 101.30 ± 0.21 | 92.69 ± 0.16 |
| 1000 | 990 | 270.8 ± 3.5 | 15.932 ± 0.045 | 5.675 ± 0.010 | 8.126 ± 0.030 | 12.670 ± 0.024 | 91.65 ± 0.30 | 100.48 ± 0.10 | 92.11 ± 0.48 |
| 1225 | 1230 | 352.2 ± 3.8 | 16.329 ± 0.068 | 5.657 ± 0.008 | 8.183 ± 0.021 | 12.957 ± 0.060 | 90.57 ± 0.64 | 101.13 ± 0.52 | 91.48 ± 0.26 |

A run that is still changing shows a drift. These are successive tenths of each measured stretch, as the enthalpy in meV per atom and V in Å³ per atom.

| Tenth | 300 K | 525 K | 750 K | 1000 K | 1225 K |
| --- | --- | --- | --- | --- | --- |
| 1 | 79.9, 15.419 | 138.9, 15.627 | 197.5, 15.656 | 270.4, 16.013 | 341.1, 16.419 |
| 2 | 82.3, 15.405 | 142.0, 15.617 | 201.3, 15.831 | 262.3, 15.959 | 354.1, 16.352 |
| 3 | 76.6, 15.451 | 139.6, 15.619 | 202.3, 15.700 | 274.9, 15.767 | 346.6, 16.287 |
| 4 | 74.3, 15.355 | 141.5, 15.628 | 200.5, 15.759 | 266.3, 15.769 | 348.2, 16.352 |
| 5 | 75.9, 15.367 | 143.7, 15.643 | 194.2, 15.664 | 260.4, 15.930 | 343.8, 16.065 |
| 6 | 80.0, 15.434 | 144.2, 15.673 | 204.3, 15.615 | 262.8, 15.900 | 345.3, 16.085 |
| 7 | 79.0, 15.520 | 134.0, 15.507 | 195.8, 15.643 | 280.6, 16.071 | 359.3, 16.575 |
| 8 | 77.8, 15.346 | 137.8, 15.651 | 195.1, 15.648 | 284.1, 15.997 | 353.1, 16.353 |
| 9 | 76.7, 15.420 | 141.1, 15.620 | 200.0, 15.631 | 280.2, 15.945 | 359.7, 16.345 |
| 10 | 72.9, 15.375 | 139.7, 15.614 | 197.3, 15.795 | 265.9, 15.971 | 370.5, 16.458 |

Straight lines were put through the runs at 300, 525 and 750 K. They take the two coldest runs, and further ones for as long as the framework stands, no element diffuses and the relaxed frame stays within 3 meV per atom of the coldest's (below). A line's slope is Σ (T − T̄) y / Σ (T − T̄)², where T is the temperature found and Σ (T − T̄)² = 99061 K². With y = ln V, the volume's expansion is 4.104/99061 = 41 ± 11 × 10⁻⁶/K. The same for a, b and c gives 13 ± 4, 5 ± 13 and 22 ± 4 × 10⁻⁶/K. With y the enthalpy in meV, the heat capacity is 26997/99061 = 0.2725 meV/K per atom, or 3.16 ± 0.04 k. The errors are from the blocks' errors, or from the points' scatter about the line where that is larger. These are means over that range with classical nuclei, and a classical harmonic crystal has exactly 3 k.

#### Whether it survives

The last frame of each run was relaxed at 0 K, cell and all. A crystal that only vibrated returns to its starting energy, one that gathered defects ends above it, and an end below it is a lower structure or distortion that this box can hold. The framework counts as standing if the order's mean over the atoms is over 0.2 and some element's is over 0.3.

| T (K) | O order | F order | Cd order | Pb order | Bi order | Mean order | Relaxed energy (meV/atom) | Relaxed V (Å³/atom) | Atoms off their sites |
| --- | --- | --- | --- | --- | --- | --- | --- | --- | --- |
| 300 | 0.95 | 0.94 | 0.98 | 1.00 | 0.98 | 0.96 | 0.0 | 15.202 | 0 |
| 525 | 0.90 | 0.89 | 0.96 | 0.99 | 0.96 | 0.92 | 0.0 | 15.202 | 0 |
| 750 | 0.87 | 0.85 | 0.94 | 0.99 | 0.94 | 0.89 | 0.0 | 15.202 | 0 |
| 1000 | 0.81 | 0.75 | 0.91 | 0.98 | 0.92 | 0.84 | 4.5 | 15.268 | 8 O, 1 F |
| 1225 | 0.64 | 0.38 | 0.71 | 0.95 | 0.79 | 0.64 | 17.9 | 15.054 | 32 O, 14 F, 8 Cd, 3 Bi |

The framework stood for 50 ps at 300, 525, 750, 1000 and 1225 K. Relaxed at 0 K, the last frame from 300, 525 and 750 K returned to the starting structure. That from 1225 K ended 17.9 meV per atom above the starting structure, with 57 atoms more than 0.7 Å from any starting site of their element, and 1000 K gave a higher state too. O diffused through the standing framework at 1225 K, with D = 3.2 × 10⁻⁶ cm²/s at 1225 K. F diffused through the standing framework at 1225 K, with D = 5.1 × 10⁻⁶ cm²/s at 1225 K.

#### Thermal motion

The atoms' paths were followed over the last 40 ps of each run.

The mean squared displacement of O, in Å²:

| Time (ps) | 300 K | 525 K | 750 K | 1000 K | 1225 K |
| --- | --- | --- | --- | --- | --- |
| 0.05 | 0.050 | 0.086 | 0.123 | 0.170 | 0.215 |
| 0.10 | 0.099 | 0.170 | 0.240 | 0.331 | 0.428 |
| 0.15 | 0.134 | 0.236 | 0.329 | 0.452 | 0.593 |
| 0.25 | 0.162 | 0.309 | 0.427 | 0.587 | 0.798 |
| 0.45 | 0.151 | 0.309 | 0.428 | 0.618 | 0.966 |
| 0.75 | 0.151 | 0.297 | 0.420 | 0.616 | 1.110 |
| 1.35 | 0.162 | 0.310 | 0.414 | 0.622 | 1.291 |
| 2.30 | 0.178 | 0.329 | 0.439 | 0.643 | 1.612 |
| 4.00 | 0.198 | 0.349 | 0.439 | 0.660 | 2.109 |
| 6.00 | 0.215 | 0.360 | 0.438 | 0.665 | 2.618 |
| 8.00 | 0.226 | 0.358 | 0.435 | 0.672 | 3.062 |
| 10.00 | 0.240 | 0.365 | 0.422 | 0.688 | 3.347 |
| 12.00 | 0.243 | 0.355 | 0.437 | 0.699 | 3.780 |
| 14.00 | 0.247 | 0.356 | 0.421 | 0.711 | 3.883 |
| 16.00 | 0.225 | 0.342 | 0.443 | 0.756 | 4.569 |

The mean squared displacement of F, in Å²:

| Time (ps) | 300 K | 525 K | 750 K | 1000 K | 1225 K |
| --- | --- | --- | --- | --- | --- |
| 0.05 | 0.065 | 0.112 | 0.158 | 0.220 | 0.268 |
| 0.10 | 0.121 | 0.213 | 0.307 | 0.441 | 0.562 |
| 0.15 | 0.136 | 0.249 | 0.369 | 0.549 | 0.744 |
| 0.25 | 0.135 | 0.260 | 0.400 | 0.613 | 0.937 |
| 0.45 | 0.140 | 0.270 | 0.423 | 0.647 | 1.217 |
| 0.75 | 0.124 | 0.237 | 0.383 | 0.623 | 1.430 |
| 1.35 | 0.121 | 0.235 | 0.367 | 0.617 | 1.716 |
| 2.30 | 0.124 | 0.245 | 0.383 | 0.627 | 2.132 |
| 4.00 | 0.116 | 0.244 | 0.380 | 0.616 | 2.702 |
| 6.00 | 0.123 | 0.253 | 0.379 | 0.626 | 3.237 |
| 8.00 | 0.129 | 0.247 | 0.378 | 0.589 | 3.860 |
| 10.00 | 0.124 | 0.256 | 0.368 | 0.570 | 4.564 |
| 12.00 | 0.136 | 0.246 | 0.377 | 0.625 | 5.171 |
| 14.00 | 0.124 | 0.250 | 0.382 | 0.593 | 5.753 |
| 16.00 | 0.123 | 0.252 | 0.366 | 0.596 | 6.345 |

The mean squared displacement of Cd, in Å²:

| Time (ps) | 300 K | 525 K | 750 K | 1000 K | 1225 K |
| --- | --- | --- | --- | --- | --- |
| 0.05 | 0.014 | 0.025 | 0.036 | 0.048 | 0.061 |
| 0.10 | 0.041 | 0.073 | 0.104 | 0.143 | 0.184 |
| 0.15 | 0.060 | 0.110 | 0.160 | 0.224 | 0.298 |
| 0.25 | 0.071 | 0.132 | 0.204 | 0.298 | 0.430 |
| 0.45 | 0.066 | 0.122 | 0.202 | 0.295 | 0.507 |
| 0.75 | 0.062 | 0.109 | 0.187 | 0.273 | 0.528 |
| 1.35 | 0.052 | 0.099 | 0.157 | 0.250 | 0.528 |
| 2.30 | 0.054 | 0.105 | 0.175 | 0.268 | 0.595 |
| 4.00 | 0.053 | 0.108 | 0.166 | 0.259 | 0.664 |
| 6.00 | 0.054 | 0.107 | 0.169 | 0.265 | 0.635 |
| 8.00 | 0.060 | 0.112 | 0.172 | 0.264 | 0.703 |
| 10.00 | 0.052 | 0.113 | 0.157 | 0.265 | 0.754 |
| 12.00 | 0.056 | 0.109 | 0.169 | 0.242 | 0.657 |
| 14.00 | 0.057 | 0.105 | 0.179 | 0.267 | 0.703 |
| 16.00 | 0.052 | 0.109 | 0.181 | 0.267 | 0.738 |

The mean squared displacement of Pb, in Å²:

| Time (ps) | 300 K | 525 K | 750 K | 1000 K | 1225 K |
| --- | --- | --- | --- | --- | --- |
| 0.05 | 0.008 | 0.013 | 0.019 | 0.026 | 0.033 |
| 0.10 | 0.021 | 0.037 | 0.055 | 0.074 | 0.097 |
| 0.15 | 0.031 | 0.055 | 0.084 | 0.113 | 0.152 |
| 0.25 | 0.039 | 0.070 | 0.109 | 0.147 | 0.212 |
| 0.45 | 0.034 | 0.058 | 0.099 | 0.128 | 0.215 |
| 0.75 | 0.034 | 0.055 | 0.099 | 0.125 | 0.218 |
| 1.35 | 0.027 | 0.049 | 0.078 | 0.114 | 0.199 |
| 2.30 | 0.030 | 0.056 | 0.096 | 0.121 | 0.204 |
| 4.00 | 0.029 | 0.052 | 0.089 | 0.116 | 0.199 |
| 6.00 | 0.028 | 0.052 | 0.084 | 0.126 | 0.185 |
| 8.00 | 0.034 | 0.059 | 0.092 | 0.125 | 0.179 |
| 10.00 | 0.029 | 0.059 | 0.093 | 0.112 | 0.226 |
| 12.00 | 0.029 | 0.061 | 0.082 | 0.115 | 0.189 |
| 14.00 | 0.029 | 0.057 | 0.086 | 0.139 | 0.219 |
| 16.00 | 0.031 | 0.064 | 0.107 | 0.127 | 0.167 |

The mean squared displacement of Bi, in Å²:

| Time (ps) | 300 K | 525 K | 750 K | 1000 K | 1225 K |
| --- | --- | --- | --- | --- | --- |
| 0.05 | 0.008 | 0.014 | 0.020 | 0.027 | 0.034 |
| 0.10 | 0.024 | 0.043 | 0.060 | 0.082 | 0.106 |
| 0.15 | 0.039 | 0.069 | 0.098 | 0.136 | 0.179 |
| 0.25 | 0.057 | 0.102 | 0.150 | 0.206 | 0.285 |
| 0.45 | 0.062 | 0.109 | 0.168 | 0.230 | 0.350 |
| 0.75 | 0.048 | 0.082 | 0.135 | 0.188 | 0.332 |
| 1.35 | 0.043 | 0.081 | 0.120 | 0.181 | 0.315 |
| 2.30 | 0.044 | 0.082 | 0.132 | 0.186 | 0.340 |
| 4.00 | 0.042 | 0.086 | 0.128 | 0.184 | 0.363 |
| 6.00 | 0.046 | 0.087 | 0.122 | 0.189 | 0.382 |
| 8.00 | 0.049 | 0.089 | 0.139 | 0.176 | 0.410 |
| 10.00 | 0.046 | 0.087 | 0.123 | 0.175 | 0.456 |
| 12.00 | 0.048 | 0.088 | 0.130 | 0.181 | 0.481 |
| 14.00 | 0.047 | 0.083 | 0.126 | 0.188 | 0.460 |
| 16.00 | 0.041 | 0.085 | 0.140 | 0.186 | 0.501 |

U is the variance of an atom's position along one direction, for the atoms that kept to one site, with their mean position over each picosecond within 1 Å of it, and B = 8π²U is the thermal factor that diffraction would measure. Their errors are from the scatter among copies of one site, and from how far the run was off its temperature, and are doubled, since the copies don't move independently. The counts and the furthest move compare an atom's mean position in the last picosecond with that in the first, so they leave out vibration and fast turning. D is a sixth of the slope of the mean squared displacement, between a tenth and four tenths of the run. It is resolved if it's over three times its error, from resampling the atoms, and ten atoms went beyond 2 Å, or if it's over twice its error and five went beyond 6 Å. The element then diffuses if two went beyond 6 Å, and otherwise D is an upper limit. Short of that, it changes place if any atom went beyond 2 Å, and strays if over a quarter of its atoms didn't keep to one site. Otherwise it vibrates, off its site if half its atoms ended over 0.5 Å from any.

| T (K) | Element | Atoms | Kept one site | Median from a site (Å) | U (Å²) | B (Å²) | Over 2 Å | Over 6 Å | Furthest (Å) | D (cm²/s) | Verdict |
| --- | --- | --- | --- | --- | --- | --- | --- | --- | --- | --- | --- |
| 300 | O | 108 | 86 | 0.03 | 0.0102 ± 0.0004 | 0.81 ± 0.03 | 0 | 0 | 1.2 | not resolved | vibrates |
| 300 | F | 36 | 36 | 0.05 | 0.0213 ± 0.0009 | 1.68 ± 0.07 | 0 | 0 | 0.1 | not resolved | vibrates |
| 300 | Cd | 30 | 30 | 0.03 | 0.0097 ± 0.0004 | 0.76 ± 0.03 | 0 | 0 | 0.1 | not resolved | vibrates |
| 300 | Pb | 6 | 6 | 0.03 | 0.0052 ± 0.0002 | 0.41 ± 0.02 | 0 | 0 | 0.1 | not resolved | vibrates |
| 300 | Bi | 36 | 36 | 0.03 | 0.0079 ± 0.0004 | 0.62 ± 0.03 | 0 | 0 | 0.1 | not resolved | vibrates |
| 525 | O | 108 | 84 | 0.06 | 0.0175 ± 0.0002 | 1.38 ± 0.02 | 0 | 0 | 1.3 | not resolved | vibrates |
| 525 | F | 36 | 36 | 0.09 | 0.0411 ± 0.0010 | 3.24 ± 0.08 | 0 | 0 | 0.2 | not resolved | vibrates |
| 525 | Cd | 30 | 30 | 0.05 | 0.0179 ± 0.0003 | 1.41 ± 0.03 | 0 | 0 | 0.2 | not resolved | vibrates |
| 525 | Pb | 6 | 6 | 0.05 | 0.0090 ± 0.0003 | 0.71 ± 0.02 | 0 | 0 | 0.1 | not resolved | vibrates |
| 525 | Bi | 36 | 36 | 0.05 | 0.0140 ± 0.0004 | 1.11 ± 0.04 | 0 | 0 | 0.2 | not resolved | vibrates |
| 750 | O | 108 | 84 | 0.08 | 0.0271 ± 0.0008 | 2.14 ± 0.06 | 0 | 0 | 1.2 | not resolved | vibrates |
| 750 | F | 36 | 36 | 0.10 | 0.0635 ± 0.0025 | 5.01 ± 0.20 | 0 | 0 | 0.5 | not resolved | vibrates |
| 750 | Cd | 30 | 30 | 0.06 | 0.0289 ± 0.0010 | 2.28 ± 0.08 | 0 | 0 | 0.2 | not resolved | vibrates |
| 750 | Pb | 6 | 6 | 0.05 | 0.0149 ± 0.0006 | 1.17 ± 0.04 | 0 | 0 | 0.1 | not resolved | vibrates |
| 750 | Bi | 36 | 36 | 0.08 | 0.0215 ± 0.0007 | 1.70 ± 0.06 | 0 | 0 | 0.2 | not resolved | vibrates |
| 1000 | O | 108 | 84 | 0.10 | 0.0393 ± 0.0009 | 3.10 ± 0.07 | 4 | 0 | 3.7 | not resolved | changes place |
| 1000 | F | 36 | 30 | 0.15 | 0.0975 ± 0.0035 | 7.69 ± 0.27 | 0 | 0 | 0.6 | not resolved | vibrates |
| 1000 | Cd | 30 | 30 | 0.09 | 0.0435 ± 0.0012 | 3.43 ± 0.09 | 0 | 0 | 0.4 | not resolved | vibrates |
| 1000 | Pb | 6 | 6 | 0.06 | 0.0198 ± 0.0011 | 1.57 ± 0.09 | 0 | 0 | 0.1 | not resolved | vibrates |
| 1000 | Bi | 36 | 36 | 0.09 | 0.0307 ± 0.0009 | 2.43 ± 0.07 | 0 | 0 | 0.3 | not resolved | vibrates |
| 1225 | O | 108 | 69 | 0.29 | 0.0718 ± 0.0024 | 5.67 ± 0.19 | 19 | 6 | 10.7 | 3.16e-6 ± 8.05e-7 | diffuses |
| 1225 | F | 36 | 1 | 0.64 | none | none | 18 | 4 | 7.7 | 5.14e-6 ± 9.73e-7 | diffuses |
| 1225 | Cd | 30 | 20 | 0.28 | 0.0775 ± 0.0043 | 6.12 ± 0.34 | 1 | 0 | 2.1 | not resolved | changes place |
| 1225 | Pb | 6 | 6 | 0.14 | 0.0356 ± 0.0023 | 2.81 ± 0.18 | 0 | 0 | 0.3 | not resolved | vibrates |
| 1225 | Bi | 36 | 31 | 0.23 | 0.0527 ± 0.0017 | 4.16 ± 0.14 | 2 | 0 | 3.1 | not resolved | changes place |

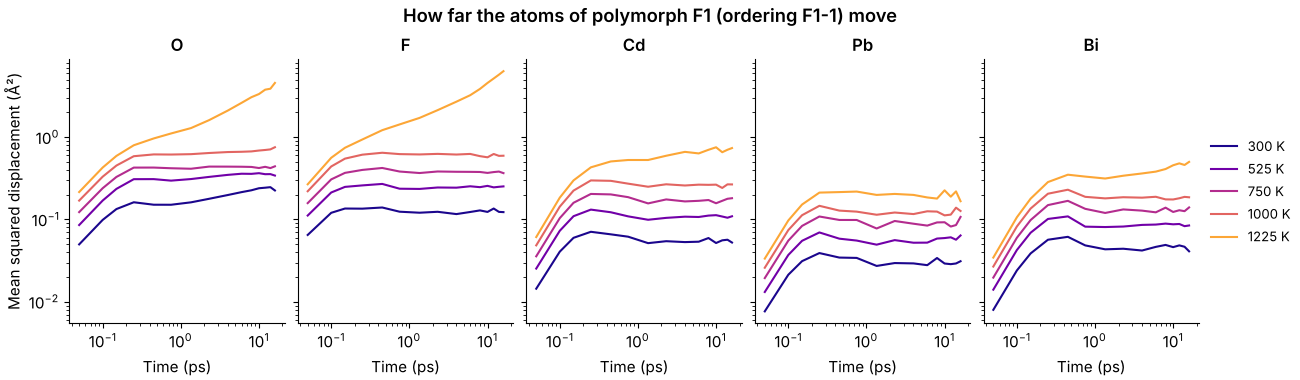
Each element's mean squared displacement against time in polymorph F1 (ordering F1-1), with no defects put in. A level line is bounded motion, such as vibration or a group's turning, and one that keeps rising is hopping, diffusion or the sliding of layers or chains.

#### Radial distributions

g(r) is the density of one element's atoms at a distance r from another's, over their mean density. It was gathered in the mean cell in steps of 0.05 Å, and is printed in steps of 0.1 Å from the first that isn't empty.

At 300 K:

| r (Å) | O–O | O–F | O–Cd | O–Pb | O–Bi | F–F | F–Cd | F–Pb | F–Bi | Cd–Cd | Cd–Pb | Cd–Bi | Pb–Pb | Pb–Bi | Bi–Bi |
| --- | --- | --- | --- | --- | --- | --- | --- | --- | --- | --- | --- | --- | --- | --- | --- |
| 1.15 | 1.17 | 0 | 0 | 0 | 0 | 0 | 0 | 0 | 0 | 0 | 0 | 0 | 0 | 0 | 0 |
| 1.25 | 2.55 | 0 | 0 | 0 | 0 | 0 | 0 | 0 | 0 | 0 | 0 | 0 | 0 | 0 | 0 |
| 1.35 | 0 | 0 | 0 | 0 | 0 | 0 | 0 | 0 | 0 | 0 | 0 | 0 | 0 | 0 | 0 |
| 1.45 | 0 | 0 | 0 | 0 | 0 | 0 | 0 | 0 | 0 | 0 | 0 | 0 | 0 | 0 | 0 |
| 1.55 | 0 | 0 | 0 | 0 | 0 | 0 | 0 | 0 | 0 | 0 | 0 | 0 | 0 | 0 | 0 |
| 1.65 | 0 | 0 | 0 | 0 | 0 | 0 | 0 | 0 | 0 | 0 | 0 | 0 | 0 | 0 | 0 |
| 1.75 | 0 | 0 | 0 | 0 | 0 | 0 | 0 | 0 | 0 | 0 | 0 | 0 | 0 | 0 | 0 |
| 1.85 | 0 | 0 | 0 | 0 | 0 | 0 | 0 | 0 | 0 | 0 | 0 | 0 | 0 | 0 | 0 |
| 1.95 | 0 | 0 | 0 | 0.13 | 0.20 | 0 | 0.08 | 0 | 0 | 0 | 0 | 0 | 0 | 0 | 0 |
| 2.05 | 0 | 0 | 0.31 | 5.02 | 5.47 | 0 | 2.61 | 0 | 0 | 0 | 0 | 0 | 0 | 0 | 0 |
| 2.15 | 0 | 0 | 3.20 | 13.56 | 8.64 | 0 | 8.07 | 0 | 0.30 | 0 | 0 | 0 | 0 | 0 | 0 |
| 2.25 | 0 | 0 | 5.91 | 10.08 | 3.68 | 0 | 10.53 | 0 | 1.76 | 0 | 0 | 0 | 0 | 0 | 0 |
| 2.35 | 0 | 0.02 | 4.41 | 1.96 | 1.25 | 0 | 4.99 | 0 | 2.49 | 0 | 0 | 0 | 0 | 0 | 0 |
| 2.45 | 0.02 | 0.12 | 2.20 | 0.15 | 0.49 | 0.01 | 1.70 | 0 | 1.94 | 0 | 0 | 0 | 0 | 0 | 0 |
| 2.55 | 0.39 | 0.39 | 0.89 | 0 | 0.22 | 0.22 | 0.59 | 0 | 1.63 | 0 | 0 | 0 | 0 | 0 | 0 |
| 2.65 | 1.38 | 1.08 | 0.36 | 0 | 0.21 | 1.17 | 0.26 | 0 | 1.65 | 0 | 0 | 0 | 0 | 0 | 0 |
| 2.75 | 1.87 | 1.86 | 0.22 | 0 | 0.44 | 2.29 | 0.12 | 0 | 1.56 | 0 | 0 | 0 | 0 | 0 | 0 |
| 2.85 | 2.19 | 2.24 | 0.22 | 0.02 | 0.60 | 2.34 | 0.07 | 0 | 1.56 | 0 | 0 | 0 | 0 | 0 | 0 |
| 2.95 | 2.45 | 2.47 | 0.33 | 0.09 | 0.71 | 2.00 | 0.03 | 0 | 1.20 | 0 | 0 | 0 | 0 | 0 | 0 |
| 3.05 | 2.34 | 1.99 | 0.36 | 0.24 | 0.65 | 1.86 | 0.12 | 0 | 0.88 | 0 | 0 | 0.07 | 0 | 0 | 0 |
| 3.15 | 2.04 | 1.65 | 0.45 | 0.46 | 0.66 | 1.65 | 0.15 | 0 | 0.57 | 0.09 | 0.06 | 0.72 | 0 | 0 | 0.01 |
| 3.25 | 1.77 | 1.29 | 0.48 | 0.60 | 0.61 | 1.85 | 0.25 | 0 | 0.34 | 0.49 | 1.32 | 1.67 | 0 | 0 | 0.36 |
| 3.35 | 1.44 | 1.02 | 0.49 | 0.58 | 0.48 | 2.08 | 0.42 | 0 | 0.36 | 2.33 | 5.12 | 2.89 | 0 | 0.63 | 2.02 |
| 3.45 | 1.12 | 1.09 | 0.57 | 0.23 | 0.39 | 2.59 | 0.77 | 0 | 0.38 | 4.51 | 6.39 | 3.42 | 0 | 5.03 | 2.98 |
| 3.55 | 0.94 | 1.09 | 0.73 | 0.16 | 0.36 | 2.20 | 0.66 | 0 | 0.41 | 5.99 | 3.18 | 2.75 | 0 | 7.01 | 1.30 |
| 3.65 | 0.81 | 1.09 | 0.75 | 0.20 | 0.46 | 1.39 | 0.79 | 0 | 0.29 | 4.75 | 2.89 | 1.83 | 0 | 4.60 | 0.94 |
| 3.75 | 0.70 | 0.92 | 0.82 | 0.39 | 0.72 | 0.94 | 0.65 | 0 | 0.37 | 2.82 | 2.23 | 1.43 | 0 | 3.66 | 2.17 |
| 3.85 | 0.60 | 0.84 | 1.05 | 0.67 | 0.83 | 0.57 | 0.48 | 0.05 | 0.54 | 1.18 | 0.44 | 1.38 | 0 | 4.30 | 3.66 |
| 3.95 | 0.53 | 0.79 | 1.09 | 0.91 | 0.90 | 0.52 | 0.49 | 0.28 | 0.81 | 1.10 | 0.24 | 1.64 | 0 | 2.21 | 3.94 |
| 4.05 | 0.55 | 0.70 | 1.29 | 1.37 | 1.16 | 0.43 | 0.54 | 1.00 | 1.01 | 1.44 | 1.16 | 1.74 | 0 | 0.90 | 2.54 |
| 4.15 | 0.68 | 0.68 | 1.41 | 1.55 | 1.53 | 0.47 | 0.83 | 1.62 | 1.03 | 1.21 | 2.70 | 1.65 | 0 | 1.54 | 1.12 |
| 4.25 | 0.80 | 0.75 | 1.30 | 1.40 | 1.59 | 0.64 | 0.94 | 1.01 | 0.73 | 0.43 | 3.75 | 1.60 | 0 | 2.31 | 0.71 |
| 4.35 | 0.76 | 0.94 | 1.02 | 0.83 | 1.56 | 0.82 | 1.01 | 0.53 | 0.60 | 0.08 | 1.57 | 1.02 | 0 | 2.31 | 0.57 |
| 4.45 | 0.72 | 1.06 | 0.78 | 0.83 | 1.42 | 0.68 | 1.14 | 0.68 | 0.45 | 0.02 | 0.48 | 0.51 | 0 | 0.91 | 0.55 |
| 4.55 | 0.66 | 1.06 | 0.74 | 1.17 | 1.31 | 0.60 | 1.15 | 1.45 | 0.71 | 0 | 0.03 | 0.41 | 0 | 0.19 | 0.52 |
| 4.65 | 0.66 | 1.04 | 1.08 | 1.30 | 1.33 | 0.46 | 1.11 | 3.29 | 0.95 | 0 | 0 | 0.56 | 0 | 0.02 | 0.53 |
| 4.75 | 0.73 | 0.92 | 1.51 | 1.23 | 1.40 | 0.45 | 1.37 | 4.03 | 1.02 | 0 | 0 | 0.60 | 0 | 0 | 0.61 |
| 4.85 | 0.82 | 0.89 | 1.46 | 1.60 | 1.38 | 0.53 | 1.63 | 3.09 | 0.93 | 0 | 0 | 0.55 | 0 | 0 | 1.02 |
| 4.95 | 0.98 | 0.83 | 1.28 | 2.42 | 1.44 | 0.65 | 1.63 | 2.20 | 0.84 | 0 | 0 | 0.56 | 0 | 0 | 1.03 |
| 5.05 | 1.08 | 0.86 | 1.24 | 1.46 | 1.30 | 0.75 | 1.58 | 1.18 | 0.77 | 0 | 0 | 0.60 | 0 | 0 | 0.55 |
| 5.15 | 1.10 | 0.98 | 1.32 | 0.59 | 1.21 | 1.00 | 1.58 | 1.00 | 0.71 | 0 | 0 | 0.81 | 0 | 0 | 0.23 |
| 5.25 | 1.08 | 1.08 | 1.21 | 0.47 | 1.12 | 1.28 | 1.35 | 1.46 | 0.83 | 0.03 | 0 | 0.83 | 0 | 0.11 | 0.18 |
| 5.35 | 1.10 | 1.17 | 1.04 | 0.60 | 1.03 | 1.48 | 1.33 | 2.32 | 0.84 | 0.11 | 0 | 0.73 | 0.10 | 0.41 | 0.36 |
| 5.45 | 1.20 | 1.17 | 0.92 | 0.57 | 0.87 | 1.82 | 1.33 | 2.33 | 0.87 | 0.60 | 0.02 | 0.62 | 2.17 | 1.39 | 0.91 |
| 5.55 | 1.36 | 1.24 | 0.90 | 0.57 | 0.79 | 2.03 | 1.25 | 1.50 | 1.12 | 1.74 | 0.14 | 0.39 | 8.77 | 1.56 | 1.52 |
| 5.65 | 1.46 | 1.20 | 0.80 | 0.75 | 0.71 | 1.83 | 1.06 | 0.73 | 1.39 | 2.11 | 0.45 | 0.39 | 11.74 | 0.89 | 1.52 |
| 5.75 | 1.25 | 1.23 | 0.71 | 0.54 | 0.64 | 1.37 | 0.93 | 0.36 | 1.43 | 1.23 | 1.33 | 0.40 | 4.74 | 0.34 | 0.81 |
| 5.85 | 1.12 | 1.16 | 0.67 | 0.41 | 0.53 | 1.12 | 0.91 | 0.25 | 1.44 | 0.74 | 1.69 | 0.50 | 0.43 | 0.09 | 0.45 |
| 5.95 | 1.10 | 1.07 | 0.72 | 0.47 | 0.69 | 0.87 | 0.86 | 0.06 | 1.20 | 0.71 | 2.01 | 0.74 | 0 | 0.01 | 0.62 |

At 525 K:

| r (Å) | O–O | O–F | O–Cd | O–Pb | O–Bi | F–F | F–Cd | F–Pb | F–Bi | Cd–Cd | Cd–Pb | Cd–Bi | Pb–Pb | Pb–Bi | Bi–Bi |
| --- | --- | --- | --- | --- | --- | --- | --- | --- | --- | --- | --- | --- | --- | --- | --- |
| 1.15 | 1.42 | 0 | 0 | 0 | 0 | 0 | 0 | 0 | 0 | 0 | 0 | 0 | 0 | 0 | 0 |
| 1.25 | 2.36 | 0 | 0 | 0 | 0 | 0 | 0 | 0 | 0 | 0 | 0 | 0 | 0 | 0 | 0 |
| 1.35 | 0 | 0 | 0 | 0 | 0 | 0 | 0 | 0 | 0 | 0 | 0 | 0 | 0 | 0 | 0 |
| 1.45 | 0 | 0 | 0 | 0 | 0 | 0 | 0 | 0 | 0 | 0 | 0 | 0 | 0 | 0 | 0 |
| 1.55 | 0 | 0 | 0 | 0 | 0 | 0 | 0 | 0 | 0 | 0 | 0 | 0 | 0 | 0 | 0 |
| 1.65 | 0 | 0 | 0 | 0 | 0 | 0 | 0 | 0 | 0 | 0 | 0 | 0 | 0 | 0 | 0 |
| 1.75 | 0 | 0 | 0 | 0 | 0 | 0 | 0 | 0 | 0 | 0 | 0 | 0 | 0 | 0 | 0 |
| 1.85 | 0 | 0 | 0 | 0 | 0 | 0 | 0 | 0 | 0 | 0 | 0 | 0 | 0 | 0 | 0 |
| 1.95 | 0 | 0 | 0.03 | 0.45 | 0.50 | 0 | 0.38 | 0 | 0 | 0 | 0 | 0 | 0 | 0 | 0 |
| 2.05 | 0 | 0 | 0.70 | 4.92 | 5.57 | 0 | 2.89 | 0 | 0.03 | 0 | 0 | 0 | 0 | 0 | 0 |
| 2.15 | 0 | 0 | 3.38 | 12.78 | 7.60 | 0 | 8.12 | 0 | 0.61 | 0 | 0 | 0 | 0 | 0 | 0 |
| 2.25 | 0 | 0.02 | 5.20 | 9.00 | 3.99 | 0 | 8.38 | 0 | 1.79 | 0 | 0 | 0 | 0 | 0 | 0 |
| 2.35 | 0 | 0.06 | 3.97 | 3.11 | 1.54 | 0 | 5.19 | 0 | 2.14 | 0 | 0 | 0 | 0 | 0 | 0 |
| 2.45 | 0.11 | 0.22 | 2.23 | 0.63 | 0.53 | 0.11 | 2.17 | 0 | 2.00 | 0 | 0 | 0 | 0 | 0 | 0 |
| 2.55 | 0.51 | 0.59 | 1.15 | 0.18 | 0.35 | 0.47 | 1.05 | 0 | 1.82 | 0 | 0 | 0 | 0 | 0 | 0 |
| 2.65 | 1.33 | 1.21 | 0.53 | 0.02 | 0.35 | 1.23 | 0.33 | 0 | 1.49 | 0 | 0 | 0 | 0 | 0 | 0 |
| 2.75 | 1.84 | 1.65 | 0.33 | 0.09 | 0.44 | 2.14 | 0.22 | 0 | 1.42 | 0 | 0 | 0 | 0 | 0 | 0 |
| 2.85 | 2.14 | 2.09 | 0.31 | 0.10 | 0.58 | 1.85 | 0.17 | 0 | 1.22 | 0 | 0 | 0 | 0 | 0 | 0 |
| 2.95 | 2.31 | 2.12 | 0.35 | 0.14 | 0.60 | 1.97 | 0.18 | 0 | 1.01 | 0 | 0 | 0.01 | 0 | 0 | 0 |
| 3.05 | 2.24 | 1.93 | 0.37 | 0.18 | 0.64 | 1.92 | 0.26 | 0 | 0.95 | 0.05 | 0 | 0.11 | 0 | 0 | 0 |
| 3.15 | 1.94 | 1.68 | 0.41 | 0.35 | 0.62 | 1.76 | 0.26 | 0 | 0.67 | 0.18 | 0.24 | 0.78 | 0 | 0 | 0.01 |
| 3.25 | 1.70 | 1.32 | 0.45 | 0.52 | 0.61 | 1.81 | 0.35 | 0.02 | 0.47 | 0.85 | 1.32 | 1.77 | 0 | 0.12 | 0.48 |
| 3.35 | 1.38 | 1.21 | 0.52 | 0.39 | 0.49 | 2.05 | 0.54 | 0 | 0.46 | 2.29 | 4.14 | 2.56 | 0 | 1.21 | 1.84 |
| 3.45 | 1.20 | 1.16 | 0.61 | 0.38 | 0.41 | 2.08 | 0.56 | 0 | 0.46 | 4.09 | 5.92 | 3.15 | 0 | 4.32 | 2.76 |
| 3.55 | 0.97 | 1.07 | 0.69 | 0.25 | 0.45 | 1.99 | 0.58 | 0 | 0.41 | 4.84 | 4.13 | 2.61 | 0 | 6.42 | 1.24 |
| 3.65 | 0.84 | 1.09 | 0.75 | 0.27 | 0.54 | 1.55 | 0.62 | 0.06 | 0.29 | 4.40 | 3.05 | 1.89 | 0 | 4.92 | 1.16 |
| 3.75 | 0.74 | 1.04 | 0.83 | 0.39 | 0.70 | 0.98 | 0.65 | 0.03 | 0.43 | 3.60 | 1.74 | 1.69 | 0 | 3.99 | 2.36 |
| 3.85 | 0.64 | 0.84 | 0.91 | 0.66 | 0.84 | 0.79 | 0.55 | 0.32 | 0.59 | 1.95 | 1.25 | 1.63 | 0 | 3.63 | 3.31 |
| 3.95 | 0.60 | 0.75 | 1.05 | 0.93 | 0.92 | 0.61 | 0.58 | 0.51 | 0.71 | 1.41 | 0.76 | 1.65 | 0 | 2.64 | 3.51 |
| 4.05 | 0.64 | 0.72 | 1.25 | 1.22 | 1.08 | 0.56 | 0.69 | 0.86 | 0.78 | 1.21 | 1.35 | 1.66 | 0 | 1.64 | 2.68 |
| 4.15 | 0.71 | 0.75 | 1.34 | 1.52 | 1.43 | 0.61 | 0.79 | 1.19 | 0.86 | 0.98 | 2.56 | 1.54 | 0 | 1.44 | 1.46 |
| 4.25 | 0.77 | 0.79 | 1.23 | 1.26 | 1.55 | 0.66 | 0.97 | 0.95 | 0.82 | 0.54 | 2.28 | 1.41 | 0 | 1.80 | 0.86 |
| 4.35 | 0.79 | 0.88 | 1.07 | 0.90 | 1.51 | 0.72 | 0.88 | 0.91 | 0.70 | 0.19 | 1.91 | 1.19 | 0 | 1.65 | 0.60 |
| 4.45 | 0.70 | 1.00 | 0.93 | 0.85 | 1.44 | 0.68 | 1.05 | 0.99 | 0.61 | 0.02 | 0.97 | 0.69 | 0 | 1.43 | 0.60 |
| 4.55 | 0.68 | 1.03 | 0.89 | 1.01 | 1.37 | 0.78 | 1.10 | 1.47 | 0.63 | 0.02 | 0.16 | 0.51 | 0 | 0.47 | 0.60 |
| 4.65 | 0.70 | 0.94 | 1.13 | 1.27 | 1.33 | 0.71 | 1.21 | 2.35 | 0.83 | 0 | 0.04 | 0.54 | 0 | 0.15 | 0.58 |
| 4.75 | 0.74 | 0.90 | 1.39 | 1.37 | 1.42 | 0.57 | 1.39 | 3.05 | 0.93 | 0 | 0 | 0.48 | 0 | 0.06 | 0.72 |
| 4.85 | 0.82 | 0.90 | 1.39 | 1.88 | 1.38 | 0.61 | 1.59 | 2.93 | 0.85 | 0 | 0 | 0.64 | 0 | 0 | 0.78 |
| 4.95 | 0.93 | 0.84 | 1.27 | 1.99 | 1.35 | 0.68 | 1.56 | 2.50 | 0.86 | 0 | 0 | 0.56 | 0 | 0 | 0.81 |
| 5.05 | 1.05 | 0.89 | 1.24 | 1.52 | 1.26 | 0.73 | 1.54 | 1.87 | 0.88 | 0.01 | 0 | 0.54 | 0 | 0.01 | 0.68 |
| 5.15 | 1.05 | 0.94 | 1.24 | 0.84 | 1.18 | 1.03 | 1.41 | 1.53 | 0.87 | 0.01 | 0 | 0.69 | 0 | 0.01 | 0.39 |
| 5.25 | 1.10 | 1.09 | 1.15 | 0.63 | 1.10 | 1.16 | 1.35 | 1.48 | 0.89 | 0.10 | 0 | 0.79 | 0 | 0.13 | 0.32 |
| 5.35 | 1.14 | 1.10 | 1.08 | 0.58 | 1.03 | 1.37 | 1.33 | 1.95 | 0.86 | 0.27 | 0.02 | 0.68 | 0.31 | 0.51 | 0.55 |
| 5.45 | 1.25 | 1.15 | 1.00 | 0.53 | 0.93 | 1.59 | 1.23 | 1.88 | 1.00 | 0.81 | 0.03 | 0.55 | 2.71 | 1.16 | 0.77 |
| 5.55 | 1.32 | 1.17 | 0.89 | 0.51 | 0.83 | 1.72 | 1.31 | 1.49 | 1.16 | 1.33 | 0.15 | 0.44 | 7.84 | 1.32 | 1.30 |
| 5.65 | 1.35 | 1.19 | 0.84 | 0.70 | 0.78 | 1.68 | 1.12 | 1.05 | 1.31 | 1.63 | 0.57 | 0.49 | 10.56 | 0.85 | 1.22 |
| 5.75 | 1.26 | 1.15 | 0.77 | 0.73 | 0.69 | 1.51 | 1.12 | 0.51 | 1.34 | 1.27 | 1.00 | 0.52 | 5.25 | 0.53 | 1.05 |
| 5.85 | 1.12 | 1.17 | 0.71 | 0.51 | 0.65 | 1.29 | 0.96 | 0.30 | 1.19 | 0.99 | 1.54 | 0.59 | 1.40 | 0.25 | 0.57 |
| 5.95 | 1.13 | 1.08 | 0.72 | 0.45 | 0.72 | 1.08 | 0.85 | 0.22 | 1.21 | 0.71 | 1.90 | 0.77 | 0.17 | 0.05 | 0.65 |

At 750 K:

| r (Å) | O–O | O–F | O–Cd | O–Pb | O–Bi | F–F | F–Cd | F–Pb | F–Bi | Cd–Cd | Cd–Pb | Cd–Bi | Pb–Pb | Pb–Bi | Bi–Bi |
| --- | --- | --- | --- | --- | --- | --- | --- | --- | --- | --- | --- | --- | --- | --- | --- |
| 1.15 | 1.60 | 0 | 0 | 0 | 0 | 0 | 0 | 0 | 0 | 0 | 0 | 0 | 0 | 0 | 0 |
| 1.25 | 2.21 | 0 | 0 | 0 | 0 | 0 | 0 | 0 | 0 | 0 | 0 | 0 | 0 | 0 | 0 |
| 1.35 | 0 | 0 | 0 | 0 | 0 | 0 | 0 | 0 | 0 | 0 | 0 | 0 | 0 | 0 | 0 |
| 1.45 | 0 | 0 | 0 | 0 | 0 | 0 | 0 | 0 | 0 | 0 | 0 | 0 | 0 | 0 | 0 |
| 1.55 | 0 | 0 | 0 | 0 | 0 | 0 | 0 | 0 | 0 | 0 | 0 | 0 | 0 | 0 | 0 |
| 1.65 | 0 | 0 | 0 | 0 | 0 | 0 | 0 | 0 | 0 | 0 | 0 | 0 | 0 | 0 | 0 |
| 1.75 | 0 | 0 | 0 | 0 | 0 | 0 | 0 | 0 | 0 | 0 | 0 | 0 | 0 | 0 | 0 |
| 1.85 | 0 | 0 | 0 | 0 | 0 | 0 | 0.01 | 0 | 0 | 0 | 0 | 0 | 0 | 0 | 0 |
| 1.95 | 0 | 0 | 0.06 | 0.63 | 0.88 | 0 | 0.60 | 0 | 0 | 0 | 0 | 0 | 0 | 0 | 0 |
| 2.05 | 0 | 0 | 1.03 | 6.21 | 5.32 | 0 | 3.71 | 0 | 0.18 | 0 | 0 | 0 | 0 | 0 | 0 |
| 2.15 | 0 | 0.01 | 3.35 | 10.95 | 7.01 | 0 | 7.31 | 0 | 0.85 | 0 | 0 | 0 | 0 | 0 | 0 |
| 2.25 | 0.01 | 0.04 | 4.62 | 8.14 | 3.96 | 0 | 7.22 | 0 | 1.53 | 0 | 0 | 0 | 0 | 0 | 0 |
| 2.35 | 0.03 | 0.17 | 3.63 | 3.63 | 1.73 | 0.05 | 4.95 | 0 | 2.13 | 0 | 0 | 0 | 0 | 0 | 0 |
| 2.45 | 0.14 | 0.38 | 2.33 | 1.31 | 0.79 | 0.11 | 2.43 | 0 | 1.81 | 0 | 0 | 0 | 0 | 0 | 0 |
| 2.55 | 0.61 | 0.75 | 1.18 | 0.25 | 0.44 | 0.71 | 1.15 | 0 | 1.81 | 0 | 0 | 0 | 0 | 0 | 0 |
| 2.65 | 1.30 | 1.19 | 0.69 | 0.09 | 0.45 | 1.13 | 0.60 | 0 | 1.56 | 0 | 0 | 0 | 0 | 0 | 0 |
| 2.75 | 1.73 | 1.57 | 0.49 | 0.03 | 0.53 | 1.78 | 0.40 | 0 | 1.43 | 0 | 0 | 0 | 0 | 0 | 0 |
| 2.85 | 2.10 | 1.95 | 0.41 | 0.09 | 0.50 | 2.01 | 0.28 | 0 | 1.25 | 0 | 0 | 0 | 0 | 0 | 0 |
| 2.95 | 2.32 | 1.83 | 0.35 | 0.16 | 0.63 | 2.03 | 0.24 | 0 | 1.07 | 0 | 0 | 0.02 | 0 | 0 | 0 |
| 3.05 | 2.16 | 1.89 | 0.38 | 0.23 | 0.58 | 1.97 | 0.30 | 0 | 0.92 | 0.04 | 0.13 | 0.21 | 0 | 0 | 0 |
| 3.15 | 1.89 | 1.64 | 0.38 | 0.22 | 0.58 | 1.86 | 0.33 | 0 | 0.57 | 0.40 | 0.42 | 0.75 | 0 | 0 | 0.10 |
| 3.25 | 1.68 | 1.45 | 0.46 | 0.33 | 0.55 | 1.89 | 0.37 | 0 | 0.54 | 0.89 | 1.90 | 1.72 | 0 | 0.21 | 0.48 |
| 3.35 | 1.43 | 1.20 | 0.54 | 0.42 | 0.50 | 1.82 | 0.40 | 0.02 | 0.49 | 2.31 | 3.35 | 2.49 | 0 | 1.60 | 1.81 |
| 3.45 | 1.21 | 1.18 | 0.61 | 0.46 | 0.43 | 1.91 | 0.57 | 0 | 0.46 | 3.59 | 5.42 | 2.76 | 0 | 4.21 | 2.36 |
| 3.55 | 1.06 | 1.13 | 0.65 | 0.34 | 0.47 | 1.85 | 0.53 | 0.02 | 0.47 | 4.50 | 3.81 | 2.46 | 0 | 5.36 | 1.79 |
| 3.65 | 0.84 | 1.06 | 0.76 | 0.37 | 0.54 | 1.43 | 0.52 | 0.04 | 0.47 | 4.26 | 3.01 | 2.27 | 0 | 4.54 | 1.49 |
| 3.75 | 0.73 | 1.02 | 0.82 | 0.43 | 0.68 | 1.09 | 0.68 | 0.09 | 0.50 | 3.32 | 1.90 | 1.80 | 0 | 4.33 | 2.22 |
| 3.85 | 0.63 | 0.88 | 0.90 | 0.62 | 0.82 | 0.91 | 0.65 | 0.35 | 0.55 | 2.46 | 1.34 | 1.71 | 0 | 3.69 | 2.99 |
| 3.95 | 0.61 | 0.82 | 1.10 | 0.96 | 0.96 | 0.70 | 0.59 | 0.53 | 0.62 | 1.59 | 1.21 | 1.69 | 0 | 2.87 | 3.00 |
| 4.05 | 0.65 | 0.76 | 1.11 | 1.27 | 1.17 | 0.55 | 0.77 | 0.94 | 0.78 | 1.20 | 1.48 | 1.75 | 0 | 2.06 | 2.57 |
| 4.15 | 0.68 | 0.74 | 1.28 | 1.39 | 1.36 | 0.71 | 0.88 | 0.85 | 0.74 | 0.90 | 1.81 | 1.51 | 0 | 1.89 | 1.70 |
| 4.25 | 0.76 | 0.81 | 1.23 | 1.24 | 1.41 | 0.62 | 0.86 | 1.00 | 0.70 | 0.60 | 2.31 | 1.28 | 0 | 1.87 | 0.99 |
| 4.35 | 0.78 | 0.89 | 1.15 | 1.07 | 1.50 | 0.69 | 0.96 | 1.06 | 0.69 | 0.22 | 1.89 | 1.12 | 0 | 1.37 | 0.66 |
| 4.45 | 0.72 | 0.96 | 0.95 | 0.84 | 1.41 | 0.74 | 1.01 | 1.36 | 0.73 | 0.17 | 0.99 | 0.77 | 0 | 1.17 | 0.72 |
| 4.55 | 0.75 | 0.98 | 0.96 | 0.88 | 1.38 | 0.72 | 1.12 | 1.57 | 0.74 | 0.06 | 0.48 | 0.58 | 0 | 0.56 | 0.66 |
| 4.65 | 0.75 | 0.93 | 1.12 | 1.11 | 1.36 | 0.75 | 1.27 | 1.96 | 0.77 | 0.03 | 0.14 | 0.55 | 0 | 0.18 | 0.61 |
| 4.75 | 0.77 | 0.92 | 1.27 | 1.38 | 1.39 | 0.69 | 1.34 | 2.62 | 0.93 | 0.02 | 0.07 | 0.65 | 0 | 0.02 | 0.70 |
| 4.85 | 0.83 | 0.89 | 1.39 | 1.72 | 1.37 | 0.60 | 1.42 | 2.93 | 0.91 | 0 | 0.06 | 0.58 | 0 | 0.01 | 0.76 |
| 4.95 | 0.94 | 0.89 | 1.28 | 1.81 | 1.32 | 0.80 | 1.51 | 2.66 | 0.91 | 0.01 | 0 | 0.58 | 0 | 0.01 | 0.75 |
| 5.05 | 0.95 | 0.91 | 1.27 | 1.46 | 1.32 | 0.76 | 1.43 | 2.17 | 0.89 | 0.01 | 0.01 | 0.63 | 0 | 0 | 0.48 |
| 5.15 | 1.02 | 0.95 | 1.23 | 1.09 | 1.17 | 1.00 | 1.47 | 1.56 | 0.89 | 0.03 | 0 | 0.63 | 0 | 0.12 | 0.47 |
| 5.25 | 1.08 | 1.07 | 1.14 | 0.79 | 1.12 | 1.15 | 1.42 | 1.85 | 0.87 | 0.12 | 0 | 0.67 | 0 | 0.32 | 0.49 |
| 5.35 | 1.16 | 1.09 | 1.08 | 0.63 | 1.03 | 1.32 | 1.36 | 1.49 | 0.85 | 0.39 | 0.01 | 0.57 | 0.52 | 0.52 | 0.55 |
| 5.45 | 1.21 | 1.11 | 0.99 | 0.60 | 0.92 | 1.52 | 1.21 | 1.67 | 1.03 | 0.74 | 0.04 | 0.57 | 2.11 | 0.98 | 0.80 |
| 5.55 | 1.29 | 1.13 | 0.93 | 0.54 | 0.86 | 1.54 | 1.25 | 1.28 | 1.14 | 1.12 | 0.18 | 0.50 | 5.63 | 0.87 | 1.04 |
| 5.65 | 1.32 | 1.16 | 0.83 | 0.60 | 0.77 | 1.54 | 1.14 | 0.90 | 1.12 | 1.39 | 0.44 | 0.51 | 10.82 | 1.04 | 1.11 |
| 5.75 | 1.30 | 1.15 | 0.80 | 0.60 | 0.73 | 1.48 | 1.03 | 0.71 | 1.20 | 1.25 | 0.88 | 0.49 | 6.26 | 0.52 | 1.04 |
| 5.85 | 1.18 | 1.16 | 0.78 | 0.54 | 0.73 | 1.33 | 1.02 | 0.38 | 1.18 | 1.07 | 1.21 | 0.56 | 2.20 | 0.27 | 0.79 |
| 5.95 | 1.12 | 1.06 | 0.74 | 0.53 | 0.73 | 1.14 | 0.92 | 0.34 | 1.21 | 0.95 | 1.67 | 0.66 | 0.60 | 0.17 | 0.72 |

At 1000 K:

| r (Å) | O–O | O–F | O–Cd | O–Pb | O–Bi | F–F | F–Cd | F–Pb | F–Bi | Cd–Cd | Cd–Pb | Cd–Bi | Pb–Pb | Pb–Bi | Bi–Bi |
| --- | --- | --- | --- | --- | --- | --- | --- | --- | --- | --- | --- | --- | --- | --- | --- |
| 1.15 | 1.48 | 0 | 0 | 0 | 0 | 0 | 0 | 0 | 0 | 0 | 0 | 0 | 0 | 0 | 0 |
| 1.25 | 2.35 | 0 | 0 | 0 | 0 | 0 | 0 | 0 | 0 | 0 | 0 | 0 | 0 | 0 | 0 |
| 1.35 | 0.01 | 0 | 0 | 0 | 0 | 0 | 0 | 0 | 0 | 0 | 0 | 0 | 0 | 0 | 0 |
| 1.45 | 0 | 0 | 0 | 0 | 0 | 0 | 0 | 0 | 0 | 0 | 0 | 0 | 0 | 0 | 0 |
| 1.55 | 0 | 0 | 0 | 0 | 0 | 0 | 0 | 0 | 0 | 0 | 0 | 0 | 0 | 0 | 0 |
| 1.65 | 0 | 0 | 0 | 0 | 0 | 0 | 0 | 0 | 0 | 0 | 0 | 0 | 0 | 0 | 0 |
| 1.75 | 0 | 0 | 0 | 0 | 0 | 0 | 0 | 0 | 0 | 0 | 0 | 0 | 0 | 0 | 0 |
| 1.85 | 0 | 0 | 0 | 0.02 | 0.05 | 0 | 0.06 | 0 | 0 | 0 | 0 | 0 | 0 | 0 | 0 |
| 1.95 | 0 | 0 | 0.20 | 1.05 | 1.22 | 0 | 1.00 | 0 | 0.01 | 0 | 0 | 0 | 0 | 0 | 0 |
| 2.05 | 0 | 0 | 1.40 | 5.79 | 5.26 | 0 | 4.32 | 0 | 0.20 | 0 | 0 | 0 | 0 | 0 | 0 |
| 2.15 | 0 | 0.02 | 3.34 | 9.87 | 6.37 | 0 | 6.50 | 0 | 0.77 | 0 | 0 | 0 | 0 | 0 | 0 |
| 2.25 | 0.02 | 0.10 | 3.93 | 8.45 | 3.93 | 0 | 6.34 | 0 | 1.65 | 0 | 0 | 0 | 0 | 0 | 0 |
| 2.35 | 0.07 | 0.21 | 3.33 | 3.68 | 1.94 | 0.06 | 4.54 | 0 | 2.00 | 0 | 0 | 0 | 0 | 0 | 0 |
| 2.45 | 0.23 | 0.48 | 2.15 | 1.69 | 0.94 | 0.39 | 2.47 | 0 | 1.92 | 0 | 0 | 0 | 0 | 0 | 0 |
| 2.55 | 0.61 | 0.81 | 1.42 | 0.60 | 0.57 | 0.67 | 1.41 | 0 | 1.63 | 0 | 0 | 0 | 0 | 0 | 0 |
| 2.65 | 1.33 | 1.23 | 0.83 | 0.34 | 0.57 | 1.32 | 0.87 | 0 | 1.50 | 0 | 0 | 0 | 0 | 0 | 0 |
| 2.75 | 1.82 | 1.56 | 0.65 | 0.13 | 0.51 | 1.53 | 0.64 | 0.03 | 1.37 | 0 | 0 | 0 | 0 | 0 | 0 |
| 2.85 | 2.01 | 1.68 | 0.51 | 0.14 | 0.50 | 1.65 | 0.46 | 0 | 1.21 | 0 | 0 | 0 | 0 | 0 | 0 |
| 2.95 | 2.14 | 1.81 | 0.43 | 0.16 | 0.58 | 1.60 | 0.39 | 0 | 1.07 | 0.06 | 0 | 0.04 | 0 | 0 | 0 |
| 3.05 | 2.05 | 1.83 | 0.43 | 0.20 | 0.57 | 1.79 | 0.38 | 0 | 0.86 | 0.14 | 0.03 | 0.23 | 0 | 0 | 0.01 |
| 3.15 | 1.86 | 1.51 | 0.37 | 0.25 | 0.57 | 1.91 | 0.42 | 0 | 0.73 | 0.46 | 0.52 | 0.80 | 0 | 0 | 0.11 |
| 3.25 | 1.65 | 1.45 | 0.47 | 0.27 | 0.51 | 1.70 | 0.44 | 0.02 | 0.52 | 1.32 | 1.84 | 1.59 | 0 | 0.38 | 0.73 |
| 3.35 | 1.39 | 1.27 | 0.53 | 0.39 | 0.51 | 1.67 | 0.47 | 0.04 | 0.53 | 2.16 | 3.00 | 2.18 | 0 | 2.16 | 1.56 |
| 3.45 | 1.20 | 1.22 | 0.56 | 0.31 | 0.48 | 2.02 | 0.58 | 0.11 | 0.56 | 3.15 | 4.26 | 2.65 | 0 | 3.68 | 2.16 |
| 3.55 | 0.98 | 1.10 | 0.67 | 0.33 | 0.50 | 1.53 | 0.48 | 0.04 | 0.62 | 3.93 | 4.01 | 2.49 | 0 | 5.45 | 1.91 |
| 3.65 | 0.85 | 1.03 | 0.74 | 0.43 | 0.61 | 1.51 | 0.56 | 0.19 | 0.55 | 3.66 | 3.06 | 2.21 | 0 | 4.29 | 1.59 |
| 3.75 | 0.79 | 0.96 | 0.81 | 0.56 | 0.71 | 1.32 | 0.61 | 0.31 | 0.53 | 3.36 | 2.08 | 2.16 | 0 | 3.92 | 2.25 |
| 3.85 | 0.70 | 0.94 | 0.90 | 0.68 | 0.78 | 0.99 | 0.65 | 0.48 | 0.61 | 2.57 | 1.83 | 1.80 | 0 | 3.38 | 2.53 |
| 3.95 | 0.67 | 0.90 | 0.96 | 0.88 | 0.99 | 1.00 | 0.65 | 0.52 | 0.53 | 2.06 | 1.81 | 1.79 | 0 | 3.29 | 2.90 |
| 4.05 | 0.72 | 0.80 | 1.06 | 1.13 | 1.11 | 0.73 | 0.77 | 1.00 | 0.58 | 1.37 | 1.87 | 1.56 | 0 | 2.55 | 2.33 |
| 4.15 | 0.71 | 0.81 | 1.16 | 1.19 | 1.21 | 0.69 | 0.86 | 0.72 | 0.75 | 1.00 | 1.96 | 1.57 | 0 | 1.93 | 1.74 |
| 4.25 | 0.74 | 0.81 | 1.15 | 1.20 | 1.41 | 0.66 | 0.93 | 0.85 | 0.68 | 0.58 | 1.87 | 1.32 | 0 | 1.94 | 1.29 |
| 4.35 | 0.79 | 0.94 | 1.15 | 1.10 | 1.41 | 0.78 | 0.98 | 0.76 | 0.73 | 0.49 | 1.56 | 0.99 | 0 | 1.31 | 0.84 |
| 4.45 | 0.78 | 0.94 | 1.12 | 1.00 | 1.36 | 0.73 | 1.00 | 1.19 | 0.73 | 0.20 | 1.08 | 0.81 | 0 | 1.01 | 0.75 |
| 4.55 | 0.78 | 0.95 | 1.11 | 1.01 | 1.39 | 0.76 | 0.97 | 1.55 | 0.79 | 0.09 | 0.55 | 0.69 | 0 | 0.56 | 0.65 |
| 4.65 | 0.76 | 0.96 | 1.14 | 1.17 | 1.43 | 0.69 | 1.04 | 2.06 | 0.78 | 0.05 | 0.24 | 0.62 | 0 | 0.29 | 0.73 |
| 4.75 | 0.80 | 0.91 | 1.27 | 1.36 | 1.39 | 0.76 | 1.25 | 2.20 | 0.95 | 0.03 | 0.16 | 0.55 | 0 | 0.11 | 0.72 |
| 4.85 | 0.84 | 0.87 | 1.31 | 1.56 | 1.41 | 0.76 | 1.34 | 2.20 | 0.84 | 0.02 | 0.05 | 0.57 | 0 | 0.09 | 0.76 |
| 4.95 | 0.89 | 0.91 | 1.29 | 1.53 | 1.32 | 0.74 | 1.41 | 2.55 | 0.89 | 0.04 | 0.01 | 0.65 | 0 | 0.03 | 0.67 |
| 5.05 | 0.93 | 0.89 | 1.23 | 1.50 | 1.20 | 0.78 | 1.44 | 2.54 | 0.90 | 0.05 | 0 | 0.60 | 0 | 0.05 | 0.52 |
| 5.15 | 0.99 | 0.95 | 1.21 | 1.18 | 1.18 | 1.01 | 1.46 | 2.15 | 0.88 | 0.09 | 0 | 0.55 | 0 | 0.13 | 0.51 |
| 5.25 | 1.07 | 1.01 | 1.08 | 0.92 | 1.13 | 1.04 | 1.40 | 1.75 | 0.81 | 0.20 | 0.03 | 0.61 | 0.22 | 0.34 | 0.56 |
| 5.35 | 1.11 | 1.06 | 1.09 | 0.79 | 1.02 | 1.13 | 1.40 | 1.46 | 0.94 | 0.38 | 0.02 | 0.63 | 1.91 | 0.54 | 0.68 |
| 5.45 | 1.19 | 1.08 | 1.01 | 0.60 | 0.95 | 1.35 | 1.30 | 1.54 | 1.00 | 0.65 | 0.05 | 0.58 | 2.25 | 0.89 | 0.81 |
| 5.55 | 1.24 | 1.13 | 0.95 | 0.56 | 0.90 | 1.41 | 1.24 | 1.31 | 1.10 | 0.94 | 0.25 | 0.59 | 4.74 | 1.00 | 0.82 |
| 5.65 | 1.30 | 1.11 | 0.90 | 0.62 | 0.83 | 1.46 | 1.10 | 1.03 | 1.13 | 1.17 | 0.45 | 0.51 | 6.39 | 0.92 | 1.06 |
| 5.75 | 1.27 | 1.15 | 0.85 | 0.51 | 0.79 | 1.39 | 1.17 | 0.76 | 1.14 | 1.32 | 0.82 | 0.57 | 6.63 | 0.49 | 0.96 |
| 5.85 | 1.19 | 1.08 | 0.79 | 0.62 | 0.77 | 1.34 | 0.98 | 0.62 | 1.26 | 1.15 | 1.15 | 0.66 | 3.82 | 0.25 | 0.90 |
| 5.95 | 1.16 | 1.06 | 0.80 | 0.56 | 0.78 | 1.19 | 0.92 | 0.50 | 1.12 | 0.95 | 1.43 | 0.73 | 1.72 | 0.19 | 0.68 |

At 1225 K:

| r (Å) | O–O | O–F | O–Cd | O–Pb | O–Bi | F–F | F–Cd | F–Pb | F–Bi | Cd–Cd | Cd–Pb | Cd–Bi | Pb–Pb | Pb–Bi | Bi–Bi |
| --- | --- | --- | --- | --- | --- | --- | --- | --- | --- | --- | --- | --- | --- | --- | --- |
| 1.15 | 1.77 | 0 | 0 | 0 | 0 | 0 | 0 | 0 | 0 | 0 | 0 | 0 | 0 | 0 | 0 |
| 1.25 | 2.11 | 0 | 0 | 0 | 0 | 0 | 0 | 0 | 0 | 0 | 0 | 0 | 0 | 0 | 0 |
| 1.35 | 0.07 | 0 | 0 | 0 | 0 | 0 | 0 | 0 | 0 | 0 | 0 | 0 | 0 | 0 | 0 |
| 1.45 | 0 | 0 | 0 | 0 | 0 | 0 | 0 | 0 | 0 | 0 | 0 | 0 | 0 | 0 | 0 |
| 1.55 | 0 | 0 | 0 | 0 | 0 | 0 | 0 | 0 | 0 | 0 | 0 | 0 | 0 | 0 | 0 |
| 1.65 | 0 | 0 | 0 | 0 | 0 | 0 | 0 | 0 | 0 | 0 | 0 | 0 | 0 | 0 | 0 |
| 1.75 | 0 | 0 | 0 | 0 | 0 | 0 | 0 | 0 | 0 | 0 | 0 | 0 | 0 | 0 | 0 |
| 1.85 | 0 | 0 | 0.02 | 0.07 | 0.15 | 0 | 0.07 | 0 | 0 | 0 | 0 | 0 | 0 | 0 | 0 |
| 1.95 | 0 | 0 | 0.30 | 1.73 | 1.64 | 0 | 1.16 | 0 | 0.04 | 0 | 0 | 0 | 0 | 0 | 0 |
| 2.05 | 0 | 0 | 1.62 | 5.26 | 5.09 | 0 | 4.66 | 0 | 0.40 | 0 | 0 | 0 | 0 | 0 | 0 |
| 2.15 | 0 | 0.03 | 3.29 | 8.65 | 5.81 | 0 | 6.47 | 0.17 | 0.93 | 0 | 0 | 0 | 0 | 0 | 0 |
| 2.25 | 0.04 | 0.12 | 3.66 | 7.74 | 3.84 | 0.10 | 6.39 | 0 | 1.67 | 0 | 0 | 0 | 0 | 0 | 0 |
| 2.35 | 0.09 | 0.32 | 2.84 | 4.04 | 2.11 | 0.24 | 4.11 | 0.14 | 1.83 | 0 | 0 | 0 | 0 | 0 | 0 |
| 2.45 | 0.30 | 0.49 | 1.98 | 2.36 | 1.23 | 0.50 | 2.67 | 0.04 | 1.71 | 0 | 0 | 0 | 0 | 0 | 0 |
| 2.55 | 0.75 | 0.88 | 1.25 | 1.15 | 0.82 | 1.00 | 1.74 | 0.04 | 1.45 | 0 | 0 | 0 | 0 | 0 | 0 |
| 2.65 | 1.28 | 1.13 | 0.91 | 0.70 | 0.59 | 1.08 | 1.11 | 0.11 | 1.24 | 0 | 0 | 0 | 0 | 0 | 0 |
| 2.75 | 1.72 | 1.44 | 0.69 | 0.39 | 0.59 | 1.43 | 0.75 | 0.14 | 1.11 | 0.08 | 0 | 0 | 0 | 0 | 0 |
| 2.85 | 1.97 | 1.63 | 0.52 | 0.23 | 0.57 | 2.16 | 0.64 | 0.03 | 1.09 | 0.14 | 0.04 | 0.01 | 0 | 0 | 0 |
| 2.95 | 2.02 | 1.71 | 0.54 | 0.18 | 0.60 | 1.74 | 0.51 | 0.09 | 0.95 | 0.39 | 0 | 0.07 | 0 | 0 | 0 |
| 3.05 | 2.02 | 1.68 | 0.49 | 0.27 | 0.59 | 1.69 | 0.50 | 0.03 | 0.83 | 0.63 | 0.30 | 0.29 | 0 | 0.05 | 0.02 |
| 3.15 | 1.72 | 1.52 | 0.50 | 0.14 | 0.52 | 1.90 | 0.55 | 0.18 | 0.72 | 1.07 | 0.47 | 0.67 | 0 | 0.21 | 0.26 |
| 3.25 | 1.52 | 1.41 | 0.49 | 0.18 | 0.52 | 1.85 | 0.54 | 0.15 | 0.65 | 1.52 | 1.06 | 1.23 | 0 | 0.59 | 0.71 |
| 3.35 | 1.30 | 1.33 | 0.49 | 0.17 | 0.49 | 1.72 | 0.63 | 0.25 | 0.60 | 2.43 | 2.28 | 1.66 | 0 | 1.85 | 1.32 |
| 3.45 | 1.21 | 1.23 | 0.48 | 0.29 | 0.46 | 1.55 | 0.69 | 0.15 | 0.59 | 3.19 | 2.85 | 2.27 | 0 | 3.18 | 1.81 |
| 3.55 | 0.98 | 1.10 | 0.62 | 0.32 | 0.55 | 1.35 | 0.76 | 0.27 | 0.55 | 3.05 | 2.96 | 2.32 | 0 | 5.08 | 1.83 |
| 3.65 | 0.92 | 0.99 | 0.69 | 0.42 | 0.57 | 1.28 | 0.72 | 0.23 | 0.57 | 2.83 | 3.31 | 2.47 | 0 | 4.91 | 1.94 |
| 3.75 | 0.82 | 0.93 | 0.74 | 0.45 | 0.64 | 1.20 | 0.72 | 0.33 | 0.58 | 2.82 | 3.15 | 2.41 | 0 | 3.81 | 2.34 |
| 3.85 | 0.80 | 0.89 | 0.85 | 0.68 | 0.77 | 1.19 | 0.76 | 0.26 | 0.66 | 2.35 | 2.69 | 2.34 | 0 | 3.83 | 2.28 |
| 3.95 | 0.76 | 0.87 | 0.95 | 0.78 | 0.90 | 0.93 | 0.78 | 0.43 | 0.62 | 1.74 | 2.60 | 1.95 | 0 | 3.45 | 2.35 |
| 4.05 | 0.79 | 0.86 | 1.01 | 1.05 | 1.04 | 0.89 | 0.79 | 0.41 | 0.65 | 1.51 | 2.13 | 1.85 | 0 | 2.87 | 2.21 |
| 4.15 | 0.82 | 0.85 | 1.17 | 1.04 | 1.14 | 0.87 | 0.84 | 0.59 | 0.68 | 1.18 | 1.70 | 1.48 | 0 | 2.54 | 2.06 |
| 4.25 | 0.80 | 0.89 | 1.15 | 1.10 | 1.19 | 0.85 | 0.83 | 0.76 | 0.71 | 0.75 | 1.75 | 1.24 | 0 | 1.57 | 1.40 |
| 4.35 | 0.81 | 0.87 | 1.18 | 1.21 | 1.31 | 0.94 | 0.84 | 1.13 | 0.73 | 0.65 | 1.47 | 1.05 | 0 | 1.35 | 1.25 |
| 4.45 | 0.81 | 0.97 | 1.19 | 1.09 | 1.38 | 0.80 | 0.88 | 1.21 | 0.79 | 0.40 | 1.09 | 0.88 | 0 | 0.80 | 1.03 |
| 4.55 | 0.79 | 0.97 | 1.21 | 1.23 | 1.41 | 0.92 | 0.99 | 1.44 | 0.89 | 0.25 | 0.71 | 0.77 | 0 | 0.60 | 0.90 |
| 4.65 | 0.83 | 0.92 | 1.27 | 1.33 | 1.49 | 0.88 | 1.03 | 1.55 | 0.90 | 0.25 | 0.48 | 0.58 | 0 | 0.39 | 0.70 |
| 4.75 | 0.79 | 0.93 | 1.23 | 1.52 | 1.41 | 0.88 | 1.14 | 1.87 | 0.89 | 0.25 | 0.23 | 0.57 | 0 | 0.17 | 0.71 |
| 4.85 | 0.82 | 0.95 | 1.30 | 1.42 | 1.41 | 0.82 | 1.15 | 2.07 | 1.02 | 0.13 | 0.19 | 0.46 | 0 | 0.08 | 0.67 |
| 4.95 | 0.89 | 0.92 | 1.22 | 1.49 | 1.29 | 0.93 | 1.18 | 2.10 | 1.04 | 0.11 | 0.10 | 0.53 | 0 | 0.16 | 0.61 |
| 5.05 | 0.90 | 0.92 | 1.18 | 1.26 | 1.20 | 0.90 | 1.25 | 1.88 | 0.96 | 0.16 | 0.06 | 0.49 | 0.36 | 0.23 | 0.63 |
| 5.15 | 0.97 | 0.93 | 1.12 | 1.23 | 1.11 | 0.97 | 1.27 | 2.00 | 1.06 | 0.26 | 0.05 | 0.48 | 0.35 | 0.31 | 0.60 |
| 5.25 | 1.00 | 1.00 | 1.10 | 0.95 | 1.00 | 1.00 | 1.26 | 1.78 | 0.97 | 0.32 | 0.05 | 0.50 | 1.47 | 0.38 | 0.63 |
| 5.35 | 1.04 | 1.02 | 1.04 | 0.85 | 0.96 | 1.15 | 1.21 | 1.65 | 0.97 | 0.46 | 0.05 | 0.53 | 2.50 | 0.48 | 0.79 |
| 5.45 | 1.14 | 1.02 | 1.02 | 0.76 | 0.91 | 1.17 | 1.20 | 1.48 | 0.99 | 0.61 | 0.18 | 0.50 | 2.63 | 0.71 | 0.81 |
| 5.55 | 1.17 | 1.10 | 1.01 | 0.68 | 0.89 | 1.10 | 1.04 | 1.28 | 0.99 | 0.78 | 0.15 | 0.55 | 3.86 | 0.79 | 0.86 |
| 5.65 | 1.18 | 1.08 | 0.97 | 0.76 | 0.85 | 1.04 | 1.08 | 1.20 | 0.97 | 0.77 | 0.30 | 0.58 | 5.08 | 0.62 | 0.94 |
| 5.75 | 1.20 | 1.09 | 0.94 | 0.75 | 0.93 | 1.17 | 1.00 | 0.95 | 1.06 | 0.91 | 0.45 | 0.69 | 5.29 | 0.67 | 0.91 |
| 5.85 | 1.17 | 1.09 | 0.90 | 0.79 | 0.92 | 1.12 | 0.98 | 1.11 | 1.11 | 1.02 | 0.66 | 0.75 | 4.20 | 0.38 | 0.83 |
| 5.95 | 1.14 | 1.08 | 0.87 | 0.77 | 0.92 | 1.03 | 1.02 | 0.86 | 1.06 | 0.93 | 0.87 | 0.80 | 2.03 | 0.29 | 0.78 |

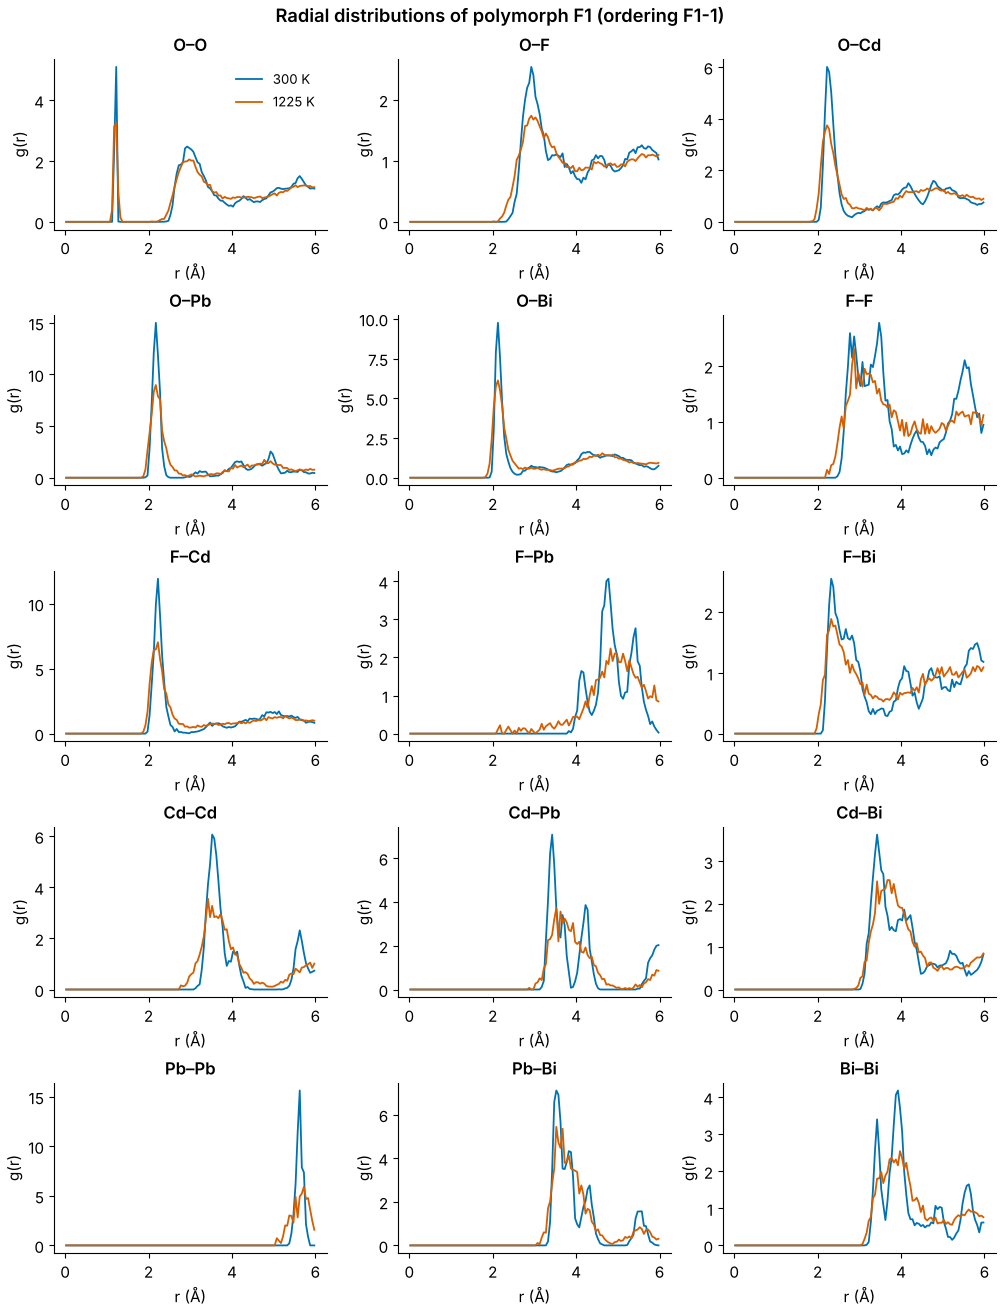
The radial distribution of each pair of elements in polymorph F1 (ordering F1-1), at 300 and 1225 K.

The number of neighbours is the integral of 4πr²ρ g(r) out to the minimum after the first peak, on the finer steps. A peak under 0.8 doesn't count, and a pair is left out unless g(r), smoothed, then falls to under 1 and under 0.6 of the peak within the range gathered.

| T (K) | Pair | Peak (Å) | Height | Minimum (Å) | Of the second round the first | Of the first round the second |
| --- | --- | --- | --- | --- | --- | --- |
| 300 | O–O | 1.23 | 5.1 | 1.45 | 0.22 | 0.22 |
| 525 | O–O | 1.23 | 4.5 | 1.45 | 0.22 | 0.22 |
| 750 | O–O | 1.23 | 4.0 | 1.45 | 0.22 | 0.22 |
| 1000 | O–O | 1.23 | 3.6 | 1.50 | 0.22 | 0.22 |
| 1225 | O–O | 1.23 | 3.2 | 1.50 | 0.22 | 0.22 |
| 300 | O–F | 2.93 | 2.5 | 4.15 | 3.00 | 8.99 |
| 525 | O–F | 2.88 | 2.2 | 4.10 | 2.91 | 8.72 |
| 750 | O–F | 2.88 | 2.1 | 4.15 | 2.99 | 8.96 |
| 1000 | O–F | 2.98 | 1.9 | 4.15 | 2.96 | 8.87 |
| 1225 | O–F | 2.93 | 1.7 | 4.05 | 2.66 | 7.97 |
| 300 | O–Cd | 2.23 | 6.0 | 2.80 | 1.06 | 3.81 |
| 525 | O–Cd | 2.23 | 5.3 | 2.85 | 1.06 | 3.83 |
| 750 | O–Cd | 2.23 | 4.7 | 3.00 | 1.11 | 4.01 |
| 1000 | O–Cd | 2.23 | 4.1 | 3.15 | 1.17 | 4.21 |
| 1225 | O–Cd | 2.23 | 3.7 | 3.15 | 1.12 | 4.04 |
| 300 | O–Pb | 2.18 | 15.0 | 2.65 | 0.33 | 6.00 |
| 525 | O–Pb | 2.18 | 13.5 | 2.70 | 0.33 | 6.01 |
| 750 | O–Pb | 2.18 | 11.7 | 2.75 | 0.33 | 6.03 |
| 1000 | O–Pb | 2.18 | 10.2 | 2.85 | 0.34 | 6.10 |
| 1225 | O–Pb | 2.18 | 9.0 | 3.25 | 0.36 | 6.48 |
| 300 | O–Bi | 2.12 | 9.7 | 2.60 | 1.27 | 3.82 |
| 525 | O–Bi | 2.12 | 8.3 | 2.65 | 1.28 | 3.85 |
| 750 | O–Bi | 2.12 | 7.5 | 2.65 | 1.29 | 3.87 |
| 1000 | O–Bi | 2.12 | 6.7 | 3.50 | 1.85 | 5.56 |
| 1225 | O–Bi | 2.12 | 6.1 | 3.45 | 1.81 | 5.44 |
| 525 | F–F | 2.78 | 2.5 | 4.10 | 3.39 | 3.39 |
| 750 | F–F | 2.83 | 2.2 | 4.10 | 3.36 | 3.36 |
| 1000 | F–F | 3.48 | 2.0 | 4.25 | 3.55 | 3.55 |
| 1225 | F–F | 2.88 | 2.3 | 4.20 | 3.42 | 3.42 |
| 300 | F–Cd | 2.23 | 11.9 | 2.95 | 1.67 | 2.00 |
| 525 | F–Cd | 2.18 | 9.6 | 2.95 | 1.65 | 1.98 |
| 750 | F–Cd | 2.23 | 7.8 | 2.95 | 1.65 | 1.98 |
| 1000 | F–Cd | 2.23 | 7.3 | 3.00 | 1.66 | 1.99 |
| 1225 | F–Cd | 2.23 | 7.0 | 3.05 | 1.73 | 2.07 |
| 300 | F–Pb | 4.12 | 1.6 | 4.40 | 0.18 | 1.06 |
| 300 | F–Bi | 2.33 | 2.6 | 3.70 | 1.74 | 1.74 |
| 525 | F–Bi | 2.33 | 2.2 | 3.65 | 1.68 | 1.68 |
| 750 | F–Bi | 2.38 | 2.1 | 3.45 | 1.55 | 1.55 |
| 1000 | F–Bi | 2.38 | 2.1 | 3.35 | 1.44 | 1.44 |
| 1225 | F–Bi | 2.33 | 1.9 | 3.60 | 1.55 | 1.55 |
| 300 | Cd–Cd | 3.53 | 6.1 | 4.65 | 4.00 | 4.00 |
| 525 | Cd–Cd | 3.58 | 4.9 | 4.75 | 4.00 | 4.00 |
| 750 | Cd–Cd | 3.58 | 4.6 | 4.90 | 4.00 | 4.00 |
| 1000 | Cd–Cd | 3.58 | 4.3 | 4.85 | 4.00 | 4.00 |
| 1225 | Cd–Cd | 3.43 | 3.6 | 4.95 | 4.06 | 4.06 |
| 300 | Cd–Pb | 3.43 | 7.1 | 3.95 | 0.60 | 3.01 |
| 525 | Cd–Pb | 3.43 | 6.1 | 3.95 | 0.61 | 3.06 |
| 1000 | Cd–Pb | 3.48 | 4.7 | 5.10 | 1.00 | 5.00 |
| 1225 | Cd–Pb | 3.62 | 3.6 | 5.15 | 1.00 | 5.01 |
| 300 | Cd–Bi | 3.43 | 3.6 | 4.55 | 4.66 | 3.89 |
| 525 | Cd–Bi | 3.48 | 3.3 | 5.60 | 6.78 | 5.65 |
| 750 | Cd–Bi | 3.43 | 2.9 | 5.75 | 7.10 | 5.92 |
| 1000 | Cd–Bi | 3.43 | 2.7 | 5.65 | 6.80 | 5.66 |
| 1225 | Cd–Bi | 3.68 | 2.6 | 4.90 | 5.09 | 4.24 |
| 525 | Pb–Bi | 3.53 | 6.8 | 4.95 | 7.00 | 1.17 |
| 750 | Pb–Bi | 3.58 | 6.0 | 5.00 | 7.00 | 1.17 |
| 1000 | Pb–Bi | 3.58 | 5.7 | 5.00 | 7.00 | 1.17 |
| 1225 | Pb–Bi | 3.53 | 5.4 | 4.90 | 7.03 | 1.17 |
| 1000 | Bi–Bi | 3.93 | 3.0 | 5.15 | 5.71 | 5.71 |
| 1225 | Bi–Bi | 3.98 | 2.5 | 5.20 | 5.80 | 5.80 |

#### Vibrational spectra

Each element's spectrum is the power of the Fourier transform of its velocities, in overlapping windows of 4 ps, with the frequencies corrected for the time step. For comparison the 648 harmonic modes of the same box were found at 0 K by finite displacements, up to 47.7 THz, and none is imaginary beyond 0.3i THz. The difference between the two is from expansion and anharmonic motion.

The spectrum of O in 1/THz, smoothed by a Gaussian of σ = 0.60 THz, up to 54.5 THz and without the empty rows:

| THz | Harmonic | 300 K | 525 K | 750 K | 1000 K | 1225 K |
| --- | --- | --- | --- | --- | --- | --- |
| 0.50 | 0.008 | 0.011 | 0.015 | 0.014 | 0.014 | 0.018 |
| 1.50 | 0.040 | 0.043 | 0.046 | 0.045 | 0.045 | 0.044 |
| 2.50 | 0.062 | 0.065 | 0.062 | 0.062 | 0.060 | 0.061 |
| 3.50 | 0.062 | 0.062 | 0.055 | 0.056 | 0.057 | 0.061 |
| 4.50 | 0.055 | 0.054 | 0.047 | 0.050 | 0.051 | 0.055 |
| 5.50 | 0.039 | 0.046 | 0.047 | 0.051 | 0.052 | 0.053 |
| 6.50 | 0.046 | 0.052 | 0.053 | 0.056 | 0.053 | 0.053 |
| 7.50 | 0.046 | 0.049 | 0.049 | 0.053 | 0.050 | 0.051 |
| 8.50 | 0.043 | 0.045 | 0.044 | 0.047 | 0.048 | 0.049 |
| 9.50 | 0.035 | 0.043 | 0.043 | 0.045 | 0.049 | 0.049 |
| 10.50 | 0.044 | 0.049 | 0.048 | 0.050 | 0.053 | 0.051 |
| 11.50 | 0.054 | 0.056 | 0.054 | 0.056 | 0.055 | 0.052 |
| 12.50 | 0.063 | 0.061 | 0.060 | 0.057 | 0.058 | 0.054 |
| 13.50 | 0.059 | 0.059 | 0.061 | 0.059 | 0.060 | 0.054 |
| 14.50 | 0.067 | 0.067 | 0.065 | 0.060 | 0.058 | 0.053 |
| 15.50 | 0.067 | 0.062 | 0.059 | 0.053 | 0.054 | 0.050 |
| 16.50 | 0.055 | 0.051 | 0.052 | 0.049 | 0.047 | 0.045 |
| 17.50 | 0.047 | 0.042 | 0.043 | 0.039 | 0.038 | 0.037 |
| 18.50 | 0.033 | 0.032 | 0.032 | 0.028 | 0.025 | 0.026 |
| 19.50 | 0.027 | 0.020 | 0.019 | 0.017 | 0.015 | 0.017 |
| 20.50 | 0.009 | 0.007 | 0.008 | 0.008 | 0.008 | 0.009 |
| 21.50 | 0.000 | 0.002 | 0.003 | 0.004 | 0.004 | 0.005 |
| 22.50 | 0.000 | 0.001 | 0.002 | 0.002 | 0.003 | 0.003 |
| 23.50 | 0.000 | 0.001 | 0.001 | 0.001 | 0.002 | 0.002 |
| 24.50 | 0.000 | 0.000 | 0.001 | 0.001 | 0.001 | 0.002 |
| 25.50 | 0.000 | 0.000 | 0.001 | 0.001 | 0.001 | 0.001 |
| 26.50 | 0.000 | 0.000 | 0.000 | 0.001 | 0.001 | 0.001 |
| 27.50 | 0.000 | 0.000 | 0.000 | 0.000 | 0.001 | 0.001 |
| 28.50 | 0.000 | 0.000 | 0.000 | 0.000 | 0.001 | 0.001 |
| 29.50 | 0.000 | 0.000 | 0.000 | 0.000 | 0.000 | 0.001 |
| 41.50 | 0.000 | 0.000 | 0.000 | 0.000 | 0.000 | 0.001 |
| 42.50 | 0.000 | 0.000 | 0.000 | 0.000 | 0.001 | 0.001 |
| 43.50 | 0.000 | 0.000 | 0.000 | 0.001 | 0.002 | 0.002 |
| 44.50 | 0.000 | 0.000 | 0.001 | 0.002 | 0.003 | 0.004 |
| 45.50 | 0.000 | 0.001 | 0.002 | 0.003 | 0.004 | 0.006 |
| 46.50 | 0.004 | 0.003 | 0.007 | 0.007 | 0.008 | 0.008 |
| 47.50 | 0.024 | 0.008 | 0.012 | 0.010 | 0.008 | 0.006 |
| 48.50 | 0.009 | 0.003 | 0.004 | 0.005 | 0.004 | 0.004 |
| 49.50 | 0.000 | 0.001 | 0.001 | 0.002 | 0.002 | 0.002 |
| 50.50 | 0.000 | 0.000 | 0.000 | 0.001 | 0.001 | 0.001 |

The spectrum of F in 1/THz, smoothed by a Gaussian of σ = 0.60 THz, up to 54.5 THz and without the empty rows:

| THz | Harmonic | 300 K | 525 K | 750 K | 1000 K | 1225 K |
| --- | --- | --- | --- | --- | --- | --- |
| 0.50 | 0.009 | 0.009 | 0.012 | 0.013 | 0.016 | 0.028 |
| 1.50 | 0.034 | 0.036 | 0.042 | 0.045 | 0.052 | 0.060 |
| 2.50 | 0.058 | 0.064 | 0.072 | 0.078 | 0.085 | 0.089 |
| 3.50 | 0.105 | 0.111 | 0.109 | 0.114 | 0.117 | 0.113 |
| 4.50 | 0.147 | 0.139 | 0.124 | 0.124 | 0.121 | 0.116 |
| 5.50 | 0.114 | 0.114 | 0.108 | 0.110 | 0.107 | 0.100 |
| 6.50 | 0.096 | 0.101 | 0.104 | 0.101 | 0.093 | 0.086 |
| 7.50 | 0.108 | 0.099 | 0.099 | 0.090 | 0.083 | 0.076 |
| 8.50 | 0.081 | 0.075 | 0.080 | 0.072 | 0.074 | 0.069 |
| 9.50 | 0.056 | 0.063 | 0.063 | 0.058 | 0.062 | 0.061 |
| 10.50 | 0.052 | 0.054 | 0.051 | 0.052 | 0.051 | 0.052 |
| 11.50 | 0.052 | 0.049 | 0.047 | 0.046 | 0.042 | 0.043 |
| 12.50 | 0.043 | 0.035 | 0.034 | 0.035 | 0.031 | 0.031 |
| 13.50 | 0.021 | 0.019 | 0.019 | 0.021 | 0.022 | 0.023 |
| 14.50 | 0.011 | 0.012 | 0.012 | 0.013 | 0.014 | 0.015 |
| 15.50 | 0.006 | 0.008 | 0.008 | 0.009 | 0.009 | 0.010 |
| 16.50 | 0.003 | 0.004 | 0.005 | 0.006 | 0.006 | 0.007 |
| 17.50 | 0.002 | 0.003 | 0.004 | 0.004 | 0.004 | 0.005 |
| 18.50 | 0.001 | 0.002 | 0.002 | 0.002 | 0.003 | 0.003 |
| 19.50 | 0.000 | 0.001 | 0.001 | 0.002 | 0.002 | 0.002 |
| 20.50 | 0.000 | 0.000 | 0.001 | 0.001 | 0.001 | 0.002 |
| 21.50 | 0.000 | 0.000 | 0.001 | 0.001 | 0.001 | 0.001 |
| 22.50 | 0.000 | 0.000 | 0.000 | 0.001 | 0.001 | 0.001 |
| 23.50 | 0.000 | 0.000 | 0.000 | 0.000 | 0.001 | 0.001 |

The spectrum of Cd in 1/THz, smoothed by a Gaussian of σ = 0.60 THz, up to 54.5 THz and without the empty rows:

| THz | Harmonic | 300 K | 525 K | 750 K | 1000 K | 1225 K |
| --- | --- | --- | --- | --- | --- | --- |
| 0.50 | 0.033 | 0.035 | 0.041 | 0.050 | 0.056 | 0.078 |
| 1.50 | 0.130 | 0.135 | 0.153 | 0.164 | 0.182 | 0.197 |
| 2.50 | 0.231 | 0.230 | 0.241 | 0.235 | 0.242 | 0.232 |
| 3.50 | 0.212 | 0.208 | 0.211 | 0.198 | 0.190 | 0.187 |
| 4.50 | 0.149 | 0.156 | 0.144 | 0.141 | 0.131 | 0.120 |
| 5.50 | 0.103 | 0.101 | 0.085 | 0.087 | 0.076 | 0.064 |
| 6.50 | 0.052 | 0.046 | 0.041 | 0.040 | 0.037 | 0.033 |
| 7.50 | 0.024 | 0.024 | 0.022 | 0.021 | 0.019 | 0.019 |
| 8.50 | 0.017 | 0.016 | 0.014 | 0.014 | 0.014 | 0.013 |
| 9.50 | 0.010 | 0.011 | 0.011 | 0.011 | 0.011 | 0.011 |
| 10.50 | 0.009 | 0.009 | 0.009 | 0.009 | 0.009 | 0.009 |
| 11.50 | 0.009 | 0.008 | 0.008 | 0.008 | 0.007 | 0.007 |
| 12.50 | 0.007 | 0.006 | 0.006 | 0.006 | 0.006 | 0.006 |
| 13.50 | 0.003 | 0.003 | 0.003 | 0.004 | 0.004 | 0.004 |
| 14.50 | 0.002 | 0.002 | 0.002 | 0.003 | 0.003 | 0.003 |
| 15.50 | 0.001 | 0.002 | 0.002 | 0.002 | 0.002 | 0.002 |
| 16.50 | 0.001 | 0.001 | 0.002 | 0.002 | 0.002 | 0.002 |
| 17.50 | 0.001 | 0.001 | 0.001 | 0.001 | 0.001 | 0.001 |
| 18.50 | 0.000 | 0.001 | 0.001 | 0.001 | 0.001 | 0.001 |
| 19.50 | 0.000 | 0.000 | 0.000 | 0.000 | 0.001 | 0.001 |
| 20.50 | 0.000 | 0.000 | 0.000 | 0.000 | 0.000 | 0.001 |

The spectrum of Pb in 1/THz, smoothed by a Gaussian of σ = 0.60 THz, up to 54.5 THz and without the empty rows:

| THz | Harmonic | 300 K | 525 K | 750 K | 1000 K | 1225 K |
| --- | --- | --- | --- | --- | --- | --- |
| 0.50 | 0.038 | 0.038 | 0.044 | 0.048 | 0.048 | 0.069 |
| 1.50 | 0.145 | 0.146 | 0.166 | 0.164 | 0.179 | 0.196 |
| 2.50 | 0.218 | 0.209 | 0.225 | 0.219 | 0.219 | 0.217 |
| 3.50 | 0.171 | 0.180 | 0.179 | 0.180 | 0.186 | 0.177 |
| 4.50 | 0.176 | 0.188 | 0.163 | 0.166 | 0.161 | 0.148 |
| 5.50 | 0.112 | 0.104 | 0.090 | 0.094 | 0.083 | 0.079 |
| 6.50 | 0.040 | 0.041 | 0.041 | 0.041 | 0.038 | 0.034 |
| 7.50 | 0.025 | 0.022 | 0.022 | 0.022 | 0.019 | 0.017 |
| 8.50 | 0.013 | 0.013 | 0.012 | 0.012 | 0.012 | 0.010 |
| 9.50 | 0.007 | 0.008 | 0.008 | 0.007 | 0.007 | 0.007 |
| 10.50 | 0.006 | 0.006 | 0.006 | 0.006 | 0.006 | 0.006 |
| 11.50 | 0.005 | 0.006 | 0.005 | 0.005 | 0.005 | 0.005 |
| 12.50 | 0.006 | 0.005 | 0.005 | 0.005 | 0.006 | 0.005 |
| 13.50 | 0.004 | 0.005 | 0.006 | 0.005 | 0.006 | 0.005 |
| 14.50 | 0.006 | 0.006 | 0.007 | 0.006 | 0.006 | 0.005 |
| 15.50 | 0.008 | 0.007 | 0.007 | 0.006 | 0.006 | 0.004 |
| 16.50 | 0.006 | 0.006 | 0.005 | 0.004 | 0.004 | 0.003 |
| 17.50 | 0.003 | 0.003 | 0.002 | 0.002 | 0.002 | 0.002 |
| 18.50 | 0.001 | 0.002 | 0.002 | 0.001 | 0.002 | 0.001 |
| 19.50 | 0.001 | 0.001 | 0.001 | 0.001 | 0.001 | 0.001 |
| 20.50 | 0.000 | 0.000 | 0.000 | 0.000 | 0.001 | 0.001 |

The spectrum of Bi in 1/THz, smoothed by a Gaussian of σ = 0.60 THz, up to 54.5 THz and without the empty rows:

| THz | Harmonic | 300 K | 525 K | 750 K | 1000 K | 1225 K |
| --- | --- | --- | --- | --- | --- | --- |
| 0.50 | 0.076 | 0.076 | 0.081 | 0.086 | 0.087 | 0.107 |
| 1.50 | 0.209 | 0.210 | 0.220 | 0.224 | 0.228 | 0.244 |
| 2.50 | 0.222 | 0.227 | 0.227 | 0.223 | 0.232 | 0.221 |
| 3.50 | 0.165 | 0.166 | 0.172 | 0.166 | 0.169 | 0.155 |
| 4.50 | 0.131 | 0.133 | 0.128 | 0.126 | 0.119 | 0.111 |
| 5.50 | 0.087 | 0.083 | 0.071 | 0.073 | 0.064 | 0.059 |
| 6.50 | 0.038 | 0.035 | 0.031 | 0.031 | 0.030 | 0.028 |
| 7.50 | 0.013 | 0.015 | 0.014 | 0.015 | 0.014 | 0.014 |
| 8.50 | 0.008 | 0.009 | 0.008 | 0.008 | 0.009 | 0.009 |
| 9.50 | 0.004 | 0.005 | 0.005 | 0.005 | 0.006 | 0.006 |
| 10.50 | 0.003 | 0.004 | 0.004 | 0.004 | 0.005 | 0.005 |
| 11.50 | 0.003 | 0.004 | 0.004 | 0.004 | 0.004 | 0.004 |
| 12.50 | 0.003 | 0.004 | 0.004 | 0.004 | 0.004 | 0.004 |
| 13.50 | 0.004 | 0.004 | 0.004 | 0.004 | 0.004 | 0.004 |
| 14.50 | 0.005 | 0.005 | 0.005 | 0.005 | 0.004 | 0.004 |
| 15.50 | 0.005 | 0.005 | 0.004 | 0.004 | 0.004 | 0.004 |
| 16.50 | 0.004 | 0.004 | 0.004 | 0.004 | 0.004 | 0.004 |
| 17.50 | 0.003 | 0.003 | 0.003 | 0.003 | 0.003 | 0.003 |
| 18.50 | 0.002 | 0.002 | 0.002 | 0.002 | 0.002 | 0.002 |
| 19.50 | 0.002 | 0.001 | 0.001 | 0.001 | 0.001 | 0.001 |
| 20.50 | 0.001 | 0.001 | 0.001 | 0.001 | 0.001 | 0.001 |

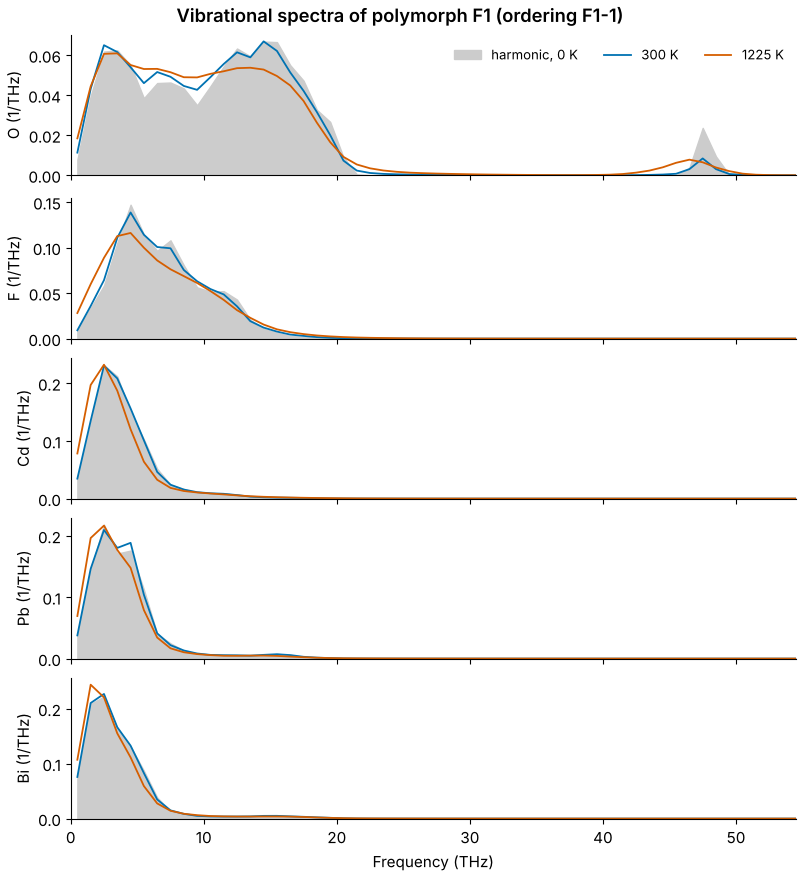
Each element's vibrational spectrum in polymorph F1 (ordering F1-1), from its velocities at 300 and 1225 K, over the harmonic spectrum of the same box at 0 K (grey). Each curve has an area of 1.

Each element's mean frequency is the first moment of its spectrum before smoothing, from 0.2 THz to a quarter above the highest harmonic mode. Broad tails count in it, so it can rise while the peaks fall. The table has it in THz, with the error from the scatter between parts of the run, and its change from the harmonic one.

| Element | Harmonic | 300 K | 525 K | 750 K | 1000 K | 1225 K |
| --- | --- | --- | --- | --- | --- | --- |
| O | 11.75 | 10.76 ± 0.14 (−8.5%) | 11.27 ± 0.03 (−4.1%) | 11.17 ± 0.06 (−5.0%) | 11.29 ± 0.07 (−3.9%) | 11.21 ± 0.04 (−4.6%) |
| F | 6.84 | 6.83 ± 0.09 (−0.2%) | 6.81 ± 0.07 (−0.4%) | 6.77 ± 0.03 (−1.0%) | 6.71 ± 0.04 (−1.8%) | 6.67 ± 0.10 (−2.4%) |
| Cd | 3.95 | 3.95 ± 0.03 (+0.2%) | 3.80 ± 0.03 (−3.6%) | 3.77 ± 0.03 (−4.5%) | 3.69 ± 0.03 (−6.6%) | 3.55 ± 0.03 (−10.0%) |
| Pb | 4.06 | 4.11 ± 0.08 (+1.0%) | 3.97 ± 0.03 (−2.3%) | 3.93 ± 0.03 (−3.3%) | 3.89 ± 0.05 (−4.4%) | 3.67 ± 0.02 (−9.8%) |
| Bi | 3.54 | 3.56 ± 0.02 (+0.7%) | 3.47 ± 0.06 (−1.8%) | 3.45 ± 0.02 (−2.5%) | 3.42 ± 0.04 (−3.3%) | 3.30 ± 0.01 (−6.7%) |

### Ordering F1-6

#### The box

Relaxed again in the learned potential, the cell has 36 atoms, with a = 5.567, b = 8.044 and c = 12.530 Å, α = 96.5°, β = 102.1° and γ = 91.2°. Its volume is 15.125 Å³ per atom, 0.4% more than in r²SCAN+rVV10. This is the smallest cell with its shortest edges, and all directions below refer to it.

| Atom | Element | x | y | z |
| --- | --- | --- | --- | --- |
| 1 | O | 0.7526 | 0.9900 | 0.7225 |
| 2 | O | 0.8825 | 0.4053 | 0.7801 |
| 3 | O | 0.8702 | 0.2031 | 0.9441 |
| 4 | O | 0.2412 | 0.1523 | 0.6463 |
| 5 | O | 0.2177 | 0.9798 | 0.3838 |
| 6 | O | 0.2960 | 0.9285 | 0.8151 |
| 7 | O | 0.3618 | 0.4814 | 0.8029 |
| 8 | O | 0.2097 | 0.3712 | 0.2473 |
| 9 | O | 0.8478 | 0.9246 | 0.4969 |
| 10 | O | 0.5300 | 0.6054 | 0.4059 |
| 11 | O | 0.0213 | 0.0342 | 0.1138 |
| 12 | O | 0.3304 | 0.4090 | 0.1836 |
| 13 | O | 0.9105 | 0.6899 | 0.6724 |
| 14 | O | 0.4968 | 0.9785 | 0.0647 |
| 15 | O | 0.9145 | 0.7923 | 0.9224 |
| 16 | O | 0.2907 | 0.7902 | 0.5752 |
| 17 | O | 0.3654 | 0.2386 | 0.9472 |
| 18 | O | 0.5365 | 0.5085 | 0.4730 |
| 19 | F | 0.7034 | 0.8144 | 0.2647 |
| 20 | F | 0.1297 | 0.7154 | 0.2029 |
| 21 | F | 0.7279 | 0.2498 | 0.5553 |
| 22 | F | 0.0310 | 0.4235 | 0.4335 |
| 23 | F | 0.5967 | 0.5492 | 0.0303 |
| 24 | F | 0.6410 | 0.1658 | 0.2848 |
| 25 | Cd | 0.5014 | 0.0180 | 0.5415 |
| 26 | Cd | 0.5724 | 0.2302 | 0.7966 |
| 27 | Cd | 0.9465 | 0.1649 | 0.4220 |
| 28 | Cd | 0.7927 | 0.7850 | 0.0888 |
| 29 | Cd | 0.3557 | 0.9604 | 0.2290 |
| 30 | Pb | 0.1464 | 0.0162 | 0.9569 |
| 31 | Bi | 0.6441 | 0.7425 | 0.7738 |
| 32 | Bi | 0.1715 | 0.4628 | 0.9312 |
| 33 | Bi | 0.0332 | 0.7529 | 0.3973 |
| 34 | Bi | 0.0694 | 0.4373 | 0.6550 |
| 35 | Bi | 0.0663 | 0.9277 | 0.6613 |
| 36 | Bi | 0.7205 | 0.2091 | 0.0875 |

It was repeated 3×2×1 times, which gives 216 atoms and a box 12.2 Å wide at its narrowest. The time step was 2 fs, set by the lightest atom.

#### Heating until it flows

Three independent runs began at 100 K and were heated at 20 K/ps at zero pressure, with the cell free to change size and shape. The first run's table has every element. Each row is a mean over 2 ps. An element's order is the projection of its 20 strongest Bragg amplitudes on those of the crystal at rest, Re Σ F(hkl) F₀(hkl)* / Σ |F₀(hkl)|². Vibration lowers it gently, and melting takes it to 0. Its move is the mean squared shift, in Å², of its atoms' mean positions since two rows before. The order counts as lost from where its mean over the atoms stays under 0.25, which sliding layers or turning groups can bring about too. The box flows from where every element's move stays over 1.5 Å².

| T (K) | Enthalpy (meV/atom) | V (Å³/atom) | O order | F order | Cd order | Pb order | Bi order | Mean order | O move | F move | Cd move | Pb move | Bi move |
| --- | --- | --- | --- | --- | --- | --- | --- | --- | --- | --- | --- | --- | --- |
| 120 | 0.0 | 15.174 | 0.98 | 0.98 | 0.99 | 1.00 | 0.99 | 0.98 | 0.00 | 0.00 | 0.00 | 0.00 | 0.00 |
| 160 | 8.5 | 15.225 | 0.97 | 0.97 | 0.99 | 1.00 | 0.99 | 0.98 | 0.00 | 0.00 | 0.00 | 0.00 | 0.00 |
| 200 | 18.9 | 15.275 | 0.96 | 0.96 | 0.99 | 1.00 | 0.99 | 0.97 | 0.01 | 0.00 | 0.00 | 0.00 | 0.00 |
| 240 | 27.5 | 15.328 | 0.95 | 0.95 | 0.99 | 1.00 | 0.99 | 0.96 | 0.01 | 0.00 | 0.00 | 0.00 | 0.00 |
| 280 | 42.2 | 15.375 | 0.93 | 0.94 | 0.98 | 1.00 | 0.98 | 0.95 | 0.04 | 0.00 | 0.00 | 0.00 | 0.00 |
| 320 | 51.4 | 15.375 | 0.93 | 0.93 | 0.98 | 0.99 | 0.97 | 0.94 | 0.05 | 0.00 | 0.00 | 0.00 | 0.00 |
| 360 | 63.9 | 15.437 | 0.90 | 0.91 | 0.98 | 1.00 | 0.97 | 0.93 | 0.04 | 0.01 | 0.00 | 0.00 | 0.00 |
| 400 | 76.0 | 15.561 | 0.89 | 0.89 | 0.97 | 0.99 | 0.96 | 0.92 | 0.04 | 0.01 | 0.00 | 0.00 | 0.00 |
| 440 | 82.5 | 15.528 | 0.90 | 0.91 | 0.96 | 0.99 | 0.97 | 0.93 | 0.08 | 0.01 | 0.00 | 0.00 | 0.00 |
| 480 | 96.3 | 15.454 | 0.89 | 0.89 | 0.96 | 0.99 | 0.96 | 0.92 | 0.08 | 0.01 | 0.00 | 0.00 | 0.01 |
| 520 | 107.3 | 15.587 | 0.88 | 0.88 | 0.96 | 0.99 | 0.96 | 0.91 | 0.05 | 0.02 | 0.01 | 0.00 | 0.01 |
| 560 | 115.8 | 15.566 | 0.88 | 0.87 | 0.96 | 0.99 | 0.96 | 0.91 | 0.10 | 0.01 | 0.00 | 0.00 | 0.00 |
| 600 | 127.3 | 15.658 | 0.87 | 0.87 | 0.96 | 0.99 | 0.96 | 0.90 | 0.09 | 0.01 | 0.00 | 0.00 | 0.00 |
| 640 | 129.5 | 15.616 | 0.87 | 0.86 | 0.96 | 0.99 | 0.96 | 0.90 | 0.07 | 0.01 | 0.00 | 0.00 | 0.00 |
| 680 | 148.6 | 15.661 | 0.86 | 0.84 | 0.95 | 0.99 | 0.95 | 0.89 | 0.06 | 0.02 | 0.00 | 0.00 | 0.00 |
| 720 | 163.8 | 15.768 | 0.84 | 0.83 | 0.94 | 0.99 | 0.94 | 0.87 | 0.06 | 0.03 | 0.01 | 0.00 | 0.01 |
| 760 | 171.5 | 15.701 | 0.83 | 0.82 | 0.94 | 0.98 | 0.93 | 0.87 | 0.04 | 0.02 | 0.00 | 0.00 | 0.01 |
| 800 | 178.5 | 15.680 | 0.82 | 0.78 | 0.93 | 0.99 | 0.93 | 0.85 | 0.08 | 0.03 | 0.01 | 0.01 | 0.01 |
| 840 | 193.3 | 15.970 | 0.81 | 0.75 | 0.89 | 0.98 | 0.92 | 0.83 | 0.13 | 0.13 | 0.07 | 0.00 | 0.02 |
| 880 | 205.7 | 16.004 | 0.77 | 0.75 | 0.88 | 0.98 | 0.91 | 0.81 | 0.71 | 0.10 | 0.06 | 0.01 | 0.02 |
| 920 | 216.6 | 15.907 | 0.79 | 0.76 | 0.90 | 0.98 | 0.92 | 0.83 | 0.09 | 0.08 | 0.06 | 0.00 | 0.02 |
| 960 | 236.8 | 15.986 | 0.79 | 0.73 | 0.90 | 0.98 | 0.93 | 0.82 | 0.71 | 0.18 | 0.08 | 0.01 | 0.03 |
| 1000 | 243.8 | 16.006 | 0.78 | 0.73 | 0.90 | 0.98 | 0.89 | 0.81 | 0.14 | 0.06 | 0.04 | 0.00 | 0.01 |
| 1040 | 275.4 | 16.281 | 0.76 | 0.68 | 0.88 | 0.98 | 0.89 | 0.79 | 0.09 | 0.09 | 0.03 | 0.00 | 0.02 |
| 1080 | 268.7 | 16.017 | 0.79 | 0.72 | 0.90 | 0.98 | 0.93 | 0.82 | 0.05 | 0.09 | 0.01 | 0.01 | 0.01 |
| 1120 | 285.6 | 15.979 | 0.76 | 0.64 | 0.90 | 0.98 | 0.90 | 0.79 | 0.10 | 0.35 | 0.05 | 0.01 | 0.04 |
| 1160 | 306.1 | 16.238 | 0.72 | 0.55 | 0.88 | 0.98 | 0.90 | 0.75 | 0.12 | 0.33 | 0.04 | 0.02 | 0.03 |
| 1200 | 295.6 | 16.100 | 0.73 | 0.66 | 0.88 | 0.97 | 0.88 | 0.77 | 0.11 | 0.31 | 0.03 | 0.01 | 0.03 |
| 1240 | 329.0 | 16.177 | 0.72 | 0.54 | 0.85 | 0.97 | 0.88 | 0.74 | 0.16 | 1.16 | 0.07 | 0.02 | 0.04 |
| 1280 | 332.2 | 16.190 | 0.73 | 0.60 | 0.86 | 0.97 | 0.88 | 0.76 | 0.11 | 1.07 | 0.05 | 0.01 | 0.03 |
| 1320 | 335.7 | 16.291 | 0.75 | 0.66 | 0.88 | 0.98 | 0.91 | 0.78 | 0.10 | 0.79 | 0.03 | 0.01 | 0.03 |
| 1360 | 373.3 | 16.667 | 0.73 | 0.60 | 0.85 | 0.97 | 0.86 | 0.75 | 0.11 | 1.49 | 0.05 | 0.01 | 0.04 |
| 1400 | 371.8 | 16.440 | 0.69 | 0.51 | 0.83 | 0.96 | 0.86 | 0.72 | 0.10 | 1.22 | 0.06 | 0.01 | 0.02 |
| 1440 | 388.5 | 16.443 | 0.65 | 0.42 | 0.74 | 0.96 | 0.83 | 0.66 | 0.31 | 2.45 | 0.24 | 0.04 | 0.10 |
| 1480 | 421.4 | 16.744 | 0.53 | 0.35 | 0.69 | 0.94 | 0.78 | 0.58 | 0.44 | 3.19 | 0.29 | 0.03 | 0.16 |
| 1520 | 409.4 | 16.614 | 0.55 | 0.34 | 0.72 | 0.94 | 0.78 | 0.59 | 0.51 | 4.66 | 0.19 | 0.06 | 0.12 |
| 1560 | 460.3 | 17.050 | 0.51 | 0.31 | 0.70 | 0.92 | 0.75 | 0.56 | 0.82 | 5.45 | 0.55 | 0.09 | 0.24 |
| 1600 | 474.8 | 17.290 | 0.34 | 0.23 | 0.55 | 0.85 | 0.64 | 0.42 | 1.81 | 7.69 | 1.41 | 0.62 | 0.60 |
| 1640 | 505.8 | 17.405 | 0.22 | 0.11 | 0.35 | 0.77 | 0.50 | 0.28 | 3.55 | 9.00 | 1.92 | 0.55 | 0.76 |
| 1680 | 526.5 | 17.812 | 0.17 | 0.05 | 0.23 | 0.71 | 0.42 | 0.22 | 4.34 | 14.25 | 3.37 | 1.91 | 1.59 |
| 1720 | 537.2 | 18.006 | 0.13 | 0.09 | 0.19 | 0.64 | 0.23 | 0.16 | 6.54 | 14.87 | 3.43 | 2.67 | 2.23 |
| 1760 | 583.2 | 18.914 | 0.06 | 0.02 | 0.10 | 0.47 | 0.15 | 0.08 | 8.76 | 17.62 | 4.43 | 2.79 | 2.37 |
| 1800 | 590.7 | 19.867 | 0.02 | 0.01 | 0.02 | 0.48 | 0.07 | 0.04 | 11.99 | 17.16 | 6.77 | 2.52 | 4.39 |
| 1840 | 612.5 | 21.146 | 0.02 | 0.05 | 0.05 | 0.29 | 0.05 | 0.04 | 19.80 | 17.16 | 7.33 | 7.56 | 4.01 |
| 1880 | 626.2 | 21.601 | -0.04 | -0.02 | 0.04 | 0.21 | 0.07 | 0.00 | 21.73 | 21.77 | 7.29 | 9.00 | 4.09 |
| 1920 | 629.1 | 22.062 | 0.02 | 0.02 | -0.02 | 0.01 | 0.05 | 0.02 | 19.30 | 27.44 | 7.24 | 6.49 | 9.09 |
| 1960 | 644.2 | 22.785 | -0.01 | 0.05 | -0.03 | -0.09 | -0.01 | 0.00 | 21.37 | 27.56 | 9.22 | 5.67 | 9.19 |
| 2000 | 667.1 | 23.446 | 0.00 | 0.03 | 0.02 | -0.02 | 0.04 | 0.01 | 25.39 | 31.34 | 12.94 | 5.38 | 6.18 |
| 2040 | 655.7 | 25.040 | 0.04 | 0.03 | -0.04 | 0.05 | 0.05 | 0.03 | 29.51 | 27.39 | 10.97 | 6.25 | 7.30 |

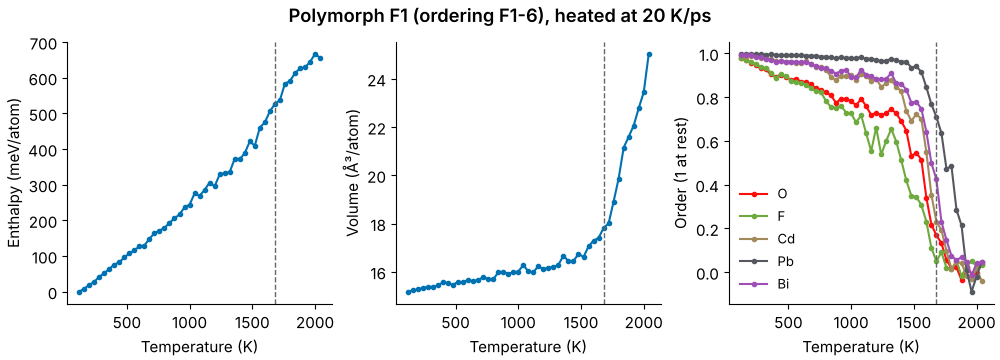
The enthalpy (from the first point), volume and each element's order as polymorph F1 (ordering F1-6) is heated at 20 K/ps in the learned potential. The dashed line, at 1680 K, is where the order's mean over the atoms falls under 0.25 for good.

Heated at 20 K/ps, the crystal lost its order at about 1680 K and flowed from there. A perfect crystal with no surface superheats at this rate, so it would melt below where it flowed.

Another run, with the order's mean over the atoms, and the least move among the elements:

| T (K) | Enthalpy (meV/atom) | V (Å³/atom) | Mean order | Move |
| --- | --- | --- | --- | --- |
| 120 | 0.0 | 15.222 | 0.98 | 0.00 |
| 160 | 10.3 | 15.172 | 0.98 | 0.00 |
| 200 | 21.7 | 15.244 | 0.97 | 0.00 |
| 240 | 33.5 | 15.261 | 0.96 | 0.00 |
| 280 | 47.1 | 15.379 | 0.94 | 0.00 |
| 320 | 55.0 | 15.357 | 0.94 | 0.00 |
| 360 | 61.2 | 15.425 | 0.94 | 0.00 |
| 400 | 72.9 | 15.385 | 0.94 | 0.00 |
| 440 | 85.7 | 15.407 | 0.93 | 0.00 |
| 480 | 97.4 | 15.444 | 0.92 | 0.00 |
| 520 | 109.0 | 15.567 | 0.91 | 0.00 |
| 560 | 117.0 | 15.497 | 0.91 | 0.00 |
| 600 | 127.5 | 15.507 | 0.90 | 0.00 |
| 640 | 132.0 | 15.474 | 0.91 | 0.00 |
| 680 | 149.8 | 15.601 | 0.90 | 0.00 |
| 720 | 165.3 | 15.556 | 0.88 | 0.00 |
| 760 | 172.6 | 15.622 | 0.87 | 0.00 |
| 800 | 177.9 | 15.715 | 0.87 | 0.00 |
| 840 | 197.5 | 15.852 | 0.86 | 0.00 |
| 880 | 205.2 | 15.679 | 0.85 | 0.00 |
| 920 | 213.8 | 15.892 | 0.84 | 0.01 |
| 960 | 222.1 | 15.880 | 0.83 | 0.00 |
| 1000 | 244.9 | 15.881 | 0.82 | 0.01 |
| 1040 | 262.1 | 15.999 | 0.80 | 0.02 |
| 1080 | 259.4 | 15.862 | 0.81 | 0.00 |
| 1120 | 272.8 | 16.215 | 0.79 | 0.01 |
| 1160 | 291.6 | 16.130 | 0.77 | 0.01 |
| 1200 | 314.4 | 16.212 | 0.79 | 0.01 |
| 1240 | 315.2 | 16.180 | 0.77 | 0.03 |
| 1280 | 324.6 | 16.591 | 0.76 | 0.01 |
| 1320 | 339.7 | 16.380 | 0.74 | 0.01 |
| 1360 | 352.2 | 16.170 | 0.74 | 0.03 |
| 1400 | 361.5 | 16.065 | 0.73 | 0.02 |
| 1440 | 373.9 | 16.342 | 0.72 | 0.02 |
| 1480 | 380.8 | 16.605 | 0.72 | 0.04 |
| 1520 | 401.5 | 16.771 | 0.68 | 0.02 |
| 1560 | 434.3 | 16.849 | 0.63 | 0.04 |
| 1600 | 462.0 | 16.985 | 0.56 | 0.10 |
| 1640 | 462.6 | 17.749 | 0.40 | 0.38 |
| 1680 | 519.8 | 18.540 | 0.27 | 0.91 |
| 1720 | 547.5 | 19.314 | 0.12 | 0.75 |
| 1760 | 565.6 | 19.647 | 0.10 | 1.49 |
| 1800 | 587.9 | 19.544 | 0.05 | 2.00 |
| 1840 | 603.7 | 20.119 | 0.01 | 4.19 |
| 1880 | 617.5 | 21.006 | 0.01 | 3.59 |
| 1920 | 625.4 | 21.975 | 0.03 | 7.07 |
| 1960 | 613.7 | 22.246 | 0.01 | 4.68 |
| 2000 | 631.3 | 23.475 | 0.01 | 6.50 |

Another run, with the order's mean over the atoms, and the least move among the elements:

| T (K) | Enthalpy (meV/atom) | V (Å³/atom) | Mean order | Move |
| --- | --- | --- | --- | --- |
| 120 | 0.0 | 15.232 | 0.98 | 0.00 |
| 160 | 12.1 | 15.239 | 0.97 | 0.00 |
| 200 | 18.1 | 15.255 | 0.97 | 0.00 |
| 240 | 32.6 | 15.311 | 0.95 | 0.00 |
| 280 | 42.3 | 15.349 | 0.95 | 0.00 |
| 320 | 54.1 | 15.315 | 0.95 | 0.00 |
| 360 | 62.5 | 15.420 | 0.93 | 0.00 |
| 400 | 77.4 | 15.450 | 0.92 | 0.00 |
| 440 | 88.1 | 15.414 | 0.92 | 0.00 |
| 480 | 101.9 | 15.465 | 0.91 | 0.00 |
| 520 | 106.0 | 15.498 | 0.91 | 0.00 |
| 560 | 115.7 | 15.518 | 0.91 | 0.00 |
| 600 | 127.9 | 15.634 | 0.90 | 0.00 |
| 640 | 136.6 | 15.568 | 0.89 | 0.00 |
| 680 | 143.3 | 15.689 | 0.88 | 0.00 |
| 720 | 159.1 | 15.708 | 0.88 | 0.00 |
| 760 | 173.9 | 15.667 | 0.89 | 0.00 |
| 800 | 174.2 | 15.595 | 0.88 | 0.00 |
| 840 | 195.6 | 15.701 | 0.87 | 0.00 |
| 880 | 201.0 | 15.889 | 0.87 | 0.00 |
| 920 | 218.9 | 15.861 | 0.85 | 0.00 |
| 960 | 230.8 | 15.724 | 0.84 | 0.00 |
| 1000 | 244.2 | 15.986 | 0.81 | 0.00 |
| 1040 | 258.4 | 15.948 | 0.81 | 0.00 |
| 1080 | 261.2 | 16.021 | 0.81 | 0.00 |
| 1120 | 273.8 | 15.967 | 0.79 | 0.01 |
| 1160 | 290.8 | 16.053 | 0.76 | 0.01 |
| 1200 | 304.4 | 16.132 | 0.78 | 0.01 |
| 1240 | 328.8 | 16.245 | 0.75 | 0.02 |
| 1280 | 340.1 | 16.225 | 0.74 | 0.02 |
| 1320 | 340.7 | 16.239 | 0.73 | 0.02 |
| 1360 | 353.5 | 16.339 | 0.74 | 0.03 |
| 1400 | 369.2 | 16.501 | 0.73 | 0.03 |
| 1440 | 387.4 | 16.498 | 0.69 | 0.01 |
| 1480 | 397.2 | 16.542 | 0.67 | 0.03 |
| 1520 | 426.6 | 16.739 | 0.60 | 0.05 |
| 1560 | 450.6 | 16.732 | 0.55 | 0.07 |
| 1600 | 473.1 | 17.261 | 0.46 | 0.18 |
| 1640 | 477.1 | 17.472 | 0.47 | 0.29 |
| 1680 | 514.0 | 17.867 | 0.34 | 0.44 |
| 1720 | 530.1 | 18.268 | 0.25 | 0.26 |
| 1760 | 592.3 | 19.647 | 0.09 | 1.11 |
| 1800 | 607.7 | 20.615 | 0.01 | 2.19 |
| 1840 | 592.1 | 20.755 | 0.04 | 3.51 |
| 1880 | 603.0 | 20.994 | 0.04 | 3.05 |
| 1920 | 630.4 | 20.939 | 0.02 | 3.30 |
| 1960 | 649.0 | 22.067 | 0.01 | 4.92 |
| 2000 | 668.5 | 21.515 | -0.01 | 9.48 |
| 2040 | 646.9 | 21.897 | 0.01 | 8.19 |
| 2080 | 669.6 | 22.541 | 0.01 | 9.86 |
| 2120 | 685.3 | 23.500 | 0.01 | 5.44 |

Read in the same way, the runs give:

| Run | Order lost (K) | Flows (K) |
| --- | --- | --- |
| 1 | 1680 | 1680 |
| 2 | 1720 | 1800 |
| 3 | 1720 | 1800 |

Over 3 independent heating runs the order was lost at 1707 ± 20 K. That error is the runs' scatter, and leaves out the potential's own. It is the standard error of the mean, or half the step between rows if that is larger.

#### The crystal beside its own melt

A second copy of the box was melted, and cooled to 1320 K. That melt and the crystal were each followed there for 8 ps at zero pressure. The enthalpy is from the crystal at rest. Errors are from five blocks, and are doubled, since blocks so short are correlated.

|  | Enthalpy (meV/atom) | V (Å³/atom) |
| --- | --- | --- |
| Crystal | 371.3 ± 10.5 | 16.359 ± 0.089 |
| Melt | 447.3 ± 19.4 | 21.723 ± 0.319 |

So the heat of melting at that temperature is 447.3 − 371.3 = 76 ± 22 meV per atom, and the volume changes by 21.723/16.359 − 1 = 33%. A melt that is thick at that temperature may not have had time to settle, which those errors leave out.

A surface takes away the barrier to melting, so such a melt was stacked on a slab of the crystal 33.4 Å thick, cut across the a axis where that leaves the least dipole. That gave 648 atoms, 58.3 Å long, with two interfaces of 211 Å². Copies settled for 4 ps at each temperature and then ran for 40 ps at zero pressure. Melting takes up heat and freezing gives it out, so the enthalpy shows which side grows. The table has it in meV per atom, from the mean of each run's first three values.

| Time (ps) | 1050 K | 1180 K | 1320 K | 1450 K | 1580 K | 1710 K |
| --- | --- | --- | --- | --- | --- | --- |
| 1 | 0.1 | -3.8 | -5.3 | 2.5 | -10.7 | 0.3 |
| 3 | 4.4 | 1.5 | -1.3 | -5.2 | 5.5 | -7.2 |
| 5 | -4.6 | 2.2 | 6.7 | 2.8 | 5.2 | 6.9 |
| 7 | -5.3 | 5.5 | 12.3 | 16.5 | 23.1 | 22.3 |
| 9 | -3.7 | 3.2 | 10.4 | 14.4 | 16.4 | -5.8 |
| 11 | -8.2 | 2.8 | 12.2 | 4.3 | 17.0 | -11.5 |
| 13 | -14.0 | 8.8 | 11.9 | 14.4 | 19.3 | -6.8 |
| 15 | -9.9 | 4.2 | 19.7 | 17.7 | 17.6 | -0.2 |
| 17 | -9.1 | 6.1 | 14.3 | 11.9 | 25.8 | 1.2 |
| 19 | -11.6 | 7.0 | 10.3 | 24.2 | 18.4 | 1.8 |
| 21 | -9.5 | 0.9 | 12.1 | 18.0 | 13.4 | 3.5 |
| 23 | -5.1 | -3.6 | 18.6 | 11.6 | 21.6 | 3.1 |
| 25 | -7.9 | 2.1 | 10.7 | 25.8 | 9.4 | 2.5 |
| 27 | -7.6 | 8.9 | 16.3 | 28.4 | 10.1 | 25.0 |
| 29 | 1.4 | 7.9 | 19.5 | 25.7 | 1.0 | 1.1 |
| 31 | -5.9 | 8.7 | 13.9 | 21.2 | 0.3 | 4.4 |
| 33 | -1.1 | 6.9 | 21.9 | 33.6 | 15.5 | 10.2 |
| 35 | -3.2 | 2.7 | 16.6 | 20.9 | 11.1 | 3.6 |
| 37 | -0.9 | 5.2 | 19.5 | 24.3 | -1.3 | 3.8 |
| 39 | -3.2 | 5.7 | 17.2 | 29.1 | 3.8 | -2.7 |

The mean of the last three values, over the heat of melting of 76 meV per atom, is the run's rise, which is about the share of the box that melted between those times. It misses what melted sooner, so it can be small in a hot run whose slab has gone. Its error is from the scatter between successive values, taken 1.6 times since they are correlated. The table also gives the share of each element's atoms in the slab that ended within 1.5 Å of where they began, and the share of the melt's atoms within 0.7 Å of the crystal's lattice, carried on beyond its faces, at the start and at the end. A run melts if its rise is over 6% and over twice its error. If instead no element kept 30% of its places, its slab counts as gone, by melting while it settled, provided that a colder run melted. Otherwise it has only left its places, as sliding would do too. It grows if half the melt ends on the lattice, or if the enthalpy fell by 6% and the share on the lattice rose by 10 points, since a cold melt also gives out heat by relaxing.

| T (K) | Rise (%) | O kept (%) | F kept (%) | Cd kept (%) | Pb kept (%) | Bi kept (%) | Melt on the lattice (%) | Verdict |
| --- | --- | --- | --- | --- | --- | --- | --- | --- |
| 1050 | -3 ± 5 | 79 | 60 | 85 | 92 | 92 | 2 to 2 | steady |
| 1180 | 6 ± 5 | 54 | 21 | 75 | 83 | 78 | 5 to 3 | steady |
| 1320 | 23 ± 6 | 11 | 4 | 22 | 33 | 25 | 5 to 2 | melts |
| 1450 | 33 ± 10 | 2 | 1 | 10 | 0 | 6 | 2 to 2 | melts |
| 1580 | 6 ± 11 | 1 | 3 | 0 | 0 | 1 | 4 to 4 | slab gone |
| 1710 | 2 ± 14 | 1 | 0 | 3 | 8 | 4 | 4 to 1 | slab gone |

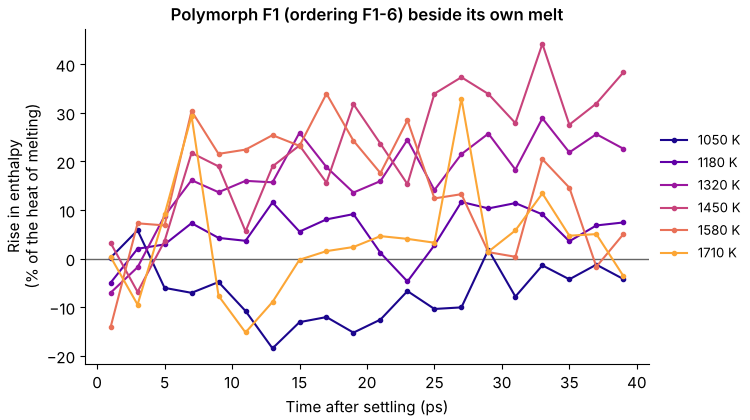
The enthalpy of a box of polymorph F1 (ordering F1-6) and its melt against time, at 6 temperatures, from each run's start and as a share of the heat of melting. A rising line is melting, and a falling one is growth or a relaxing melt. A level line is a slab that neither melts nor grows, or one that has already gone. At 1580 and 1710 K the slab had gone, but any rise from the run's start to its end is too small or too uncertain to show by itself that it melted.

Beside its own melt it melted from 1320 K, and at 1180 K did not clearly melt in 40 ps. It was never seen to grow, so the melting point may be well below 1320 K, and below runs in which the slab stood. A complex crystal grows far more slowly than it melts, and a slab this thin can melt a little below the bulk. This is melting to a liquid of the same composition, and a real sample may first split into other compounds, which takes longer than any of these runs.

#### Runs at fixed temperatures

Independent runs began from the crystal at rest. Each settled for 10 ps and was measured for 20 ps at zero pressure, and then ran for 20 ps in its mean cell with a weak thermostat, so that the vibrations are undisturbed. The temperatures were chosen from the runs above. The enthalpy is measured from the crystal at rest, and errors are from five blocks.

| T set (K) | T found (K) | Enthalpy (meV/atom) | V (Å³/atom) | a (Å) | b (Å) | c (Å) | α (°) | β (°) | γ (°) |
| --- | --- | --- | --- | --- | --- | --- | --- | --- | --- |
| 300 | 301 | 79.7 ± 0.5 | 15.350 ± 0.010 | 5.595 ± 0.006 | 8.079 ± 0.008 | 12.584 ± 0.027 | 95.69 ± 0.15 | 102.12 ± 0.10 | 91.63 ± 0.17 |
| 525 | 516 | 137.6 ± 1.5 | 15.551 ± 0.019 | 5.607 ± 0.002 | 8.151 ± 0.011 | 12.584 ± 0.019 | 95.01 ± 0.38 | 101.85 ± 0.17 | 91.85 ± 0.09 |
| 750 | 747 | 201.4 ± 1.7 | 15.753 ± 0.024 | 5.624 ± 0.012 | 8.177 ± 0.017 | 12.662 ± 0.017 | 95.03 ± 0.34 | 101.67 ± 0.11 | 91.84 ± 0.27 |
| 1000 | 999 | 273.3 ± 2.3 | 15.910 ± 0.039 | 5.652 ± 0.007 | 8.204 ± 0.017 | 12.695 ± 0.027 | 96.30 ± 0.32 | 101.54 ± 0.39 | 90.22 ± 0.32 |
| 1225 | 1247 | 373.6 ± 3.8 | 16.841 ± 0.076 | 5.654 ± 0.027 | 8.435 ± 0.084 | 12.964 ± 0.051 | 95.07 ± 0.56 | 99.68 ± 0.36 | 90.62 ± 0.37 |

A run that is still changing shows a drift. These are successive tenths of each measured stretch, as the enthalpy in meV per atom and V in Å³ per atom.

| Tenth | 300 K | 525 K | 750 K | 1000 K | 1225 K |
| --- | --- | --- | --- | --- | --- |
| 1 | 79.7, 15.372 | 136.9, 15.598 | 201.4, 15.758 | 285.6, 16.013 | 366.0, 16.701 |
| 2 | 79.6, 15.335 | 141.2, 15.476 | 204.1, 15.772 | 277.8, 15.801 | 357.6, 16.671 |
| 3 | 78.6, 15.299 | 140.4, 15.556 | 196.0, 15.871 | 267.5, 15.727 | 364.1, 16.531 |
| 4 | 82.3, 15.334 | 144.5, 15.548 | 193.6, 15.772 | 270.5, 15.859 | 378.4, 16.737 |
| 5 | 78.7, 15.344 | 134.8, 15.445 | 201.4, 15.728 | 273.8, 15.864 | 376.1, 17.056 |
| 6 | 77.6, 15.379 | 132.5, 15.578 | 204.2, 15.818 | 267.3, 15.872 | 381.9, 16.925 |
| 7 | 82.5, 15.363 | 138.1, 15.630 | 213.2, 15.730 | 275.1, 16.053 | 383.4, 16.686 |
| 8 | 79.6, 15.392 | 137.2, 15.616 | 194.6, 15.723 | 273.7, 16.000 | 385.2, 17.106 |
| 9 | 78.4, 15.354 | 135.0, 15.492 | 204.9, 15.694 | 274.7, 16.000 | 377.8, 17.063 |
| 10 | 80.4, 15.332 | 135.2, 15.569 | 200.2, 15.666 | 266.7, 15.912 | 365.4, 16.931 |

Straight lines were put through the runs at 300, 525, 750 and 1000 K. They take the two coldest runs, and further ones for as long as the framework stands, no element diffuses and the relaxed frame stays within 3 meV per atom of the coldest's (below). A line's slope is Σ (T − T̄) y / Σ (T − T̄)², where T is the temperature found and Σ (T − T̄)² = 270625 K². With y = ln V, the volume's expansion is 13.959/270625 = 52 ± 4 × 10⁻⁶/K. The same for a, b and c gives 14 ± 2, 21 ± 5 and 14 ± 4 × 10⁻⁶/K. With y the enthalpy in meV, the heat capacity is 75045/270625 = 0.2773 meV/K per atom, or 3.22 ± 0.04 k. The errors are from the blocks' errors, or from the points' scatter about the line where that is larger. These are means over that range with classical nuclei, and a classical harmonic crystal has exactly 3 k.

#### Whether it survives

The last frame of each run was relaxed at 0 K, cell and all. A crystal that only vibrated returns to its starting energy, one that gathered defects ends above it, and an end below it is a lower structure or distortion that this box can hold. The framework counts as standing if the order's mean over the atoms is over 0.2 and some element's is over 0.3.

| T (K) | O order | F order | Cd order | Pb order | Bi order | Mean order | Relaxed energy (meV/atom) | Relaxed V (Å³/atom) | Atoms off their sites |
| --- | --- | --- | --- | --- | --- | --- | --- | --- | --- |
| 300 | 0.93 | 0.93 | 0.98 | 1.00 | 0.98 | 0.95 | 0.3 | 15.140 | 1 O |
| 525 | 0.88 | 0.87 | 0.96 | 0.99 | 0.96 | 0.91 | 0.0 | 15.128 | 0 |
| 750 | 0.84 | 0.82 | 0.93 | 0.99 | 0.95 | 0.87 | 0.8 | 15.154 | 3 O |
| 1000 | 0.80 | 0.73 | 0.90 | 0.98 | 0.92 | 0.83 | 0.9 | 15.154 | 4 O |
| 1225 | 0.51 | 0.40 | 0.72 | 0.94 | 0.70 | 0.56 | 24.0 | 15.373 | 25 O, 18 F, 2 Cd, 7 Bi |

The framework stood for 50 ps at 300, 525, 750, 1000 and 1225 K. Relaxed at 0 K, the last frame from 525 K returned to the starting structure. That from 1225 K ended 24.0 meV per atom above the starting structure, with 52 atoms more than 0.7 Å from any starting site of their element, and 750 and 1000 K gave a higher state too. That from 300 K ended level with the starting structure, with 1 atom more than 0.7 Å from any starting site of its element. O diffused through the standing framework at 1225 K, with D = 3.2 × 10⁻⁶ cm²/s at 1225 K. F diffused through the standing framework at 1225 K, with D = 1.2 × 10⁻⁵ cm²/s at 1225 K.

#### Thermal motion

The atoms' paths were followed over the last 40 ps of each run.

The mean squared displacement of O, in Å²:

| Time (ps) | 300 K | 525 K | 750 K | 1000 K | 1225 K |
| --- | --- | --- | --- | --- | --- |
| 0.05 | 0.049 | 0.085 | 0.127 | 0.170 | 0.220 |
| 0.10 | 0.094 | 0.165 | 0.243 | 0.321 | 0.444 |
| 0.15 | 0.130 | 0.229 | 0.336 | 0.439 | 0.633 |
| 0.25 | 0.170 | 0.299 | 0.435 | 0.558 | 0.865 |
| 0.45 | 0.193 | 0.326 | 0.472 | 0.617 | 1.066 |
| 0.75 | 0.183 | 0.312 | 0.451 | 0.619 | 1.232 |
| 1.35 | 0.195 | 0.336 | 0.461 | 0.620 | 1.479 |
| 2.30 | 0.210 | 0.360 | 0.473 | 0.629 | 1.775 |
| 4.00 | 0.242 | 0.363 | 0.493 | 0.628 | 2.157 |
| 6.00 | 0.267 | 0.347 | 0.483 | 0.625 | 2.574 |
| 8.00 | 0.269 | 0.352 | 0.488 | 0.635 | 3.047 |
| 10.00 | 0.268 | 0.340 | 0.489 | 0.649 | 3.518 |
| 12.00 | 0.269 | 0.349 | 0.504 | 0.648 | 3.708 |
| 14.00 | 0.272 | 0.353 | 0.461 | 0.613 | 4.140 |
| 16.00 | 0.276 | 0.367 | 0.477 | 0.597 | 4.454 |

The mean squared displacement of F, in Å²:

| Time (ps) | 300 K | 525 K | 750 K | 1000 K | 1225 K |
| --- | --- | --- | --- | --- | --- |
| 0.05 | 0.064 | 0.111 | 0.161 | 0.215 | 0.276 |
| 0.10 | 0.124 | 0.221 | 0.326 | 0.447 | 0.593 |
| 0.15 | 0.151 | 0.274 | 0.412 | 0.579 | 0.804 |
| 0.25 | 0.152 | 0.283 | 0.453 | 0.652 | 1.047 |
| 0.45 | 0.161 | 0.294 | 0.478 | 0.700 | 1.397 |
| 0.75 | 0.144 | 0.264 | 0.446 | 0.675 | 1.736 |
| 1.35 | 0.140 | 0.268 | 0.447 | 0.662 | 2.267 |
| 2.30 | 0.140 | 0.268 | 0.445 | 0.691 | 3.092 |
| 4.00 | 0.145 | 0.275 | 0.458 | 0.690 | 4.268 |
| 6.00 | 0.143 | 0.265 | 0.464 | 0.674 | 5.704 |
| 8.00 | 0.138 | 0.269 | 0.438 | 0.668 | 7.046 |
| 10.00 | 0.145 | 0.248 | 0.455 | 0.651 | 8.610 |
| 12.00 | 0.141 | 0.254 | 0.484 | 0.691 | 9.808 |
| 14.00 | 0.150 | 0.245 | 0.433 | 0.671 | 11.351 |
| 16.00 | 0.148 | 0.255 | 0.453 | 0.652 | 12.642 |

The mean squared displacement of Cd, in Å²:

| Time (ps) | 300 K | 525 K | 750 K | 1000 K | 1225 K |
| --- | --- | --- | --- | --- | --- |
| 0.05 | 0.015 | 0.025 | 0.036 | 0.049 | 0.062 |
| 0.10 | 0.042 | 0.072 | 0.105 | 0.143 | 0.186 |
| 0.15 | 0.061 | 0.105 | 0.157 | 0.221 | 0.303 |
| 0.25 | 0.068 | 0.119 | 0.188 | 0.277 | 0.447 |
| 0.45 | 0.067 | 0.112 | 0.181 | 0.284 | 0.567 |
| 0.75 | 0.059 | 0.102 | 0.166 | 0.266 | 0.627 |
| 1.35 | 0.055 | 0.102 | 0.164 | 0.252 | 0.660 |
| 2.30 | 0.055 | 0.102 | 0.165 | 0.271 | 0.721 |
| 4.00 | 0.061 | 0.103 | 0.163 | 0.269 | 0.770 |
| 6.00 | 0.060 | 0.101 | 0.168 | 0.251 | 0.857 |
| 8.00 | 0.059 | 0.097 | 0.173 | 0.256 | 0.971 |
| 10.00 | 0.057 | 0.105 | 0.169 | 0.257 | 0.946 |
| 12.00 | 0.057 | 0.098 | 0.169 | 0.255 | 1.046 |
| 14.00 | 0.061 | 0.100 | 0.168 | 0.249 | 1.107 |
| 16.00 | 0.064 | 0.095 | 0.163 | 0.258 | 1.184 |

The mean squared displacement of Pb, in Å²:

| Time (ps) | 300 K | 525 K | 750 K | 1000 K | 1225 K |
| --- | --- | --- | --- | --- | --- |
| 0.05 | 0.008 | 0.014 | 0.020 | 0.025 | 0.033 |
| 0.10 | 0.021 | 0.039 | 0.056 | 0.072 | 0.096 |
| 0.15 | 0.031 | 0.057 | 0.083 | 0.108 | 0.151 |
| 0.25 | 0.038 | 0.071 | 0.106 | 0.141 | 0.217 |
| 0.45 | 0.040 | 0.070 | 0.106 | 0.144 | 0.264 |
| 0.75 | 0.033 | 0.060 | 0.095 | 0.142 | 0.286 |
| 1.35 | 0.033 | 0.061 | 0.091 | 0.122 | 0.283 |
| 2.30 | 0.034 | 0.063 | 0.091 | 0.131 | 0.299 |
| 4.00 | 0.036 | 0.061 | 0.091 | 0.134 | 0.293 |
| 6.00 | 0.035 | 0.059 | 0.096 | 0.121 | 0.323 |
| 8.00 | 0.034 | 0.057 | 0.090 | 0.149 | 0.329 |
| 10.00 | 0.033 | 0.053 | 0.096 | 0.151 | 0.322 |
| 12.00 | 0.034 | 0.061 | 0.098 | 0.129 | 0.332 |
| 14.00 | 0.035 | 0.054 | 0.092 | 0.129 | 0.375 |
| 16.00 | 0.032 | 0.052 | 0.086 | 0.138 | 0.324 |

The mean squared displacement of Bi, in Å²:

| Time (ps) | 300 K | 525 K | 750 K | 1000 K | 1225 K |
| --- | --- | --- | --- | --- | --- |
| 0.05 | 0.008 | 0.014 | 0.020 | 0.027 | 0.035 |
| 0.10 | 0.025 | 0.043 | 0.062 | 0.083 | 0.107 |
| 0.15 | 0.041 | 0.071 | 0.104 | 0.139 | 0.184 |
| 0.25 | 0.063 | 0.107 | 0.160 | 0.217 | 0.304 |
| 0.45 | 0.064 | 0.103 | 0.165 | 0.235 | 0.398 |
| 0.75 | 0.053 | 0.089 | 0.140 | 0.209 | 0.422 |
| 1.35 | 0.049 | 0.087 | 0.138 | 0.191 | 0.435 |
| 2.30 | 0.050 | 0.087 | 0.139 | 0.205 | 0.478 |
| 4.00 | 0.054 | 0.086 | 0.138 | 0.203 | 0.533 |
| 6.00 | 0.054 | 0.085 | 0.148 | 0.203 | 0.592 |
| 8.00 | 0.051 | 0.088 | 0.144 | 0.197 | 0.642 |
| 10.00 | 0.053 | 0.086 | 0.139 | 0.200 | 0.671 |
| 12.00 | 0.055 | 0.085 | 0.141 | 0.216 | 0.698 |
| 14.00 | 0.056 | 0.081 | 0.136 | 0.178 | 0.842 |
| 16.00 | 0.053 | 0.088 | 0.142 | 0.185 | 0.826 |

U is the variance of an atom's position along one direction, for the atoms that kept to one site, with their mean position over each picosecond within 1 Å of it, and B = 8π²U is the thermal factor that diffraction would measure. Their errors are from the scatter among copies of one site, and from how far the run was off its temperature, and are doubled, since the copies don't move independently. The counts and the furthest move compare an atom's mean position in the last picosecond with that in the first, so they leave out vibration and fast turning. D is a sixth of the slope of the mean squared displacement, between a tenth and four tenths of the run. It is resolved if it's over three times its error, from resampling the atoms, and ten atoms went beyond 2 Å, or if it's over twice its error and five went beyond 6 Å. The element then diffuses if two went beyond 6 Å, and otherwise D is an upper limit. Short of that, it changes place if any atom went beyond 2 Å, and strays if over a quarter of its atoms didn't keep to one site. Otherwise it vibrates, off its site if half its atoms ended over 0.5 Å from any.

| T (K) | Element | Atoms | Kept one site | Median from a site (Å) | U (Å²) | B (Å²) | Over 2 Å | Over 6 Å | Furthest (Å) | D (cm²/s) | Verdict |
| --- | --- | --- | --- | --- | --- | --- | --- | --- | --- | --- | --- |
| 300 | O | 108 | 84 | 0.08 | 0.0106 ± 0.0002 | 0.84 ± 0.01 | 0 | 0 | 1.3 | not resolved | vibrates |
| 300 | F | 36 | 36 | 0.08 | 0.0240 ± 0.0007 | 1.90 ± 0.06 | 0 | 0 | 0.3 | not resolved | vibrates |
| 300 | Cd | 30 | 30 | 0.05 | 0.0096 ± 0.0003 | 0.76 ± 0.02 | 0 | 0 | 0.1 | not resolved | vibrates |
| 300 | Pb | 6 | 6 | 0.04 | 0.0055 ± 0.0003 | 0.44 ± 0.03 | 0 | 0 | 0.1 | not resolved | vibrates |
| 300 | Bi | 36 | 36 | 0.06 | 0.0086 ± 0.0003 | 0.68 ± 0.02 | 0 | 0 | 0.3 | not resolved | vibrates |
| 525 | O | 108 | 84 | 0.10 | 0.0185 ± 0.0007 | 1.46 ± 0.05 | 0 | 0 | 1.3 | not resolved | vibrates |
| 525 | F | 36 | 36 | 0.13 | 0.0443 ± 0.0018 | 3.50 ± 0.14 | 0 | 0 | 0.3 | not resolved | vibrates |
| 525 | Cd | 30 | 30 | 0.07 | 0.0166 ± 0.0007 | 1.31 ± 0.05 | 0 | 0 | 0.1 | not resolved | vibrates |
| 525 | Pb | 6 | 6 | 0.06 | 0.0100 ± 0.0006 | 0.79 ± 0.04 | 0 | 0 | 0.1 | not resolved | vibrates |
| 525 | Bi | 36 | 36 | 0.08 | 0.0145 ± 0.0006 | 1.15 ± 0.05 | 0 | 0 | 0.1 | not resolved | vibrates |
| 750 | O | 108 | 84 | 0.14 | 0.0296 ± 0.0006 | 2.33 ± 0.05 | 0 | 0 | 1.3 | not resolved | vibrates |
| 750 | F | 36 | 35 | 0.18 | 0.0724 ± 0.0022 | 5.71 ± 0.17 | 0 | 0 | 0.6 | not resolved | vibrates |
| 750 | Cd | 30 | 29 | 0.08 | 0.0267 ± 0.0008 | 2.11 ± 0.07 | 0 | 0 | 0.3 | not resolved | vibrates |
| 750 | Pb | 6 | 6 | 0.07 | 0.0153 ± 0.0003 | 1.20 ± 0.03 | 0 | 0 | 0.1 | not resolved | vibrates |
| 750 | Bi | 36 | 36 | 0.09 | 0.0232 ± 0.0007 | 1.83 ± 0.05 | 0 | 0 | 0.3 | not resolved | vibrates |
| 1000 | O | 108 | 82 | 0.13 | 0.0418 ± 0.0005 | 3.30 ± 0.04 | 0 | 0 | 1.6 | not resolved | vibrates |
| 1000 | F | 36 | 28 | 0.28 | 0.1039 ± 0.0039 | 8.20 ± 0.31 | 0 | 0 | 0.7 | not resolved | vibrates |
| 1000 | Cd | 30 | 27 | 0.10 | 0.0402 ± 0.0016 | 3.17 ± 0.13 | 0 | 0 | 1.2 | not resolved | vibrates |
| 1000 | Pb | 6 | 6 | 0.08 | 0.0212 ± 0.0015 | 1.67 ± 0.12 | 0 | 0 | 0.2 | not resolved | vibrates |
| 1000 | Bi | 36 | 36 | 0.11 | 0.0332 ± 0.0007 | 2.62 ± 0.06 | 0 | 0 | 0.3 | not resolved | vibrates |
| 1225 | O | 108 | 39 | 0.48 | 0.0981 ± 0.0057 | 7.75 ± 0.45 | 30 | 6 | 8.0 | 3.18e-6 ± 6.28e-7 | diffuses |
| 1225 | F | 36 | 0 | 0.72 | none | none | 27 | 11 | 9.1 | 1.17e-5 ± 1.89e-6 | diffuses |
| 1225 | Cd | 30 | 15 | 0.33 | 0.0964 ± 0.0076 | 7.61 ± 0.60 | 1 | 0 | 3.6 | not resolved | changes place |
| 1225 | Pb | 6 | 6 | 0.24 | 0.0547 ± 0.0097 | 4.32 ± 0.76 | 0 | 0 | 0.5 | not resolved | vibrates |
| 1225 | Bi | 36 | 26 | 0.37 | 0.0834 ± 0.0063 | 6.58 ± 0.50 | 2 | 0 | 3.3 | not resolved | changes place |

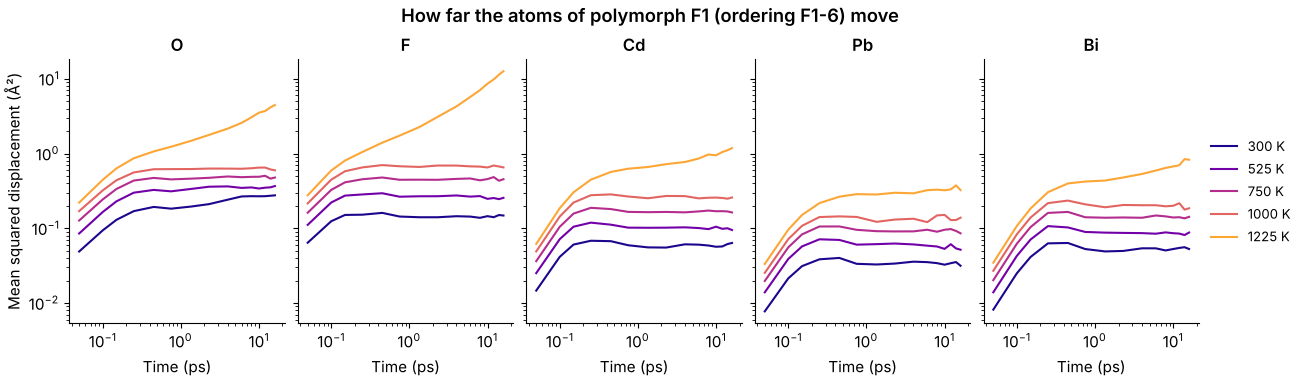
Each element's mean squared displacement against time in polymorph F1 (ordering F1-6), with no defects put in. A level line is bounded motion, such as vibration or a group's turning, and one that keeps rising is hopping, diffusion or the sliding of layers or chains.

#### Radial distributions

g(r) is the density of one element's atoms at a distance r from another's, over their mean density. It was gathered in the mean cell in steps of 0.05 Å, and is printed in steps of 0.1 Å from the first that isn't empty.

At 300 K:

| r (Å) | O–O | O–F | O–Cd | O–Pb | O–Bi | F–F | F–Cd | F–Pb | F–Bi | Cd–Cd | Cd–Pb | Cd–Bi | Pb–Pb | Pb–Bi | Bi–Bi |
| --- | --- | --- | --- | --- | --- | --- | --- | --- | --- | --- | --- | --- | --- | --- | --- |
| 1.15 | 1.37 | 0 | 0 | 0 | 0 | 0 | 0 | 0 | 0 | 0 | 0 | 0 | 0 | 0 | 0 |
| 1.25 | 2.35 | 0 | 0 | 0 | 0 | 0 | 0 | 0 | 0 | 0 | 0 | 0 | 0 | 0 | 0 |
| 1.35 | 0 | 0 | 0 | 0 | 0 | 0 | 0 | 0 | 0 | 0 | 0 | 0 | 0 | 0 | 0 |
| 1.45 | 0 | 0 | 0 | 0 | 0 | 0 | 0 | 0 | 0 | 0 | 0 | 0 | 0 | 0 | 0 |
| 1.55 | 0 | 0 | 0 | 0 | 0 | 0 | 0 | 0 | 0 | 0 | 0 | 0 | 0 | 0 | 0 |
| 1.65 | 0 | 0 | 0 | 0 | 0 | 0 | 0 | 0 | 0 | 0 | 0 | 0 | 0 | 0 | 0 |
| 1.75 | 0 | 0 | 0 | 0 | 0 | 0 | 0 | 0 | 0 | 0 | 0 | 0 | 0 | 0 | 0 |
| 1.85 | 0 | 0 | 0 | 0 | 0 | 0 | 0 | 0 | 0 | 0 | 0 | 0 | 0 | 0 | 0 |
| 1.95 | 0 | 0 | 0 | 0.04 | 0.15 | 0 | 0.10 | 0 | 0 | 0 | 0 | 0 | 0 | 0 | 0 |
| 2.05 | 0 | 0 | 0.10 | 2.83 | 5.10 | 0 | 3.45 | 0 | 0.01 | 0 | 0 | 0 | 0 | 0 | 0 |
| 2.15 | 0 | 0 | 2.04 | 17.13 | 8.48 | 0 | 9.70 | 0 | 0.31 | 0 | 0 | 0 | 0 | 0 | 0 |
| 2.25 | 0 | 0 | 6.13 | 9.34 | 3.38 | 0 | 9.45 | 0 | 1.09 | 0 | 0 | 0 | 0 | 0 | 0 |
| 2.35 | 0 | 0.03 | 5.13 | 1.39 | 1.37 | 0 | 4.55 | 0 | 2.04 | 0 | 0 | 0 | 0 | 0 | 0 |
| 2.45 | 0.03 | 0.15 | 2.57 | 0.07 | 0.76 | 0.05 | 1.66 | 0 | 2.20 | 0 | 0 | 0 | 0 | 0 | 0 |
| 2.55 | 0.34 | 0.51 | 1.10 | 0.01 | 0.78 | 0.26 | 0.45 | 0 | 2.09 | 0 | 0 | 0 | 0 | 0 | 0 |
| 2.65 | 1.32 | 0.99 | 0.50 | 0 | 0.69 | 1.05 | 0.10 | 0 | 1.82 | 0 | 0 | 0 | 0 | 0 | 0 |
| 2.75 | 2.11 | 1.61 | 0.26 | 0 | 0.58 | 2.06 | 0.05 | 0 | 1.72 | 0 | 0 | 0 | 0 | 0 | 0 |
| 2.85 | 2.51 | 2.17 | 0.26 | 0 | 0.51 | 2.25 | 0.01 | 0 | 1.22 | 0 | 0 | 0 | 0 | 0 | 0 |
| 2.95 | 2.53 | 2.31 | 0.19 | 0.07 | 0.65 | 2.36 | 0.02 | 0 | 0.72 | 0 | 0 | 0 | 0 | 0 | 0 |
| 3.05 | 2.33 | 1.86 | 0.15 | 0.16 | 0.71 | 2.24 | 0.13 | 0 | 0.41 | 0.01 | 0 | 0.04 | 0 | 0 | 0 |
| 3.15 | 1.72 | 1.50 | 0.10 | 0.43 | 0.71 | 2.45 | 0.23 | 0 | 0.36 | 0.27 | 0 | 0.37 | 0 | 0 | 0.02 |
| 3.25 | 1.25 | 1.32 | 0.15 | 0.60 | 0.60 | 2.23 | 0.38 | 0 | 0.34 | 1.10 | 0.27 | 1.88 | 0 | 0.05 | 0.44 |
| 3.35 | 1.21 | 1.27 | 0.19 | 0.71 | 0.55 | 1.98 | 0.52 | 0 | 0.47 | 3.34 | 2.90 | 2.88 | 0 | 1.18 | 2.89 |
| 3.45 | 1.08 | 1.26 | 0.24 | 0.28 | 0.54 | 1.63 | 0.67 | 0 | 0.57 | 5.27 | 6.30 | 3.03 | 0 | 5.98 | 2.59 |
| 3.55 | 1.04 | 1.28 | 0.34 | 0.13 | 0.53 | 1.07 | 0.83 | 0 | 0.54 | 3.50 | 4.42 | 3.13 | 0 | 7.66 | 0.84 |
| 3.65 | 0.95 | 1.26 | 0.52 | 0.09 | 0.62 | 0.79 | 0.90 | 0.04 | 0.48 | 1.47 | 1.17 | 3.34 | 0 | 7.57 | 0.79 |
| 3.75 | 0.79 | 1.06 | 0.56 | 0.17 | 0.83 | 0.55 | 0.72 | 0.05 | 0.47 | 1.49 | 1.67 | 2.50 | 0 | 4.51 | 1.09 |
| 3.85 | 0.73 | 0.89 | 0.75 | 0.30 | 1.02 | 0.80 | 0.86 | 0.31 | 0.47 | 1.99 | 3.30 | 2.11 | 0 | 1.26 | 1.56 |
| 3.95 | 0.69 | 0.58 | 1.10 | 0.68 | 0.86 | 0.82 | 0.99 | 0.56 | 0.51 | 1.95 | 3.36 | 1.59 | 0 | 0.13 | 2.61 |
| 4.05 | 0.74 | 0.52 | 1.34 | 1.46 | 1.00 | 0.92 | 0.98 | 1.03 | 0.57 | 0.98 | 2.89 | 1.37 | 0 | 0.03 | 3.04 |
| 4.15 | 0.82 | 0.60 | 1.41 | 2.09 | 1.26 | 0.92 | 0.93 | 1.26 | 0.55 | 0.31 | 1.92 | 1.64 | 0 | 0.03 | 2.36 |
| 4.25 | 0.85 | 0.85 | 1.42 | 1.87 | 1.47 | 0.89 | 0.94 | 1.31 | 0.51 | 0.05 | 1.77 | 2.00 | 0 | 0.53 | 1.78 |
| 4.35 | 0.67 | 1.04 | 1.28 | 1.50 | 1.50 | 0.97 | 1.06 | 1.40 | 0.60 | 0.01 | 0.84 | 1.61 | 0 | 1.51 | 0.80 |
| 4.45 | 0.61 | 1.04 | 1.05 | 0.98 | 1.46 | 1.10 | 1.15 | 1.49 | 0.70 | 0 | 0.22 | 1.16 | 0 | 2.33 | 0.44 |
| 4.55 | 0.61 | 0.97 | 1.03 | 0.98 | 1.46 | 1.00 | 1.14 | 1.76 | 0.63 | 0.04 | 0.03 | 0.66 | 0 | 2.01 | 0.12 |
| 4.65 | 0.68 | 0.97 | 1.45 | 1.34 | 1.40 | 0.89 | 1.13 | 1.48 | 0.78 | 0.17 | 0 | 0.56 | 0 | 0.73 | 0.02 |
| 4.75 | 0.75 | 0.89 | 1.86 | 1.78 | 1.31 | 0.82 | 1.13 | 1.80 | 1.16 | 0.32 | 0 | 0.45 | 0 | 0.18 | 0 |
| 4.85 | 0.86 | 0.89 | 1.82 | 1.79 | 1.14 | 0.71 | 1.05 | 2.59 | 1.32 | 0.45 | 0 | 0.34 | 0 | 0 | 0.08 |
| 4.95 | 0.92 | 0.90 | 1.37 | 1.32 | 1.03 | 0.56 | 0.99 | 2.72 | 1.59 | 0.50 | 0 | 0.21 | 0 | 0 | 0.33 |
| 5.05 | 0.95 | 0.85 | 1.19 | 0.84 | 0.99 | 0.53 | 0.97 | 1.68 | 1.74 | 0.47 | 0 | 0.15 | 0 | 0.04 | 0.77 |
| 5.15 | 0.90 | 0.82 | 1.18 | 0.78 | 1.07 | 0.66 | 1.01 | 1.02 | 1.64 | 0.47 | 0 | 0.11 | 0 | 0.26 | 0.91 |
| 5.25 | 0.93 | 0.88 | 1.12 | 0.71 | 0.92 | 0.94 | 1.06 | 1.35 | 1.51 | 0.79 | 0.01 | 0.10 | 0.11 | 0.87 | 0.82 |
| 5.35 | 1.09 | 0.99 | 1.18 | 0.54 | 0.89 | 1.38 | 1.13 | 1.62 | 1.32 | 1.08 | 0 | 0.08 | 0.10 | 0.97 | 0.81 |
| 5.45 | 1.28 | 1.13 | 1.20 | 0.36 | 0.90 | 1.66 | 1.01 | 1.92 | 1.16 | 1.78 | 0.06 | 0.07 | 2.26 | 0.54 | 1.25 |
| 5.55 | 1.46 | 1.26 | 0.99 | 0.33 | 0.87 | 2.03 | 0.91 | 1.76 | 0.96 | 2.52 | 0.43 | 0.13 | 11.98 | 0.53 | 2.15 |
| 5.65 | 1.41 | 1.25 | 0.73 | 0.43 | 0.78 | 1.66 | 0.83 | 1.26 | 0.93 | 2.18 | 0.78 | 0.28 | 11.52 | 0.70 | 2.14 |
| 5.75 | 1.23 | 1.23 | 0.70 | 0.39 | 0.72 | 1.26 | 0.84 | 0.91 | 1.04 | 0.92 | 0.90 | 0.36 | 2.05 | 0.59 | 1.08 |
| 5.85 | 1.17 | 1.20 | 0.73 | 0.64 | 0.71 | 1.04 | 0.86 | 0.59 | 1.06 | 0.24 | 0.96 | 0.44 | 0.08 | 0.27 | 0.50 |
| 5.95 | 1.12 | 1.11 | 0.73 | 1.03 | 0.75 | 0.90 | 0.92 | 0.55 | 1.01 | 0.06 | 1.06 | 0.66 | 0 | 0.11 | 0.60 |

At 525 K:

| r (Å) | O–O | O–F | O–Cd | O–Pb | O–Bi | F–F | F–Cd | F–Pb | F–Bi | Cd–Cd | Cd–Pb | Cd–Bi | Pb–Pb | Pb–Bi | Bi–Bi |
| --- | --- | --- | --- | --- | --- | --- | --- | --- | --- | --- | --- | --- | --- | --- | --- |
| 1.15 | 1.49 | 0 | 0 | 0 | 0 | 0 | 0 | 0 | 0 | 0 | 0 | 0 | 0 | 0 | 0 |
| 1.25 | 2.28 | 0 | 0 | 0 | 0 | 0 | 0 | 0 | 0 | 0 | 0 | 0 | 0 | 0 | 0 |
| 1.35 | 0 | 0 | 0 | 0 | 0 | 0 | 0 | 0 | 0 | 0 | 0 | 0 | 0 | 0 | 0 |
| 1.45 | 0 | 0 | 0 | 0 | 0 | 0 | 0 | 0 | 0 | 0 | 0 | 0 | 0 | 0 | 0 |
| 1.55 | 0 | 0 | 0 | 0 | 0 | 0 | 0 | 0 | 0 | 0 | 0 | 0 | 0 | 0 | 0 |
| 1.65 | 0 | 0 | 0 | 0 | 0 | 0 | 0 | 0 | 0 | 0 | 0 | 0 | 0 | 0 | 0 |
| 1.75 | 0 | 0 | 0 | 0 | 0 | 0 | 0 | 0 | 0 | 0 | 0 | 0 | 0 | 0 | 0 |
| 1.85 | 0 | 0 | 0 | 0 | 0 | 0 | 0 | 0 | 0 | 0 | 0 | 0 | 0 | 0 | 0 |
| 1.95 | 0 | 0 | 0 | 0.06 | 0.49 | 0 | 0.37 | 0 | 0 | 0 | 0 | 0 | 0 | 0 | 0 |
| 2.05 | 0 | 0 | 0.28 | 4.63 | 5.23 | 0 | 3.93 | 0 | 0.04 | 0 | 0 | 0 | 0 | 0 | 0 |
| 2.15 | 0 | 0 | 2.81 | 13.62 | 7.56 | 0 | 9.11 | 0 | 0.43 | 0 | 0 | 0 | 0 | 0 | 0 |
| 2.25 | 0.01 | 0.03 | 5.05 | 9.97 | 3.59 | 0 | 8.19 | 0 | 1.47 | 0 | 0 | 0 | 0 | 0 | 0 |
| 2.35 | 0.02 | 0.08 | 4.60 | 2.37 | 1.53 | 0.03 | 4.60 | 0 | 1.85 | 0 | 0 | 0 | 0 | 0 | 0 |
| 2.45 | 0.08 | 0.28 | 2.68 | 0.36 | 1.00 | 0.18 | 2.05 | 0 | 1.86 | 0 | 0 | 0 | 0 | 0 | 0 |
| 2.55 | 0.52 | 0.54 | 1.42 | 0.03 | 0.70 | 0.44 | 0.77 | 0 | 1.87 | 0 | 0 | 0 | 0 | 0 | 0 |
| 2.65 | 1.31 | 1.03 | 0.73 | 0.01 | 0.61 | 1.17 | 0.35 | 0 | 1.63 | 0 | 0 | 0 | 0 | 0 | 0 |
| 2.75 | 2.10 | 1.53 | 0.41 | 0 | 0.58 | 1.81 | 0.19 | 0 | 1.59 | 0 | 0 | 0 | 0 | 0 | 0 |
| 2.85 | 2.34 | 1.88 | 0.28 | 0 | 0.54 | 1.94 | 0.12 | 0 | 1.20 | 0 | 0 | 0 | 0 | 0 | 0 |
| 2.95 | 2.34 | 2.01 | 0.18 | 0.07 | 0.57 | 2.25 | 0.12 | 0 | 0.82 | 0.01 | 0 | 0 | 0 | 0 | 0 |
| 3.05 | 2.28 | 1.90 | 0.17 | 0.18 | 0.68 | 2.12 | 0.16 | 0 | 0.58 | 0.10 | 0.03 | 0.08 | 0 | 0 | 0 |
| 3.15 | 1.76 | 1.64 | 0.15 | 0.35 | 0.67 | 2.37 | 0.19 | 0 | 0.49 | 0.50 | 0.09 | 0.62 | 0 | 0 | 0.05 |
| 3.25 | 1.31 | 1.44 | 0.12 | 0.58 | 0.65 | 2.20 | 0.40 | 0.02 | 0.44 | 1.41 | 0.78 | 1.51 | 0 | 0.14 | 0.88 |
| 3.35 | 1.20 | 1.34 | 0.18 | 0.57 | 0.65 | 1.73 | 0.49 | 0.02 | 0.54 | 3.19 | 3.03 | 2.61 | 0 | 1.73 | 2.40 |
| 3.45 | 1.10 | 1.31 | 0.24 | 0.31 | 0.57 | 1.59 | 0.52 | 0.02 | 0.58 | 4.04 | 5.61 | 3.16 | 0 | 6.01 | 2.39 |
| 3.55 | 1.02 | 1.21 | 0.34 | 0.24 | 0.61 | 1.40 | 0.74 | 0.08 | 0.51 | 3.54 | 4.17 | 3.26 | 0 | 6.76 | 1.14 |
| 3.65 | 0.92 | 1.09 | 0.50 | 0.21 | 0.70 | 1.12 | 0.84 | 0.13 | 0.56 | 2.26 | 1.94 | 2.97 | 0 | 6.77 | 0.84 |
| 3.75 | 0.77 | 1.08 | 0.57 | 0.23 | 0.82 | 0.84 | 0.90 | 0.31 | 0.46 | 1.60 | 1.68 | 2.66 | 0 | 4.71 | 0.94 |
| 3.85 | 0.72 | 0.83 | 0.76 | 0.49 | 0.92 | 0.77 | 0.87 | 0.46 | 0.47 | 1.64 | 2.74 | 2.13 | 0 | 1.99 | 1.55 |
| 3.95 | 0.71 | 0.73 | 1.04 | 0.90 | 0.95 | 0.81 | 0.93 | 0.66 | 0.48 | 1.40 | 2.95 | 1.84 | 0 | 0.45 | 2.29 |
| 4.05 | 0.80 | 0.63 | 1.25 | 1.26 | 0.98 | 0.85 | 1.00 | 0.87 | 0.58 | 1.14 | 2.45 | 1.59 | 0 | 0.06 | 2.64 |
| 4.15 | 0.80 | 0.67 | 1.35 | 1.62 | 1.23 | 0.92 | 1.00 | 1.12 | 0.55 | 0.66 | 2.33 | 1.51 | 0 | 0.19 | 2.48 |
| 4.25 | 0.82 | 0.85 | 1.37 | 1.73 | 1.36 | 0.92 | 1.06 | 1.23 | 0.55 | 0.30 | 1.81 | 1.78 | 0 | 0.70 | 1.96 |
| 4.35 | 0.77 | 0.95 | 1.26 | 1.51 | 1.41 | 0.95 | 0.97 | 1.24 | 0.51 | 0.09 | 1.06 | 1.49 | 0 | 1.36 | 1.14 |
| 4.45 | 0.67 | 0.99 | 1.17 | 1.15 | 1.45 | 1.03 | 1.04 | 1.46 | 0.58 | 0.04 | 0.48 | 1.14 | 0 | 1.56 | 0.50 |
| 4.55 | 0.64 | 1.00 | 1.19 | 0.95 | 1.45 | 0.82 | 1.07 | 1.64 | 0.71 | 0.05 | 0.13 | 0.72 | 0 | 1.52 | 0.20 |
| 4.65 | 0.68 | 0.93 | 1.47 | 1.26 | 1.42 | 0.81 | 1.13 | 1.38 | 0.80 | 0.17 | 0.06 | 0.61 | 0 | 1.17 | 0.08 |
| 4.75 | 0.75 | 0.93 | 1.71 | 1.59 | 1.32 | 0.69 | 1.07 | 1.55 | 1.10 | 0.21 | 0.01 | 0.54 | 0 | 0.58 | 0.07 |
| 4.85 | 0.82 | 0.88 | 1.60 | 1.63 | 1.16 | 0.69 | 1.10 | 2.48 | 1.29 | 0.34 | 0 | 0.34 | 0 | 0.20 | 0.19 |
| 4.95 | 0.93 | 0.88 | 1.43 | 1.39 | 1.06 | 0.69 | 1.08 | 2.48 | 1.52 | 0.53 | 0 | 0.30 | 0 | 0.06 | 0.34 |
| 5.05 | 0.91 | 0.79 | 1.31 | 1.13 | 1.00 | 0.68 | 1.03 | 2.17 | 1.56 | 0.65 | 0 | 0.19 | 0 | 0.11 | 0.63 |
| 5.15 | 0.98 | 0.91 | 1.21 | 0.84 | 1.02 | 0.78 | 1.03 | 1.50 | 1.61 | 0.56 | 0 | 0.13 | 0 | 0.22 | 0.79 |
| 5.25 | 1.01 | 0.91 | 1.22 | 0.70 | 1.01 | 1.00 | 1.02 | 1.36 | 1.47 | 0.74 | 0 | 0.12 | 0.43 | 0.83 | 0.88 |
| 5.35 | 1.10 | 1.02 | 1.16 | 0.57 | 0.92 | 1.28 | 1.04 | 1.73 | 1.47 | 1.14 | 0.03 | 0.10 | 1.24 | 0.88 | 0.92 |
| 5.45 | 1.27 | 1.09 | 1.11 | 0.43 | 0.88 | 1.59 | 1.04 | 1.51 | 1.15 | 1.56 | 0.12 | 0.11 | 3.59 | 0.59 | 1.25 |
| 5.55 | 1.37 | 1.17 | 0.97 | 0.42 | 0.84 | 1.54 | 0.96 | 1.42 | 1.11 | 2.09 | 0.33 | 0.16 | 8.18 | 0.39 | 1.73 |
| 5.65 | 1.31 | 1.21 | 0.83 | 0.44 | 0.81 | 1.49 | 0.86 | 1.15 | 1.00 | 1.96 | 0.60 | 0.23 | 8.84 | 0.44 | 1.86 |
| 5.75 | 1.25 | 1.19 | 0.70 | 0.52 | 0.78 | 1.45 | 0.82 | 0.98 | 0.99 | 1.20 | 0.77 | 0.35 | 4.31 | 0.52 | 1.33 |
| 5.85 | 1.14 | 1.16 | 0.71 | 0.60 | 0.77 | 1.22 | 0.78 | 0.64 | 1.08 | 0.57 | 1.15 | 0.44 | 1.74 | 0.44 | 0.82 |
| 5.95 | 1.10 | 1.13 | 0.73 | 0.77 | 0.76 | 1.06 | 0.85 | 0.45 | 1.03 | 0.23 | 1.32 | 0.70 | 0 | 0.32 | 0.65 |

At 750 K:

| r (Å) | O–O | O–F | O–Cd | O–Pb | O–Bi | F–F | F–Cd | F–Pb | F–Bi | Cd–Cd | Cd–Pb | Cd–Bi | Pb–Pb | Pb–Bi | Bi–Bi |
| --- | --- | --- | --- | --- | --- | --- | --- | --- | --- | --- | --- | --- | --- | --- | --- |
| 1.15 | 1.52 | 0 | 0 | 0 | 0 | 0 | 0 | 0 | 0 | 0 | 0 | 0 | 0 | 0 | 0 |
| 1.25 | 2.25 | 0 | 0 | 0 | 0 | 0 | 0 | 0 | 0 | 0 | 0 | 0 | 0 | 0 | 0 |
| 1.35 | 0.04 | 0 | 0 | 0 | 0 | 0 | 0 | 0 | 0 | 0 | 0 | 0 | 0 | 0 | 0 |
| 1.45 | 0 | 0 | 0 | 0 | 0 | 0 | 0 | 0 | 0 | 0 | 0 | 0 | 0 | 0 | 0 |
| 1.55 | 0 | 0 | 0 | 0 | 0 | 0 | 0 | 0 | 0 | 0 | 0 | 0 | 0 | 0 | 0 |
| 1.65 | 0 | 0 | 0 | 0 | 0 | 0 | 0 | 0 | 0 | 0 | 0 | 0 | 0 | 0 | 0 |
| 1.75 | 0 | 0 | 0 | 0 | 0 | 0 | 0 | 0 | 0 | 0 | 0 | 0 | 0 | 0 | 0 |
| 1.85 | 0 | 0 | 0 | 0 | 0 | 0 | 0 | 0 | 0 | 0 | 0 | 0 | 0 | 0 | 0 |
| 1.95 | 0 | 0 | 0.02 | 0.34 | 0.82 | 0 | 0.65 | 0 | 0.03 | 0 | 0 | 0 | 0 | 0 | 0 |
| 2.05 | 0 | 0 | 0.67 | 5.64 | 5.13 | 0 | 4.76 | 0 | 0.22 | 0 | 0 | 0 | 0 | 0 | 0 |
| 2.15 | 0 | 0.01 | 2.92 | 11.97 | 6.82 | 0 | 8.32 | 0 | 0.67 | 0 | 0 | 0 | 0 | 0 | 0 |
| 2.25 | 0.01 | 0.08 | 4.61 | 9.03 | 3.90 | 0 | 7.48 | 0 | 1.08 | 0 | 0 | 0 | 0 | 0 | 0 |
| 2.35 | 0.05 | 0.16 | 4.00 | 3.04 | 1.79 | 0.12 | 4.18 | 0 | 1.76 | 0 | 0 | 0 | 0 | 0 | 0 |
| 2.45 | 0.16 | 0.36 | 2.66 | 0.91 | 0.95 | 0.35 | 2.25 | 0 | 1.91 | 0 | 0 | 0 | 0 | 0 | 0 |
| 2.55 | 0.54 | 0.68 | 1.55 | 0.25 | 0.75 | 0.70 | 0.99 | 0 | 1.56 | 0 | 0 | 0 | 0 | 0 | 0 |
| 2.65 | 1.28 | 0.98 | 0.85 | 0.06 | 0.66 | 1.23 | 0.73 | 0 | 1.68 | 0 | 0 | 0 | 0 | 0 | 0 |
| 2.75 | 1.97 | 1.44 | 0.53 | 0.01 | 0.61 | 1.52 | 0.41 | 0 | 1.31 | 0 | 0 | 0 | 0 | 0 | 0 |
| 2.85 | 2.34 | 1.70 | 0.34 | 0.08 | 0.56 | 1.73 | 0.30 | 0 | 1.07 | 0.01 | 0 | 0 | 0 | 0 | 0 |
| 2.95 | 2.28 | 1.86 | 0.25 | 0.12 | 0.62 | 2.01 | 0.30 | 0 | 0.90 | 0.01 | 0 | 0.01 | 0 | 0 | 0 |
| 3.05 | 2.13 | 1.80 | 0.22 | 0.22 | 0.65 | 2.19 | 0.26 | 0.03 | 0.68 | 0.35 | 0.03 | 0.13 | 0 | 0 | 0 |
| 3.15 | 1.68 | 1.64 | 0.16 | 0.37 | 0.67 | 1.97 | 0.32 | 0.05 | 0.69 | 0.85 | 0.18 | 0.71 | 0 | 0 | 0.08 |
| 3.25 | 1.45 | 1.51 | 0.18 | 0.33 | 0.58 | 2.09 | 0.31 | 0.02 | 0.58 | 1.84 | 1.08 | 1.60 | 0 | 0.33 | 0.95 |
| 3.35 | 1.28 | 1.34 | 0.20 | 0.46 | 0.58 | 1.84 | 0.47 | 0.04 | 0.63 | 2.57 | 2.60 | 2.25 | 0 | 2.16 | 2.19 |
| 3.45 | 1.19 | 1.31 | 0.24 | 0.41 | 0.62 | 1.67 | 0.50 | 0.13 | 0.54 | 3.46 | 4.45 | 2.87 | 0 | 4.76 | 2.08 |
| 3.55 | 1.03 | 1.21 | 0.36 | 0.42 | 0.61 | 1.48 | 0.66 | 0.10 | 0.52 | 3.20 | 4.00 | 3.21 | 0 | 6.52 | 1.36 |
| 3.65 | 0.87 | 1.11 | 0.50 | 0.23 | 0.66 | 1.12 | 0.74 | 0.17 | 0.52 | 2.45 | 2.94 | 3.01 | 0 | 6.38 | 0.97 |
| 3.75 | 0.80 | 1.00 | 0.60 | 0.31 | 0.84 | 1.08 | 0.96 | 0.48 | 0.53 | 1.97 | 2.42 | 2.60 | 0 | 5.11 | 1.24 |
| 3.85 | 0.70 | 0.93 | 0.80 | 0.61 | 0.93 | 0.84 | 0.95 | 0.52 | 0.49 | 1.58 | 2.74 | 2.36 | 0 | 2.12 | 1.58 |
| 3.95 | 0.72 | 0.80 | 0.96 | 0.88 | 0.99 | 0.79 | 0.98 | 0.69 | 0.50 | 1.35 | 2.87 | 1.73 | 0 | 1.10 | 2.06 |
| 4.05 | 0.78 | 0.69 | 1.21 | 1.06 | 1.06 | 0.79 | 0.93 | 0.96 | 0.59 | 1.06 | 2.33 | 1.68 | 0 | 0.31 | 2.40 |
| 4.15 | 0.83 | 0.74 | 1.27 | 1.54 | 1.17 | 0.92 | 0.95 | 0.86 | 0.56 | 0.79 | 2.24 | 1.55 | 0 | 0.38 | 2.15 |
| 4.25 | 0.84 | 0.81 | 1.32 | 1.52 | 1.32 | 0.98 | 0.94 | 1.04 | 0.57 | 0.46 | 1.75 | 1.63 | 0 | 0.64 | 1.90 |
| 4.35 | 0.75 | 0.89 | 1.30 | 1.39 | 1.36 | 1.03 | 0.88 | 1.01 | 0.56 | 0.17 | 0.94 | 1.49 | 0 | 1.13 | 1.26 |
| 4.45 | 0.71 | 0.96 | 1.20 | 1.22 | 1.40 | 0.93 | 1.00 | 1.41 | 0.62 | 0.12 | 0.65 | 1.24 | 0 | 1.43 | 0.73 |
| 4.55 | 0.69 | 0.91 | 1.27 | 1.11 | 1.43 | 0.84 | 0.98 | 1.25 | 0.64 | 0.09 | 0.20 | 0.89 | 0 | 1.42 | 0.38 |
| 4.65 | 0.73 | 0.93 | 1.42 | 1.20 | 1.41 | 0.87 | 1.09 | 1.59 | 0.86 | 0.09 | 0.10 | 0.61 | 0 | 1.07 | 0.21 |
| 4.75 | 0.77 | 0.94 | 1.54 | 1.47 | 1.32 | 0.72 | 1.04 | 1.69 | 1.08 | 0.24 | 0.05 | 0.52 | 0 | 0.78 | 0.11 |
| 4.85 | 0.81 | 0.89 | 1.57 | 1.67 | 1.20 | 0.80 | 1.15 | 2.14 | 1.26 | 0.35 | 0 | 0.43 | 0 | 0.28 | 0.21 |
| 4.95 | 0.89 | 0.86 | 1.40 | 1.37 | 1.08 | 0.74 | 1.06 | 2.24 | 1.42 | 0.37 | 0.01 | 0.29 | 0 | 0.20 | 0.39 |
| 5.05 | 0.91 | 0.88 | 1.33 | 1.15 | 1.02 | 0.75 | 1.04 | 2.29 | 1.41 | 0.53 | 0.01 | 0.26 | 0 | 0.19 | 0.54 |
| 5.15 | 0.98 | 0.94 | 1.23 | 0.89 | 1.01 | 0.86 | 1.06 | 2.22 | 1.52 | 0.75 | 0.01 | 0.16 | 0 | 0.42 | 0.71 |
| 5.25 | 1.03 | 0.97 | 1.20 | 0.84 | 0.99 | 0.97 | 0.97 | 1.70 | 1.52 | 0.86 | 0.02 | 0.12 | 0.54 | 0.57 | 0.86 |
| 5.35 | 1.14 | 1.01 | 1.19 | 0.63 | 0.92 | 1.17 | 1.04 | 1.29 | 1.37 | 1.13 | 0.04 | 0.11 | 0.84 | 0.77 | 0.96 |
| 5.45 | 1.20 | 1.01 | 1.08 | 0.52 | 0.88 | 1.31 | 0.99 | 1.45 | 1.30 | 1.39 | 0.16 | 0.16 | 3.24 | 0.68 | 1.36 |
| 5.55 | 1.27 | 1.13 | 1.01 | 0.39 | 0.87 | 1.44 | 0.97 | 1.29 | 1.19 | 1.65 | 0.22 | 0.15 | 8.21 | 0.43 | 1.46 |
| 5.65 | 1.33 | 1.17 | 0.88 | 0.51 | 0.86 | 1.42 | 0.90 | 1.11 | 1.06 | 1.80 | 0.46 | 0.26 | 7.91 | 0.45 | 1.59 |
| 5.75 | 1.20 | 1.15 | 0.80 | 0.49 | 0.82 | 1.24 | 0.86 | 1.02 | 0.96 | 1.29 | 0.84 | 0.28 | 4.29 | 0.54 | 1.32 |
| 5.85 | 1.18 | 1.19 | 0.74 | 0.65 | 0.80 | 1.25 | 0.84 | 0.67 | 1.01 | 0.82 | 0.96 | 0.51 | 3.00 | 0.35 | 1.03 |
| 5.95 | 1.14 | 1.13 | 0.75 | 0.77 | 0.77 | 1.14 | 0.85 | 0.85 | 1.00 | 0.54 | 1.32 | 0.68 | 0.51 | 0.33 | 0.79 |

At 1000 K:

| r (Å) | O–O | O–F | O–Cd | O–Pb | O–Bi | F–F | F–Cd | F–Pb | F–Bi | Cd–Cd | Cd–Pb | Cd–Bi | Pb–Pb | Pb–Bi | Bi–Bi |
| --- | --- | --- | --- | --- | --- | --- | --- | --- | --- | --- | --- | --- | --- | --- | --- |
| 1.15 | 1.41 | 0 | 0 | 0 | 0 | 0 | 0 | 0 | 0 | 0 | 0 | 0 | 0 | 0 | 0 |
| 1.25 | 2.35 | 0 | 0 | 0 | 0 | 0 | 0 | 0 | 0 | 0 | 0 | 0 | 0 | 0 | 0 |
| 1.35 | 0.05 | 0 | 0 | 0 | 0 | 0 | 0 | 0 | 0 | 0 | 0 | 0 | 0 | 0 | 0 |
| 1.45 | 0 | 0 | 0 | 0 | 0 | 0 | 0 | 0 | 0 | 0 | 0 | 0 | 0 | 0 | 0 |
| 1.55 | 0 | 0 | 0 | 0 | 0 | 0 | 0 | 0 | 0 | 0 | 0 | 0 | 0 | 0 | 0 |
| 1.65 | 0 | 0 | 0 | 0 | 0 | 0 | 0 | 0 | 0 | 0 | 0 | 0 | 0 | 0 | 0 |
| 1.75 | 0 | 0 | 0 | 0 | 0 | 0 | 0 | 0 | 0 | 0 | 0 | 0 | 0 | 0 | 0 |
| 1.85 | 0 | 0 | 0 | 0.05 | 0.04 | 0 | 0.03 | 0 | 0 | 0 | 0 | 0 | 0 | 0 | 0 |
| 1.95 | 0 | 0 | 0.13 | 0.96 | 1.17 | 0 | 1.13 | 0 | 0.02 | 0 | 0 | 0 | 0 | 0 | 0 |
| 2.05 | 0 | 0.01 | 0.93 | 6.08 | 5.10 | 0 | 4.67 | 0 | 0.16 | 0 | 0 | 0 | 0 | 0 | 0 |
| 2.15 | 0 | 0.03 | 3.02 | 10.48 | 6.30 | 0 | 7.47 | 0 | 0.65 | 0 | 0 | 0 | 0 | 0 | 0 |
| 2.25 | 0.01 | 0.10 | 4.11 | 7.87 | 3.78 | 0 | 6.99 | 0 | 1.20 | 0 | 0 | 0 | 0 | 0 | 0 |
| 2.35 | 0.07 | 0.26 | 3.56 | 3.62 | 1.96 | 0.11 | 4.28 | 0 | 1.47 | 0 | 0 | 0 | 0 | 0 | 0 |
| 2.45 | 0.23 | 0.38 | 2.56 | 1.64 | 1.17 | 0.32 | 2.48 | 0 | 1.70 | 0 | 0 | 0 | 0 | 0 | 0 |
| 2.55 | 0.61 | 0.71 | 1.57 | 0.47 | 0.84 | 0.71 | 1.49 | 0 | 1.74 | 0 | 0 | 0 | 0 | 0 | 0 |
| 2.65 | 1.29 | 1.10 | 0.91 | 0.21 | 0.61 | 1.18 | 0.67 | 0.04 | 1.35 | 0 | 0 | 0 | 0 | 0 | 0 |
| 2.75 | 1.76 | 1.33 | 0.56 | 0.14 | 0.57 | 1.53 | 0.52 | 0 | 1.24 | 0 | 0 | 0 | 0 | 0 | 0 |
| 2.85 | 2.17 | 1.67 | 0.45 | 0.12 | 0.60 | 1.82 | 0.36 | 0 | 1.15 | 0.03 | 0 | 0 | 0 | 0 | 0 |
| 2.95 | 2.23 | 1.74 | 0.33 | 0.11 | 0.61 | 1.79 | 0.41 | 0 | 0.94 | 0.10 | 0 | 0.02 | 0 | 0 | 0 |
| 3.05 | 2.20 | 1.71 | 0.29 | 0.18 | 0.64 | 2.18 | 0.41 | 0.03 | 0.78 | 0.38 | 0.03 | 0.22 | 0 | 0 | 0.01 |
| 3.15 | 1.75 | 1.70 | 0.21 | 0.25 | 0.63 | 1.90 | 0.47 | 0.13 | 0.74 | 1.06 | 0.37 | 0.73 | 0 | 0.13 | 0.19 |
| 3.25 | 1.48 | 1.52 | 0.25 | 0.42 | 0.62 | 2.12 | 0.47 | 0 | 0.73 | 1.70 | 1.26 | 1.56 | 0 | 0.72 | 1.00 |
| 3.35 | 1.33 | 1.35 | 0.27 | 0.32 | 0.55 | 1.87 | 0.54 | 0.18 | 0.67 | 2.62 | 2.71 | 2.19 | 0 | 2.36 | 1.87 |
| 3.45 | 1.12 | 1.26 | 0.33 | 0.44 | 0.55 | 1.83 | 0.55 | 0.21 | 0.56 | 3.02 | 3.75 | 2.82 | 0 | 4.84 | 2.18 |
| 3.55 | 1.02 | 1.21 | 0.41 | 0.39 | 0.62 | 1.57 | 0.70 | 0.26 | 0.55 | 2.85 | 3.81 | 2.78 | 0 | 6.23 | 1.49 |
| 3.65 | 0.91 | 1.13 | 0.49 | 0.37 | 0.69 | 1.29 | 0.82 | 0.23 | 0.61 | 2.71 | 2.97 | 2.83 | 0 | 5.13 | 1.22 |
| 3.75 | 0.78 | 1.02 | 0.63 | 0.43 | 0.77 | 0.95 | 0.81 | 0.43 | 0.54 | 2.02 | 2.23 | 2.67 | 0 | 3.72 | 1.38 |
| 3.85 | 0.74 | 0.91 | 0.74 | 0.51 | 0.93 | 0.82 | 0.84 | 0.60 | 0.52 | 1.71 | 2.11 | 2.28 | 0 | 2.98 | 1.48 |
| 3.95 | 0.71 | 0.85 | 0.92 | 0.81 | 1.00 | 0.76 | 0.98 | 0.58 | 0.56 | 1.32 | 2.89 | 2.02 | 0 | 1.86 | 1.82 |
| 4.05 | 0.74 | 0.81 | 1.04 | 1.10 | 1.12 | 0.75 | 0.95 | 0.73 | 0.57 | 0.99 | 2.48 | 1.89 | 0 | 0.85 | 2.13 |
| 4.15 | 0.79 | 0.72 | 1.21 | 1.47 | 1.16 | 0.78 | 0.96 | 0.82 | 0.54 | 0.69 | 2.10 | 1.67 | 0 | 0.94 | 1.80 |
| 4.25 | 0.78 | 0.77 | 1.23 | 1.52 | 1.25 | 0.88 | 0.91 | 0.83 | 0.54 | 0.61 | 2.00 | 1.54 | 0 | 1.01 | 1.63 |
| 4.35 | 0.80 | 0.85 | 1.26 | 1.41 | 1.30 | 0.85 | 0.84 | 1.04 | 0.54 | 0.39 | 1.09 | 1.41 | 0 | 1.18 | 1.30 |
| 4.45 | 0.79 | 0.91 | 1.26 | 1.15 | 1.36 | 0.86 | 0.91 | 1.06 | 0.67 | 0.18 | 0.91 | 1.22 | 0 | 1.21 | 1.00 |
| 4.55 | 0.76 | 0.95 | 1.28 | 1.07 | 1.27 | 0.93 | 0.92 | 1.32 | 0.77 | 0.24 | 0.50 | 0.92 | 0 | 1.11 | 0.54 |
| 4.65 | 0.77 | 0.97 | 1.34 | 1.26 | 1.37 | 0.84 | 0.97 | 1.26 | 0.90 | 0.20 | 0.22 | 0.77 | 0 | 0.94 | 0.35 |
| 4.75 | 0.81 | 0.92 | 1.47 | 1.42 | 1.33 | 0.82 | 1.07 | 1.77 | 1.05 | 0.23 | 0.04 | 0.57 | 0 | 0.57 | 0.31 |
| 4.85 | 0.80 | 0.92 | 1.49 | 1.42 | 1.28 | 0.69 | 0.97 | 1.89 | 1.17 | 0.26 | 0.03 | 0.40 | 0 | 0.40 | 0.33 |
| 4.95 | 0.83 | 0.89 | 1.44 | 1.51 | 1.13 | 0.76 | 0.99 | 2.34 | 1.36 | 0.40 | 0.04 | 0.34 | 0 | 0.29 | 0.43 |
| 5.05 | 0.87 | 0.92 | 1.42 | 1.30 | 1.13 | 0.94 | 1.09 | 2.24 | 1.41 | 0.53 | 0.04 | 0.24 | 0 | 0.28 | 0.52 |
| 5.15 | 0.96 | 0.94 | 1.27 | 1.02 | 0.96 | 0.89 | 1.02 | 2.34 | 1.45 | 0.63 | 0 | 0.21 | 0.11 | 0.30 | 0.68 |
| 5.25 | 1.03 | 0.96 | 1.20 | 0.84 | 1.02 | 1.02 | 1.00 | 2.08 | 1.44 | 0.78 | 0.03 | 0.15 | 0.33 | 0.63 | 0.83 |
| 5.35 | 1.10 | 1.00 | 1.17 | 0.69 | 0.91 | 1.13 | 0.98 | 1.61 | 1.40 | 0.98 | 0.14 | 0.13 | 1.49 | 0.73 | 0.95 |
| 5.45 | 1.14 | 1.08 | 1.08 | 0.46 | 0.92 | 1.23 | 0.97 | 1.66 | 1.33 | 1.26 | 0.18 | 0.12 | 2.76 | 0.68 | 1.10 |
| 5.55 | 1.29 | 1.08 | 1.04 | 0.49 | 0.84 | 1.22 | 0.95 | 1.25 | 1.29 | 1.51 | 0.29 | 0.14 | 6.90 | 0.49 | 1.36 |
| 5.65 | 1.28 | 1.14 | 0.92 | 0.48 | 0.81 | 1.23 | 0.93 | 1.13 | 1.08 | 1.61 | 0.50 | 0.19 | 5.80 | 0.46 | 1.51 |
| 5.75 | 1.23 | 1.19 | 0.85 | 0.51 | 0.78 | 1.29 | 0.86 | 0.87 | 1.07 | 1.26 | 0.76 | 0.30 | 6.16 | 0.45 | 1.28 |
| 5.85 | 1.23 | 1.15 | 0.81 | 0.59 | 0.79 | 1.20 | 0.91 | 0.83 | 1.04 | 0.97 | 1.01 | 0.50 | 3.39 | 0.41 | 1.16 |
| 5.95 | 1.16 | 1.15 | 0.81 | 0.67 | 0.81 | 1.17 | 0.89 | 0.84 | 1.01 | 0.76 | 1.22 | 0.71 | 1.29 | 0.28 | 1.07 |

At 1225 K:

| r (Å) | O–O | O–F | O–Cd | O–Pb | O–Bi | F–F | F–Cd | F–Pb | F–Bi | Cd–Cd | Cd–Pb | Cd–Bi | Pb–Pb | Pb–Bi | Bi–Bi |
| --- | --- | --- | --- | --- | --- | --- | --- | --- | --- | --- | --- | --- | --- | --- | --- |
| 1.15 | 1.58 | 0 | 0 | 0 | 0 | 0 | 0 | 0 | 0 | 0 | 0 | 0 | 0 | 0 | 0 |
| 1.25 | 2.45 | 0 | 0 | 0 | 0 | 0 | 0 | 0 | 0 | 0 | 0 | 0 | 0 | 0 | 0 |
| 1.35 | 0.02 | 0 | 0 | 0 | 0 | 0 | 0 | 0 | 0 | 0 | 0 | 0 | 0 | 0 | 0 |
| 1.45 | 0 | 0 | 0 | 0 | 0 | 0 | 0 | 0 | 0 | 0 | 0 | 0 | 0 | 0 | 0 |
| 1.55 | 0 | 0 | 0 | 0 | 0 | 0 | 0 | 0 | 0 | 0 | 0 | 0 | 0 | 0 | 0 |
| 1.65 | 0 | 0 | 0 | 0 | 0 | 0 | 0 | 0 | 0 | 0 | 0 | 0 | 0 | 0 | 0 |
| 1.75 | 0 | 0 | 0 | 0 | 0 | 0 | 0 | 0 | 0 | 0 | 0 | 0 | 0 | 0 | 0 |
| 1.85 | 0 | 0 | 0.03 | 0.10 | 0.14 | 0 | 0.12 | 0 | 0 | 0 | 0 | 0 | 0 | 0 | 0 |
| 1.95 | 0 | 0 | 0.33 | 1.73 | 2.02 | 0 | 1.55 | 0.07 | 0.08 | 0 | 0 | 0 | 0 | 0 | 0 |
| 2.05 | 0 | 0.01 | 1.56 | 6.99 | 5.10 | 0 | 4.66 | 0.19 | 0.47 | 0 | 0 | 0 | 0 | 0 | 0 |
| 2.15 | 0.01 | 0.03 | 3.35 | 9.37 | 5.95 | 0.02 | 6.82 | 0.74 | 1.18 | 0 | 0 | 0 | 0 | 0 | 0 |
| 2.25 | 0.04 | 0.12 | 3.85 | 6.82 | 3.58 | 0.09 | 6.12 | 0.58 | 1.75 | 0 | 0 | 0 | 0 | 0 | 0 |
| 2.35 | 0.09 | 0.21 | 3.11 | 3.56 | 2.11 | 0.21 | 4.05 | 0.19 | 1.56 | 0 | 0 | 0 | 0 | 0 | 0 |
| 2.45 | 0.25 | 0.42 | 2.11 | 1.86 | 1.05 | 0.65 | 2.35 | 0.13 | 1.72 | 0 | 0 | 0 | 0 | 0 | 0 |
| 2.55 | 0.68 | 0.76 | 1.53 | 0.69 | 0.78 | 0.89 | 1.59 | 0.21 | 1.44 | 0 | 0 | 0 | 0 | 0 | 0 |
| 2.65 | 1.27 | 1.05 | 1.01 | 0.42 | 0.58 | 1.36 | 1.17 | 0.16 | 1.39 | 0.02 | 0 | 0 | 0 | 0 | 0 |
| 2.75 | 1.78 | 1.39 | 0.72 | 0.31 | 0.47 | 1.53 | 0.87 | 0.43 | 1.13 | 0 | 0 | 0 | 0 | 0 | 0 |
| 2.85 | 2.00 | 1.66 | 0.57 | 0.19 | 0.46 | 1.99 | 0.61 | 0.23 | 0.99 | 0.12 | 0 | 0.01 | 0 | 0 | 0 |
| 2.95 | 2.07 | 1.60 | 0.49 | 0.20 | 0.45 | 1.79 | 0.47 | 0.12 | 0.91 | 0.28 | 0.11 | 0.07 | 0 | 0 | 0 |
| 3.05 | 1.96 | 1.65 | 0.47 | 0.22 | 0.48 | 1.88 | 0.54 | 0.29 | 0.72 | 0.79 | 0.28 | 0.25 | 0 | 0 | 0.07 |
| 3.15 | 1.74 | 1.52 | 0.43 | 0.21 | 0.55 | 1.80 | 0.56 | 0.35 | 0.68 | 0.86 | 0.55 | 0.68 | 0 | 0.38 | 0.41 |
| 3.25 | 1.53 | 1.38 | 0.44 | 0.19 | 0.52 | 1.81 | 0.51 | 0.41 | 0.63 | 1.34 | 0.97 | 1.29 | 0 | 1.11 | 0.92 |
| 3.35 | 1.35 | 1.31 | 0.50 | 0.37 | 0.57 | 1.52 | 0.53 | 0.34 | 0.55 | 2.06 | 2.14 | 2.19 | 0 | 3.13 | 1.38 |
| 3.45 | 1.17 | 1.22 | 0.44 | 0.19 | 0.60 | 1.44 | 0.64 | 0.29 | 0.53 | 2.37 | 2.51 | 2.61 | 0 | 3.30 | 1.64 |
| 3.55 | 1.01 | 1.14 | 0.52 | 0.34 | 0.64 | 1.51 | 0.63 | 0.42 | 0.46 | 2.60 | 4.18 | 2.92 | 0 | 4.64 | 1.62 |
| 3.65 | 0.92 | 1.08 | 0.56 | 0.41 | 0.73 | 1.28 | 0.74 | 0.44 | 0.51 | 2.38 | 3.53 | 2.87 | 0 | 5.05 | 1.32 |
| 3.75 | 0.83 | 0.95 | 0.67 | 0.55 | 0.83 | 1.25 | 0.77 | 0.36 | 0.58 | 2.13 | 3.52 | 2.73 | 0 | 3.81 | 1.55 |
| 3.85 | 0.82 | 0.95 | 0.75 | 0.63 | 0.87 | 1.03 | 0.76 | 0.49 | 0.63 | 1.73 | 3.17 | 2.31 | 0 | 3.66 | 1.50 |
| 3.95 | 0.82 | 0.88 | 0.84 | 0.91 | 1.05 | 0.99 | 0.83 | 0.60 | 0.60 | 1.53 | 2.68 | 2.19 | 0 | 2.41 | 1.79 |
| 4.05 | 0.83 | 0.90 | 0.92 | 1.12 | 1.06 | 1.01 | 0.88 | 0.60 | 0.64 | 1.36 | 2.59 | 1.90 | 0 | 1.60 | 1.85 |
| 4.15 | 0.87 | 0.80 | 1.09 | 1.12 | 1.24 | 1.02 | 0.89 | 0.78 | 0.66 | 1.08 | 2.36 | 1.72 | 0 | 1.00 | 1.53 |
| 4.25 | 0.85 | 0.90 | 1.10 | 1.24 | 1.25 | 1.00 | 0.93 | 0.89 | 0.69 | 0.73 | 1.52 | 1.47 | 0 | 1.01 | 1.41 |
| 4.35 | 0.85 | 0.90 | 1.13 | 1.21 | 1.21 | 1.04 | 0.89 | 1.19 | 0.81 | 0.63 | 0.83 | 1.15 | 0 | 0.77 | 1.30 |
| 4.45 | 0.79 | 0.94 | 1.25 | 1.22 | 1.22 | 0.94 | 0.92 | 1.00 | 0.83 | 0.43 | 0.83 | 1.06 | 0 | 0.62 | 1.10 |
| 4.55 | 0.74 | 0.92 | 1.25 | 1.28 | 1.29 | 1.04 | 0.95 | 1.09 | 0.91 | 0.43 | 0.72 | 0.91 | 0 | 0.79 | 0.85 |
| 4.65 | 0.78 | 0.94 | 1.30 | 1.23 | 1.33 | 0.81 | 1.00 | 1.44 | 1.11 | 0.36 | 0.27 | 0.75 | 0 | 0.74 | 0.76 |
| 4.75 | 0.79 | 0.92 | 1.34 | 1.23 | 1.37 | 0.98 | 1.05 | 1.49 | 1.03 | 0.39 | 0.16 | 0.62 | 0 | 0.61 | 0.75 |
| 4.85 | 0.80 | 0.86 | 1.32 | 1.51 | 1.30 | 0.88 | 0.99 | 1.69 | 1.23 | 0.42 | 0.07 | 0.54 | 0.14 | 0.72 | 0.65 |
| 4.95 | 0.88 | 0.90 | 1.34 | 1.46 | 1.19 | 0.91 | 0.97 | 1.59 | 1.26 | 0.45 | 0.14 | 0.46 | 0 | 0.56 | 0.64 |
| 5.05 | 0.89 | 0.90 | 1.29 | 1.31 | 1.16 | 0.87 | 1.03 | 2.02 | 1.16 | 0.54 | 0.04 | 0.38 | 0.88 | 0.46 | 0.70 |
| 5.15 | 0.94 | 0.91 | 1.21 | 1.11 | 1.10 | 0.92 | 1.03 | 1.73 | 1.22 | 0.56 | 0.07 | 0.37 | 0.60 | 0.55 | 0.77 |
| 5.25 | 1.01 | 0.92 | 1.15 | 1.04 | 1.05 | 1.00 | 1.04 | 1.60 | 1.10 | 0.61 | 0.13 | 0.30 | 1.28 | 0.57 | 0.82 |
| 5.35 | 1.11 | 0.99 | 1.11 | 0.84 | 0.97 | 0.93 | 0.99 | 1.73 | 1.17 | 0.78 | 0.14 | 0.29 | 2.02 | 0.43 | 0.92 |
| 5.45 | 1.16 | 1.02 | 1.03 | 0.85 | 1.02 | 1.04 | 1.02 | 1.37 | 1.12 | 0.93 | 0.17 | 0.33 | 3.14 | 0.42 | 1.04 |
| 5.55 | 1.19 | 1.01 | 1.03 | 0.86 | 0.95 | 0.96 | 1.04 | 1.36 | 1.15 | 1.11 | 0.28 | 0.33 | 4.93 | 0.44 | 1.10 |
| 5.65 | 1.18 | 1.12 | 0.98 | 0.74 | 0.93 | 1.04 | 0.98 | 1.36 | 1.06 | 1.19 | 0.37 | 0.40 | 4.05 | 0.45 | 1.11 |
| 5.75 | 1.20 | 1.09 | 0.90 | 0.80 | 0.89 | 1.00 | 0.99 | 1.03 | 1.09 | 0.94 | 0.42 | 0.50 | 3.70 | 0.29 | 1.16 |
| 5.85 | 1.18 | 1.09 | 0.86 | 0.74 | 0.89 | 0.95 | 1.02 | 0.82 | 1.07 | 0.97 | 0.74 | 0.57 | 4.23 | 0.40 | 1.12 |
| 5.95 | 1.16 | 1.12 | 0.84 | 0.78 | 0.84 | 1.04 | 1.00 | 0.87 | 1.01 | 0.83 | 0.98 | 0.70 | 2.64 | 0.29 | 1.03 |

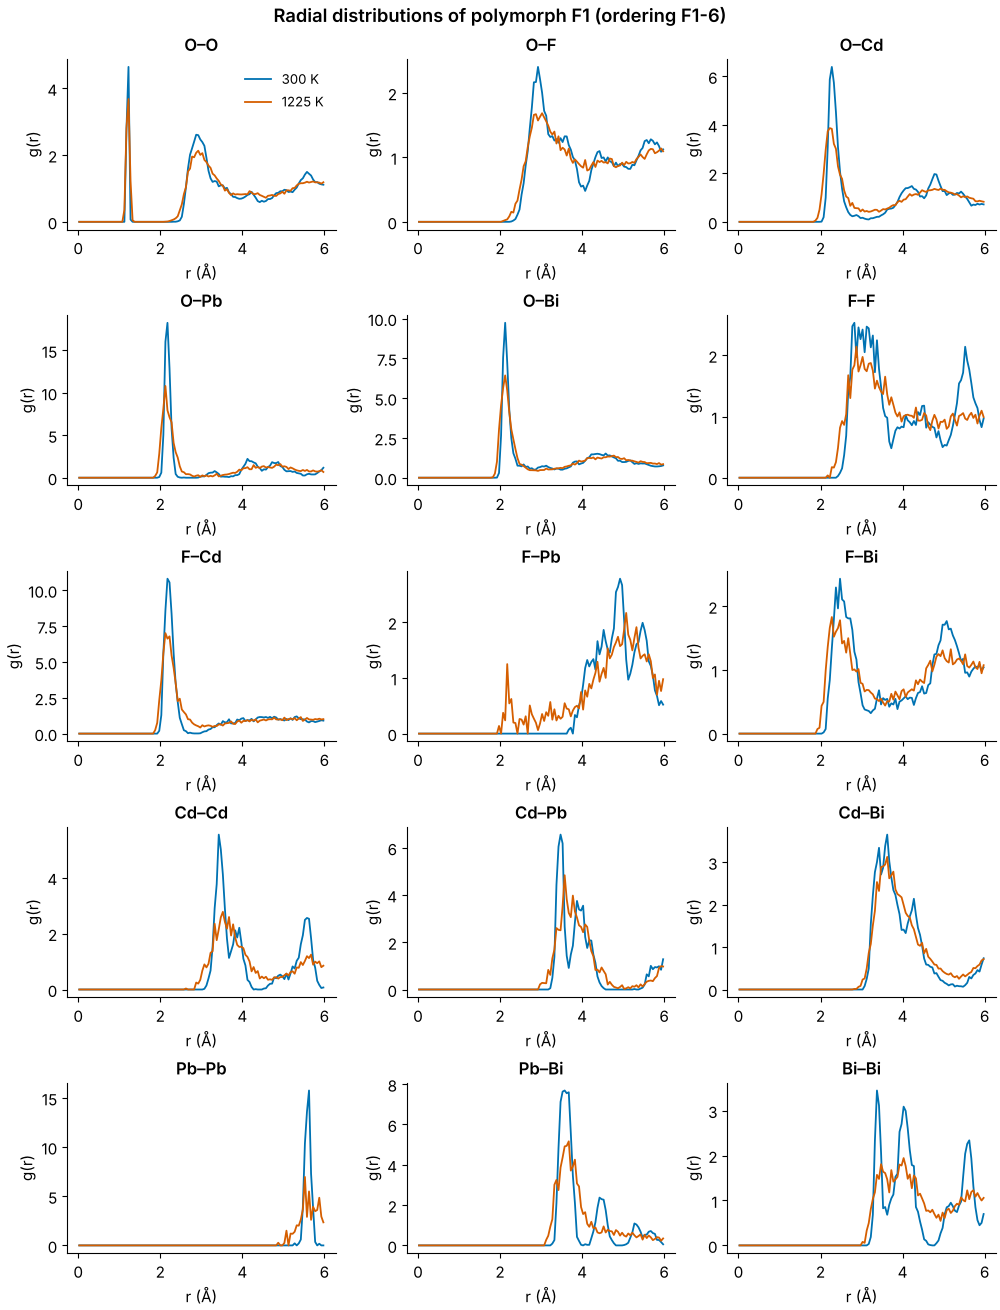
The radial distribution of each pair of elements in polymorph F1 (ordering F1-6), at 300 and 1225 K.

The number of neighbours is the integral of 4πr²ρ g(r) out to the minimum after the first peak, on the finer steps. A peak under 0.8 doesn't count, and a pair is left out unless g(r), smoothed, then falls to under 1 and under 0.6 of the peak within the range gathered.

| T (K) | Pair | Peak (Å) | Height | Minimum (Å) | Of the second round the first | Of the first round the second |
| --- | --- | --- | --- | --- | --- | --- |
| 300 | O–O | 1.23 | 4.6 | 1.45 | 0.22 | 0.22 |
| 525 | O–O | 1.23 | 4.2 | 1.45 | 0.22 | 0.22 |
| 750 | O–O | 1.23 | 3.7 | 1.50 | 0.22 | 0.22 |
| 1000 | O–O | 1.23 | 3.2 | 1.50 | 0.22 | 0.22 |
| 1225 | O–O | 1.23 | 3.7 | 1.50 | 0.22 | 0.22 |
| 300 | O–F | 2.93 | 2.4 | 4.10 | 2.94 | 8.81 |
| 525 | O–F | 2.93 | 2.1 | 4.10 | 2.91 | 8.74 |
| 750 | O–F | 2.93 | 2.0 | 4.10 | 2.89 | 8.66 |
| 1000 | O–F | 2.98 | 1.8 | 4.20 | 3.05 | 9.15 |
| 1225 | O–F | 3.03 | 1.7 | 4.15 | 2.74 | 8.21 |
| 300 | O–Cd | 2.27 | 6.4 | 3.20 | 1.18 | 4.24 |
| 525 | O–Cd | 2.27 | 5.5 | 3.25 | 1.19 | 4.30 |
| 750 | O–Cd | 2.27 | 4.8 | 3.20 | 1.18 | 4.24 |
| 1000 | O–Cd | 2.27 | 4.2 | 3.20 | 1.17 | 4.20 |
| 1225 | O–Cd | 2.23 | 3.9 | 3.20 | 1.17 | 4.20 |
| 300 | O–Pb | 2.18 | 18.2 | 2.75 | 0.33 | 6.00 |
| 525 | O–Pb | 2.18 | 14.4 | 2.80 | 0.33 | 6.00 |
| 750 | O–Pb | 2.18 | 13.6 | 2.75 | 0.33 | 6.00 |
| 1000 | O–Pb | 2.18 | 11.2 | 2.95 | 0.34 | 6.11 |
| 1225 | O–Pb | 2.12 | 10.8 | 3.20 | 0.34 | 6.04 |
| 300 | O–Bi | 2.12 | 9.7 | 3.50 | 2.01 | 6.02 |
| 525 | O–Bi | 2.12 | 8.5 | 2.90 | 1.47 | 4.40 |
| 750 | O–Bi | 2.12 | 7.3 | 2.85 | 1.43 | 4.30 |
| 1000 | O–Bi | 2.12 | 6.9 | 3.45 | 1.90 | 5.70 |
| 1225 | O–Bi | 2.12 | 6.4 | 2.95 | 1.39 | 4.16 |
| 300 | F–F | 3.12 | 2.5 | 3.75 | 2.75 | 2.75 |
| 525 | F–F | 3.12 | 2.4 | 5.05 | 5.53 | 5.53 |
| 750 | F–F | 3.08 | 2.3 | 4.80 | 4.94 | 4.94 |
| 1000 | F–F | 3.23 | 2.3 | 4.90 | 5.04 | 5.04 |
| 1225 | F–F | 2.88 | 2.1 | 5.10 | 5.65 | 5.65 |
| 300 | F–Cd | 2.18 | 10.8 | 2.90 | 1.67 | 2.00 |
| 525 | F–Cd | 2.18 | 10.1 | 2.95 | 1.68 | 2.01 |
| 750 | F–Cd | 2.12 | 8.4 | 2.95 | 1.70 | 2.04 |
| 1000 | F–Cd | 2.18 | 7.5 | 2.95 | 1.71 | 2.05 |
| 1225 | F–Cd | 2.12 | 7.0 | 3.00 | 1.65 | 1.98 |
| 300 | F–Bi | 2.48 | 2.4 | 3.25 | 1.31 | 1.31 |
| 525 | F–Bi | 2.53 | 2.0 | 3.25 | 1.29 | 1.29 |
| 750 | F–Bi | 2.48 | 2.0 | 3.90 | 1.86 | 1.86 |
| 1000 | F–Bi | 2.58 | 1.8 | 3.90 | 1.88 | 1.88 |
| 1225 | F–Bi | 2.27 | 1.8 | 3.60 | 1.46 | 1.46 |
| 300 | Cd–Cd | 3.43 | 5.5 | 4.40 | 3.20 | 3.20 |
| 525 | Cd–Cd | 3.43 | 4.1 | 4.50 | 3.21 | 3.21 |
| 750 | Cd–Cd | 3.53 | 3.6 | 4.60 | 3.25 | 3.25 |
| 1000 | Cd–Cd | 3.43 | 3.1 | 4.70 | 3.34 | 3.34 |
| 1225 | Cd–Cd | 3.53 | 2.8 | 4.70 | 3.31 | 3.31 |
| 750 | Cd–Pb | 3.53 | 4.6 | 4.90 | 1.00 | 5.00 |
| 1225 | Cd–Pb | 3.58 | 4.8 | 5.10 | 1.00 | 5.02 |
| 525 | Cd–Bi | 3.48 | 3.4 | 5.40 | 6.37 | 5.31 |
| 750 | Cd–Bi | 3.53 | 3.3 | 5.30 | 6.31 | 5.26 |
| 1000 | Cd–Bi | 3.48 | 3.0 | 5.45 | 6.39 | 5.33 |
| 1225 | Cd–Bi | 3.62 | 3.1 | 5.40 | 6.22 | 5.18 |
| 300 | Pb–Bi | 3.58 | 7.7 | 4.10 | 5.01 | 0.83 |
| 525 | Pb–Bi | 3.48 | 7.4 | 4.10 | 5.00 | 0.83 |
| 750 | Pb–Bi | 3.58 | 6.7 | 4.10 | 5.01 | 0.83 |
| 1000 | Pb–Bi | 3.53 | 6.5 | 5.00 | 7.01 | 1.17 |
| 1225 | Pb–Bi | 3.68 | 5.2 | 5.80 | 7.84 | 1.31 |
| 300 | Bi–Bi | 3.38 | 3.4 | 3.65 | 1.13 | 1.13 |
| 525 | Bi–Bi | 3.43 | 2.7 | 3.70 | 1.22 | 1.22 |

#### Vibrational spectra

Each element's spectrum is the power of the Fourier transform of its velocities, in overlapping windows of 4 ps, with the frequencies corrected for the time step. For comparison the 648 harmonic modes of the same box were found at 0 K by finite displacements, up to 47.6 THz, and none is imaginary beyond 0.3i THz. The difference between the two is from expansion and anharmonic motion.

The spectrum of O in 1/THz, smoothed by a Gaussian of σ = 0.60 THz, up to 54.5 THz and without the empty rows:

| THz | Harmonic | 300 K | 525 K | 750 K | 1000 K | 1225 K |
| --- | --- | --- | --- | --- | --- | --- |
| 0.50 | 0.007 | 0.015 | 0.015 | 0.015 | 0.014 | 0.020 |
| 1.50 | 0.034 | 0.042 | 0.044 | 0.044 | 0.039 | 0.049 |
| 2.50 | 0.055 | 0.053 | 0.055 | 0.057 | 0.055 | 0.064 |
| 3.50 | 0.059 | 0.054 | 0.054 | 0.057 | 0.057 | 0.062 |
| 4.50 | 0.055 | 0.051 | 0.050 | 0.053 | 0.051 | 0.052 |
| 5.50 | 0.046 | 0.045 | 0.047 | 0.049 | 0.049 | 0.049 |
| 6.50 | 0.043 | 0.045 | 0.048 | 0.048 | 0.049 | 0.051 |
| 7.50 | 0.049 | 0.049 | 0.050 | 0.050 | 0.052 | 0.052 |
| 8.50 | 0.049 | 0.049 | 0.050 | 0.050 | 0.053 | 0.052 |
| 9.50 | 0.046 | 0.052 | 0.051 | 0.053 | 0.055 | 0.052 |
| 10.50 | 0.058 | 0.059 | 0.054 | 0.054 | 0.057 | 0.053 |
| 11.50 | 0.058 | 0.061 | 0.055 | 0.055 | 0.058 | 0.054 |
| 12.50 | 0.060 | 0.063 | 0.060 | 0.058 | 0.058 | 0.055 |
| 13.50 | 0.063 | 0.064 | 0.061 | 0.059 | 0.057 | 0.054 |
| 14.50 | 0.059 | 0.060 | 0.060 | 0.055 | 0.057 | 0.051 |
| 15.50 | 0.063 | 0.059 | 0.059 | 0.053 | 0.055 | 0.048 |
| 16.50 | 0.061 | 0.054 | 0.055 | 0.051 | 0.048 | 0.044 |
| 17.50 | 0.054 | 0.047 | 0.048 | 0.042 | 0.038 | 0.036 |
| 18.50 | 0.035 | 0.028 | 0.028 | 0.025 | 0.022 | 0.026 |
| 19.50 | 0.007 | 0.009 | 0.010 | 0.011 | 0.011 | 0.016 |
| 20.50 | 0.000 | 0.003 | 0.004 | 0.005 | 0.006 | 0.008 |
| 21.50 | 0.000 | 0.001 | 0.002 | 0.003 | 0.004 | 0.005 |
| 22.50 | 0.000 | 0.001 | 0.001 | 0.002 | 0.002 | 0.003 |
| 23.50 | 0.000 | 0.001 | 0.001 | 0.001 | 0.002 | 0.002 |
| 24.50 | 0.000 | 0.000 | 0.001 | 0.001 | 0.001 | 0.002 |
| 25.50 | 0.000 | 0.000 | 0.001 | 0.001 | 0.001 | 0.001 |
| 26.50 | 0.000 | 0.000 | 0.000 | 0.001 | 0.001 | 0.001 |
| 27.50 | 0.000 | 0.000 | 0.000 | 0.000 | 0.001 | 0.001 |
| 28.50 | 0.000 | 0.000 | 0.000 | 0.000 | 0.001 | 0.001 |
| 29.50 | 0.000 | 0.000 | 0.000 | 0.000 | 0.000 | 0.001 |
| 41.50 | 0.000 | 0.000 | 0.000 | 0.000 | 0.001 | 0.000 |
| 42.50 | 0.000 | 0.000 | 0.000 | 0.001 | 0.001 | 0.001 |
| 43.50 | 0.000 | 0.000 | 0.001 | 0.002 | 0.003 | 0.002 |
| 44.50 | 0.000 | 0.001 | 0.001 | 0.004 | 0.004 | 0.003 |
| 45.50 | 0.000 | 0.001 | 0.003 | 0.008 | 0.008 | 0.005 |
| 46.50 | 0.006 | 0.007 | 0.008 | 0.013 | 0.011 | 0.006 |
| 47.50 | 0.025 | 0.016 | 0.012 | 0.011 | 0.009 | 0.006 |
| 48.50 | 0.006 | 0.005 | 0.004 | 0.005 | 0.005 | 0.004 |
| 49.50 | 0.000 | 0.001 | 0.002 | 0.002 | 0.002 | 0.002 |
| 50.50 | 0.000 | 0.000 | 0.001 | 0.001 | 0.001 | 0.001 |

The spectrum of F in 1/THz, smoothed by a Gaussian of σ = 0.60 THz, up to 54.5 THz and without the empty rows:

| THz | Harmonic | 300 K | 525 K | 750 K | 1000 K | 1225 K |
| --- | --- | --- | --- | --- | --- | --- |
| 0.50 | 0.008 | 0.011 | 0.013 | 0.015 | 0.018 | 0.031 |
| 1.50 | 0.032 | 0.042 | 0.046 | 0.051 | 0.057 | 0.065 |
| 2.50 | 0.065 | 0.080 | 0.086 | 0.089 | 0.097 | 0.095 |
| 3.50 | 0.119 | 0.119 | 0.120 | 0.118 | 0.118 | 0.118 |
| 4.50 | 0.130 | 0.120 | 0.121 | 0.120 | 0.111 | 0.116 |
| 5.50 | 0.108 | 0.104 | 0.107 | 0.107 | 0.099 | 0.100 |
| 6.50 | 0.100 | 0.090 | 0.089 | 0.090 | 0.085 | 0.083 |
| 7.50 | 0.081 | 0.074 | 0.074 | 0.071 | 0.074 | 0.072 |
| 8.50 | 0.070 | 0.067 | 0.064 | 0.062 | 0.067 | 0.063 |
| 9.50 | 0.062 | 0.066 | 0.064 | 0.062 | 0.063 | 0.058 |
| 10.50 | 0.077 | 0.070 | 0.065 | 0.059 | 0.058 | 0.051 |
| 11.50 | 0.065 | 0.060 | 0.054 | 0.050 | 0.048 | 0.041 |
| 12.50 | 0.037 | 0.039 | 0.036 | 0.037 | 0.035 | 0.031 |
| 13.50 | 0.021 | 0.023 | 0.022 | 0.024 | 0.023 | 0.022 |
| 14.50 | 0.011 | 0.013 | 0.013 | 0.014 | 0.015 | 0.015 |
| 15.50 | 0.006 | 0.008 | 0.009 | 0.009 | 0.010 | 0.010 |
| 16.50 | 0.004 | 0.005 | 0.006 | 0.007 | 0.007 | 0.007 |
| 17.50 | 0.003 | 0.003 | 0.004 | 0.004 | 0.005 | 0.005 |
| 18.50 | 0.001 | 0.002 | 0.002 | 0.003 | 0.003 | 0.004 |
| 19.50 | 0.000 | 0.001 | 0.001 | 0.002 | 0.002 | 0.002 |
| 20.50 | 0.000 | 0.000 | 0.001 | 0.001 | 0.001 | 0.002 |
| 21.50 | 0.000 | 0.000 | 0.001 | 0.001 | 0.001 | 0.001 |
| 22.50 | 0.000 | 0.000 | 0.000 | 0.001 | 0.001 | 0.001 |
| 23.50 | 0.000 | 0.000 | 0.000 | 0.000 | 0.001 | 0.001 |

The spectrum of Cd in 1/THz, smoothed by a Gaussian of σ = 0.60 THz, up to 54.5 THz and without the empty rows:

| THz | Harmonic | 300 K | 525 K | 750 K | 1000 K | 1225 K |
| --- | --- | --- | --- | --- | --- | --- |
| 0.50 | 0.032 | 0.036 | 0.037 | 0.040 | 0.049 | 0.084 |
| 1.50 | 0.120 | 0.132 | 0.139 | 0.147 | 0.164 | 0.194 |
| 2.50 | 0.216 | 0.232 | 0.230 | 0.236 | 0.244 | 0.225 |
| 3.50 | 0.232 | 0.235 | 0.226 | 0.220 | 0.211 | 0.178 |
| 4.50 | 0.167 | 0.157 | 0.158 | 0.157 | 0.139 | 0.122 |
| 5.50 | 0.108 | 0.093 | 0.093 | 0.087 | 0.076 | 0.071 |
| 6.50 | 0.041 | 0.036 | 0.037 | 0.035 | 0.033 | 0.033 |
| 7.50 | 0.017 | 0.016 | 0.017 | 0.016 | 0.017 | 0.019 |
| 8.50 | 0.014 | 0.012 | 0.012 | 0.011 | 0.013 | 0.013 |
| 9.50 | 0.011 | 0.011 | 0.011 | 0.010 | 0.011 | 0.011 |
| 10.50 | 0.012 | 0.011 | 0.011 | 0.010 | 0.010 | 0.009 |
| 11.50 | 0.011 | 0.010 | 0.009 | 0.008 | 0.008 | 0.007 |
| 12.50 | 0.006 | 0.006 | 0.006 | 0.006 | 0.006 | 0.006 |
| 13.50 | 0.003 | 0.003 | 0.003 | 0.004 | 0.004 | 0.004 |
| 14.50 | 0.002 | 0.002 | 0.002 | 0.002 | 0.003 | 0.003 |
| 15.50 | 0.001 | 0.001 | 0.002 | 0.002 | 0.002 | 0.002 |
| 16.50 | 0.001 | 0.001 | 0.001 | 0.001 | 0.002 | 0.002 |
| 17.50 | 0.001 | 0.001 | 0.001 | 0.001 | 0.001 | 0.001 |
| 18.50 | 0.000 | 0.001 | 0.001 | 0.001 | 0.001 | 0.001 |
| 19.50 | 0.000 | 0.000 | 0.000 | 0.000 | 0.001 | 0.001 |
| 20.50 | 0.000 | 0.000 | 0.000 | 0.000 | 0.000 | 0.001 |

The spectrum of Pb in 1/THz, smoothed by a Gaussian of σ = 0.60 THz, up to 54.5 THz and without the empty rows:

| THz | Harmonic | 300 K | 525 K | 750 K | 1000 K | 1225 K |
| --- | --- | --- | --- | --- | --- | --- |
| 0.50 | 0.042 | 0.044 | 0.045 | 0.046 | 0.051 | 0.080 |
| 1.50 | 0.129 | 0.141 | 0.148 | 0.150 | 0.161 | 0.180 |
| 2.50 | 0.198 | 0.200 | 0.213 | 0.212 | 0.219 | 0.204 |
| 3.50 | 0.196 | 0.202 | 0.192 | 0.195 | 0.194 | 0.178 |
| 4.50 | 0.165 | 0.166 | 0.162 | 0.169 | 0.155 | 0.144 |
| 5.50 | 0.121 | 0.106 | 0.106 | 0.101 | 0.093 | 0.083 |
| 6.50 | 0.045 | 0.043 | 0.043 | 0.039 | 0.039 | 0.037 |
| 7.50 | 0.026 | 0.024 | 0.021 | 0.019 | 0.019 | 0.021 |
| 8.50 | 0.015 | 0.015 | 0.014 | 0.013 | 0.012 | 0.012 |
| 9.50 | 0.009 | 0.010 | 0.010 | 0.009 | 0.009 | 0.008 |
| 10.50 | 0.008 | 0.009 | 0.008 | 0.007 | 0.007 | 0.007 |
| 11.50 | 0.007 | 0.007 | 0.006 | 0.006 | 0.006 | 0.006 |
| 12.50 | 0.006 | 0.006 | 0.006 | 0.006 | 0.006 | 0.006 |
| 13.50 | 0.005 | 0.006 | 0.005 | 0.005 | 0.005 | 0.005 |
| 14.50 | 0.004 | 0.005 | 0.005 | 0.005 | 0.005 | 0.005 |
| 15.50 | 0.005 | 0.005 | 0.005 | 0.004 | 0.005 | 0.004 |
| 16.50 | 0.005 | 0.004 | 0.004 | 0.004 | 0.003 | 0.003 |
| 17.50 | 0.003 | 0.003 | 0.003 | 0.003 | 0.002 | 0.003 |
| 18.50 | 0.001 | 0.001 | 0.001 | 0.001 | 0.001 | 0.002 |
| 19.50 | 0.000 | 0.000 | 0.001 | 0.001 | 0.001 | 0.001 |
| 20.50 | 0.000 | 0.000 | 0.000 | 0.000 | 0.001 | 0.001 |

The spectrum of Bi in 1/THz, smoothed by a Gaussian of σ = 0.60 THz, up to 54.5 THz and without the empty rows:

| THz | Harmonic | 300 K | 525 K | 750 K | 1000 K | 1225 K |
| --- | --- | --- | --- | --- | --- | --- |
| 0.50 | 0.064 | 0.080 | 0.077 | 0.084 | 0.091 | 0.116 |
| 1.50 | 0.227 | 0.239 | 0.245 | 0.248 | 0.246 | 0.249 |
| 2.50 | 0.251 | 0.238 | 0.248 | 0.235 | 0.232 | 0.218 |
| 3.50 | 0.155 | 0.148 | 0.144 | 0.145 | 0.151 | 0.143 |
| 4.50 | 0.112 | 0.111 | 0.108 | 0.113 | 0.109 | 0.100 |
| 5.50 | 0.082 | 0.081 | 0.077 | 0.072 | 0.067 | 0.060 |
| 6.50 | 0.037 | 0.032 | 0.032 | 0.030 | 0.029 | 0.028 |
| 7.50 | 0.011 | 0.012 | 0.012 | 0.013 | 0.014 | 0.015 |
| 8.50 | 0.008 | 0.008 | 0.008 | 0.009 | 0.009 | 0.009 |
| 9.50 | 0.005 | 0.006 | 0.006 | 0.006 | 0.006 | 0.006 |
| 10.50 | 0.005 | 0.005 | 0.005 | 0.005 | 0.005 | 0.005 |
| 11.50 | 0.004 | 0.004 | 0.004 | 0.004 | 0.005 | 0.005 |
| 12.50 | 0.004 | 0.004 | 0.004 | 0.004 | 0.004 | 0.005 |
| 13.50 | 0.004 | 0.005 | 0.004 | 0.004 | 0.004 | 0.004 |
| 14.50 | 0.005 | 0.005 | 0.005 | 0.004 | 0.005 | 0.004 |
| 15.50 | 0.005 | 0.005 | 0.005 | 0.004 | 0.005 | 0.004 |
| 16.50 | 0.005 | 0.004 | 0.004 | 0.004 | 0.004 | 0.004 |
| 17.50 | 0.004 | 0.003 | 0.003 | 0.003 | 0.003 | 0.003 |
| 18.50 | 0.002 | 0.002 | 0.002 | 0.002 | 0.002 | 0.002 |
| 19.50 | 0.001 | 0.001 | 0.001 | 0.001 | 0.001 | 0.001 |
| 20.50 | 0.000 | 0.000 | 0.000 | 0.000 | 0.001 | 0.001 |

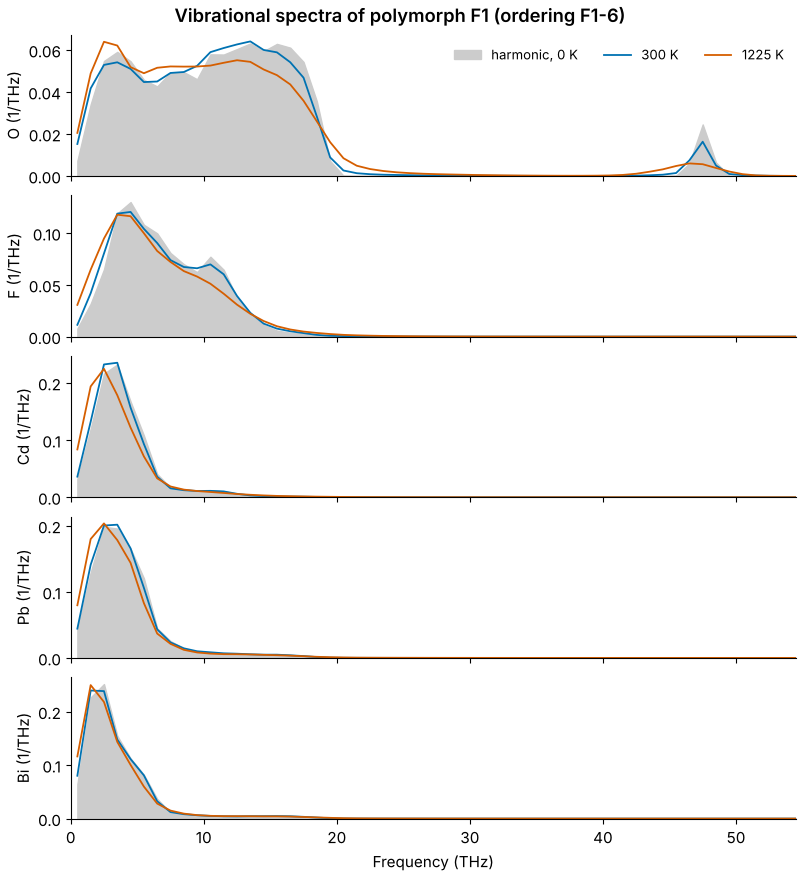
Each element's vibrational spectrum in polymorph F1 (ordering F1-6), from its velocities at 300 and 1225 K, over the harmonic spectrum of the same box at 0 K (grey). Each curve has an area of 1.

Each element's mean frequency is the first moment of its spectrum before smoothing, from 0.2 THz to a quarter above the highest harmonic mode. Broad tails count in it, so it can rise while the peaks fall. The table has it in THz, with the error from the scatter between parts of the run, and its change from the harmonic one.

| Element | Harmonic | 300 K | 525 K | 750 K | 1000 K | 1225 K |
| --- | --- | --- | --- | --- | --- | --- |
| O | 11.63 | 11.32 ± 0.02 (−2.7%) | 11.28 ± 0.07 (−3.0%) | 11.65 ± 0.10 (+0.2%) | 11.66 ± 0.04 (+0.3%) | 10.89 ± 0.07 (−6.3%) |
| F | 6.94 | 6.89 ± 0.05 (−0.7%) | 6.81 ± 0.03 (−1.9%) | 6.78 ± 0.06 (−2.3%) | 6.76 ± 0.02 (−2.6%) | 6.55 ± 0.03 (−5.7%) |
| Cd | 3.95 | 3.86 ± 0.02 (−2.3%) | 3.87 ± 0.02 (−2.2%) | 3.80 ± 0.04 (−3.8%) | 3.74 ± 0.03 (−5.5%) | 3.58 ± 0.04 (−9.6%) |
| Pb | 4.11 | 4.08 ± 0.03 (−0.6%) | 4.02 ± 0.06 (−2.2%) | 3.98 ± 0.02 (−3.1%) | 3.91 ± 0.05 (−4.8%) | 3.76 ± 0.02 (−8.5%) |
| Bi | 3.48 | 3.43 ± 0.05 (−1.3%) | 3.42 ± 0.04 (−1.7%) | 3.40 ± 0.03 (−2.2%) | 3.39 ± 0.05 (−2.5%) | 3.30 ± 0.03 (−5.2%) |

### Over the orderings

Averaged over these orderings, with their spread and their mean error in quadrature, the volume at 300 K is 15.386 ± 0.030 Å³ per atom, the volume's expansion is 46 ± 9 × 10⁻⁶/K and the heat capacity is 3.18 ± 0.05 k per atom.

## Core-level photoemission of Cd5Bi6PbO18F6, polymorph F1

A core electron's binding energy is the cost of taking it out, and has two parts. The first is the depth of its level in the ground state, which follows the electrostatic potential at the atom. The second is the energy that the other electrons gain as they screen the hole. The second's change between crystals can outweigh the first's, so both are calculated. What the hole adds to the depth is E(hole) − E(ground) + the level in that supercell + the images' correction, or in a metal less the Fermi level in place of that correction. Softer PAW files move the zero of all levels, so a supercell's level differs from that in the crystal's own cell.

The depths come from the crystal's own cell, in r²SCAN at a cutoff of 500 eV, on the structure that r²SCAN+rVV10 relaxed. They are repeated in LAK, a meta-GGA of another design, for an error bar. A level includes exchange and correlation, and feels the potential over its own shell, so its shifts differ from shell to shell, and from those of the electrostatic potential at the core. The holes are made one at a time in supercells, in the same functional at 450 eV with the atoms held, and with softer PAW files for the atoms that only screen. They are made on sites that are picked to differ in depth and in neighbours, and each other site takes the screening of the one that is most like it in both.

Every energy with a hole holds a constant of that atom's PAW file, so the sums below aren't binding energies, and only their differences between crystals or sites have meaning. Each crystal's energies are counted from its own valence top, or from its Fermi level if it has no gap. A spectrometer counts from the Fermi level, whose place in a gap depends on the sample, so a measurement would shift all of one insulator's lines together, and their spacings are the safer test. Spin–orbit partners, multiplets and satellites aren't calculated.

Orderings of polymorph F1: F1-1, P1, 36 atoms, standing for orderings with 60% of the polymorph's weight at 300 K; F1-6, P1, 36 atoms, standing for orderings with 40% of the polymorph's weight at 300 K. Taken as metals: Cd4Bi2O9. Cd4Bi2O9 is taken as a metal, but on this k-mesh has 0.42 eV between its filled and empty levels. Its zero, and any shift between it and another phase, is unsure by about that much, which ± leaves out.

Spins in F1-1 are parallel (ferromagnetic), as relaxed, which need not be the lowest order; in F1-6 are parallel (ferromagnetic), as relaxed, which need not be the lowest order; in O2 are parallel (ferromagnetic), as relaxed, which need not be the lowest order. No phase here has a Hubbard U.

For reference, BiOF, Cd4Bi2O9, Cd2PbO4, O2 and CdF2 are relaxed in the same way and put through the same calculation. They made up the lowest mixture of competing phases at 0 K in the learned potential of the structure search. DFT may favour another mixture, so a sample that split could hold other phases, with other spectra.

### Cd5Bi6PbO18F6, polymorph F1, ordering F1-1

Within 0.02 Å its space group is P1, and its cell of 36 atoms has these vectors in Å, which fix x, y and z: a₁ = (5.6112, -0.0062, -0.0021); a₂ = (-0.3876, 7.9831, -0.0452); a₃ = (-2.4313, -0.7056, 12.2091). Each atom's number in VASP's tables for this cell (a supercell has its own), its site and its fractional coordinates are:

(This output is printed above, under “Field gradients and hyperfine fields at the nuclei of Cd5Bi6PbO18F6, polymorph F1”.)

(This table is printed above, under “Field gradients and hyperfine fields at the nuclei of Cd5Bi6PbO18F6, polymorph F1”.)

The ground state in r²SCAN, on a 4×3×2 mesh, where the highest filled level is at 1.8371 and the lowest empty one at 3.5249 eV. Its core levels, by atom, are:

```
       N       E                     dE             d eps       ncg     rms          rms(c)
DAV:  21    -0.683038242783E+03    0.47430E-05   -0.16767E-05  9560   0.228E-02
   1 F= -.68303824E+03 E0= -.68303824E+03  d E =-.789608E-35  mag=     4.0000

the core state eigenenergies are
   1-  1s   -515.8192
   2-  1s   -515.3046
   3-  1s   -515.6903
   4-  1s   -515.6586
   5-  1s   -515.1880
   6-  1s   -515.7423
   7-  1s   -515.5158
   8-  1s   -519.9926
   9-  1s   -515.8803
  10-  1s   -519.7406
  11-  1s   -515.2199
  12-  1s   -520.0147
  13-  1s   -515.5902
  14-  1s   -515.6707
  15-  1s   -515.3161
  16-  1s   -515.3998
  17-  1s   -515.4467
  18-  1s   -519.7752
  19-  1s   -666.1539
  20-  1s   -666.1409
  21-  1s   -665.9139
  22-  1s   -665.9356
  23-  1s   -666.2344
  24-  1s   -666.5461
  25-  1s -26623.8162  2s  -3969.4088  2p  -3566.8185  3s   -743.6763  3p   -610.3755
       3d   -401.7277  4s   -104.6993  4p    -65.1297
  26-  1s -26623.9289  2s  -3969.5359  2p  -3566.9442  3s   -743.8161  3p   -610.5153
       3d   -401.8667  4s   -104.8626  4p    -65.2971
  27-  1s -26623.8445  2s  -3969.4380  2p  -3566.8467  3s   -743.7237  3p   -610.4228
       3d   -401.7730  4s   -104.7846  4p    -65.2214
  28-  1s -26623.4952  2s  -3969.0922  2p  -3566.4999  3s   -743.3915  3p   -610.0906
       3d   -401.4394  4s   -104.4803  4p    -64.9214
  29-  1s -26623.5358  2s  -3969.1321  2p  -3566.5401  3s   -743.4264  3p   -610.1255
       3d   -401.4748  4s   -104.5047  4p    -64.9441
  30-  1s -88307.4932  2s -15832.6995  2p -13587.4710  3s  -3815.6850  3p  -3170.2460
       3d  -2514.0888  4s   -870.4658  4p   -657.8714  4d   -411.6454  4f   -139.7814
       5p    -84.4980  5p    -84.4980
  31-  1s -90861.6442  2s -16365.1841  2p -14005.3648  3s  -3966.8146  3p  -3290.9473
       3d  -2614.6127  4s   -918.3058  4p   -695.7530  4d   -441.3230  4f   -161.2252
       5p    -95.6473
  32-  1s -90861.6784  2s -16365.2212  2p -14005.4019  3s  -3966.8512  3p  -3290.9839
       3d  -2614.6493  4s   -918.3431  4p   -695.7906  4d   -441.3609  4f   -161.2631
       5p    -95.6897
  33-  1s -90861.5515  2s -16365.0952  2p -14005.2758  3s  -3966.7270  3p  -3290.8597
       3d  -2614.5250  4s   -918.2208  4p   -695.6684  4d   -441.2388  4f   -161.1412
       5p    -95.5704
  34-  1s -90861.6419  2s -16365.1829  2p -14005.3637  3s  -3966.8148  3p  -3290.9476
       3d  -2614.6125  4s   -918.3099  4p   -695.7577  4d   -441.3282  4f   -161.2306
       5p    -95.6672
  35-  1s -90861.6746  2s -16365.1749  2p -14005.3530  3s  -3966.8504  3p  -3290.9841
       3d  -2614.6410  4s   -918.4042  4p   -695.8556  4d   -441.4278  4f   -161.3357
       5p    -95.8854
  36-  1s -90861.6093  2s -16365.1516  2p -14005.3321  3s  -3966.7843  3p  -3290.9171
       3d  -2614.5822  4s   -918.2785  4p   -695.7261  4d   -441.2964  4f   -161.1989
       5p    -95.6273
```

The ground state in LAK, on a 4×3×2 mesh, where the highest filled level is at 2.0246 and the lowest empty one at 3.6701 eV. Its core levels, by atom, are:

```
       N       E                     dE             d eps       ncg     rms          rms(c)
DAV:  19     0.379767899388E+03   -0.34703E-05   -0.24906E-05 11008   0.275E-02
   1 F= 0.37976790E+03 E0= 0.37976790E+03  d E =-.105685E-12  mag=     4.0000

the core state eigenenergies are
   1-  1s   -516.2031
   2-  1s   -515.6942
   3-  1s   -516.0761
   4-  1s   -516.0622
   5-  1s   -515.5610
   6-  1s   -516.1386
   7-  1s   -515.8937
   8-  1s   -520.6953
   9-  1s   -516.2656
  10-  1s   -520.4328
  11-  1s   -515.5843
  12-  1s   -520.7101
  13-  1s   -516.0006
  14-  1s   -516.0403
  15-  1s   -515.7025
  16-  1s   -515.7858
  17-  1s   -515.8174
  18-  1s   -520.4679
  19-  1s   -666.9654
  20-  1s   -666.9492
  21-  1s   -666.7168
  22-  1s   -666.7531
  23-  1s   -667.0408
  24-  1s   -667.3410
  25-  1s -26644.6651  2s  -3980.7386  2p  -3579.1567  3s   -747.9455  3p   -614.6791
       3d   -406.3654  4s   -106.2560  4p    -66.5881
  26-  1s -26644.7668  2s  -3980.8555  2p  -3579.2718  3s   -748.0826  3p   -614.8162
       3d   -406.5010  4s   -106.4327  4p    -66.7714
  27-  1s -26644.7502  2s  -3980.8236  2p  -3579.2409  3s   -748.0429  3p   -614.7765
       3d   -406.4616  4s   -106.3795  4p    -66.7151
  28-  1s -26644.3532  2s  -3980.4319  2p  -3578.8477  3s   -747.6719  3p   -614.4054
       3d   -406.0887  4s   -106.0531  4p    -66.3961
  29-  1s -26644.3908  2s  -3980.4682  2p  -3578.8844  3s   -747.7011  3p   -614.4346
       3d   -406.1186  4s   -106.0671  4p    -66.4077
  30-  1s -88341.9967  2s -15854.9557  2p -13611.9659  3s  -3825.7693  3p  -3180.9280
       3d  -2526.1051  4s   -875.2054  4p   -662.5439  4d   -416.4302  4f   -144.0928
       5p    -86.0655  5p    -86.0655
  31-  1s -90896.7072  2s -16388.0142  2p -14030.5668  3s  -3977.2105  3p  -3301.9788
       3d  -2627.0252  4s   -923.2180  4p   -700.5996  4d   -446.2974  4f   -165.7426
       5p    -97.3232
  32-  1s -90896.7346  2s -16388.0449  2p -14030.5976  3s  -3977.2409  3p  -3302.0091
       3d  -2627.0556  4s   -923.2490  4p   -700.6312  4d   -446.3294  4f   -165.7743
       5p    -97.3523
  33-  1s -90896.6177  2s -16387.9291  2p -14030.4816  3s  -3977.1269  3p  -3301.8951
       3d  -2626.9414  4s   -923.1370  4p   -700.5193  4d   -446.2177  4f   -165.6629
       5p    -97.2484
  34-  1s -90896.7330  2s -16388.0417  2p -14030.5944  3s  -3977.2396  3p  -3302.0079
       3d  -2627.0539  4s   -923.2507  4p   -700.6332  4d   -446.3316  4f   -165.7769
       5p    -97.3688
  35-  1s -90896.7379  2s -16388.0045  2p -14030.5539  3s  -3977.2542  3p  -3302.0237
       3d  -2627.0608  4s   -923.3356  4p   -700.7203  4d   -446.4199  4f   -165.8750
       5p    -97.6654
  36-  1s -90896.6807  2s -16387.9900  2p -14030.5424  3s  -3977.1884  3p  -3301.9567
       3d  -2627.0029  4s   -923.1989  4p   -700.5810  4d   -446.2791  4f   -165.7245
       5p    -97.3123
```

A level's depth is the highest filled level less its own energy:

| Site | Shell | Depth in r²SCAN (eV) | Depth in LAK (eV) |
| --- | --- | --- | --- |
| O1 | 1s | 517.656 | 518.228 |
| O2 | 1s | 517.142 | 517.719 |
| O3 | 1s | 517.527 | 518.101 |
| O4 | 1s | 517.496 | 518.087 |
| O5 | 1s | 517.025 | 517.586 |
| O6 | 1s | 517.579 | 518.163 |
| O7 | 1s | 517.353 | 517.918 |
| O8 | 1s | 521.830 | 522.720 |
| O9 | 1s | 517.717 | 518.290 |
| O10 | 1s | 521.578 | 522.457 |
| O11 | 1s | 517.057 | 517.609 |
| O12 | 1s | 521.852 | 522.735 |
| O13 | 1s | 517.427 | 518.025 |
| O14 | 1s | 517.508 | 518.065 |
| O15 | 1s | 517.153 | 517.727 |
| O16 | 1s | 517.237 | 517.810 |
| O17 | 1s | 517.284 | 517.842 |
| O18 | 1s | 521.612 | 522.492 |
| F1 | 1s | 667.991 | 668.990 |
| F2 | 1s | 667.978 | 668.974 |
| F3 | 1s | 667.751 | 668.741 |
| F4 | 1s | 667.773 | 668.778 |
| F5 | 1s | 668.072 | 669.065 |
| F6 | 1s | 668.383 | 669.366 |
| Cd1 | 3d | 403.565 | 408.390 |
| Cd2 | 3d | 403.704 | 408.526 |
| Cd3 | 3d | 403.610 | 408.486 |
| Cd4 | 3d | 403.276 | 408.113 |
| Cd5 | 3d | 403.312 | 408.143 |
| Pb1 | 4f | 141.618 | 146.117 |
| Bi1 | 4f | 163.062 | 167.767 |
| Bi2 | 4f | 163.100 | 167.799 |
| Bi3 | 4f | 162.978 | 167.688 |
| Bi4 | 4f | 163.068 | 167.802 |
| Bi5 | 4f | 163.173 | 167.900 |
| Bi6 | 4f | 163.036 | 167.749 |

Its holes are made in a supercell of 72 atoms, in which a hole's images lie at least 9.5 Å away. The electron leaves the cell, whose charge a uniform background cancels.

The charge's images are screened by the electrons' permittivity, which r²SCAN gives, for independent particles and at zero frequency, as:

```
  frequency dependent      REAL DIELECTRIC FUNCTION (independent particle, no local field effects) density-density
     E(ev)        X           Y           Z
  ------------------------------------------------
    0.000000    4.399036    4.462121    4.221945
```

Only the diagonal is shown and used.

With it, Ewald's sum for a point charge in this supercell gives 0.445 eV, which the images have taken off the hole's energy and is added back.

A hole in O4's 1s shell, on a 3×3×2 mesh, with a net moment of 8 μB before it. The net moment is held, since making a hole flips no spin. The settings with the hole are below, and then the last cycles without it and with it.

```
ENCUT = 450
LREAL = Auto
NBANDS = 259
ISMEAR = 0
SIGMA = 0.03
ISPIN = 2
METAGGA = R2SCAN
ICORELEVEL = 2
CLNT = 1
CLN = 1
CLL = 0
CLZ = 1
NELECT = 488.0
NUPDOWN = 8

       N       E                     dE             d eps       ncg     rms          rms(c)
DAV:  17    -0.136664820631E+04   -0.19975E-03   -0.11057E-03 11510   0.954E-02    0.850E-02
DAV:  18    -0.136664825470E+04   -0.48389E-04   -0.47576E-04 10560   0.648E-02
   1 F= -.13666483E+04 E0= -.13666483E+04  d E =-.804314E-19  mag=     8.0000
the core state eigenenergies are
   1-  1s   -515.9082

       N       E                     dE             d eps       ncg     rms          rms(c)
DAV:  14    -0.149698080810E+04    0.11204E-03   -0.35248E-04  9430   0.119E-01    0.731E-02
DAV:  15    -0.149698081816E+04   -0.10060E-04   -0.59402E-04 11460   0.908E-02
   1 F= -.14969808E+04 E0= -.14969808E+04  d E =-.527367E-14  mag=     8.0000
```

VASP's list of core levels for the supercell without the hole has it at -515.9082 eV. So the hole adds (-1496.981) − (-1366.648) + (-515.908) + 0.445 = -645.796 eV to the level's depth.

A hole in O12's 1s shell, on a 3×3×2 mesh, with a net moment of 8 μB before it. The atom's own moment goes from 0.58 to 0.14 μB. The net moment is held, since making a hole flips no spin. The hole pulls an empty level down to the valence top or below it, and the gap, which is negative if an empty level of one spin lies under a filled one of the other, goes from 1.67 to 0.01 eV. Electrons flow into that level, and the charge may spread. The settings with the hole are below, and then the last cycles without it and with it.

```
ENCUT = 450
LREAL = Auto
NBANDS = 259
ISMEAR = 0
SIGMA = 0.1
ISPIN = 2
METAGGA = R2SCAN
ICORELEVEL = 2
CLNT = 1
CLN = 1
CLL = 0
CLZ = 1
NELECT = 488.0
NUPDOWN = 8

       N       E                     dE             d eps       ncg     rms          rms(c)
DAV:  17    -0.136672989433E+04   -0.16497E-03   -0.10284E-03 11520   0.901E-02    0.854E-02
DAV:  18    -0.136672993151E+04   -0.37186E-04   -0.33390E-04  8980   0.529E-02
   1 F= -.13667299E+04 E0= -.13667299E+04  d E =-.290482E-14  mag=     8.0000
the core state eigenenergies are
   1-  1s   -520.2879

       N       E                     dE             d eps       ncg     rms          rms(c)
DAV:  16    -0.149328409785E+04   -0.42586E-03   -0.96260E-04 11080   0.810E-02    0.125E-01
DAV:  17    -0.149328414038E+04   -0.42530E-04   -0.22677E-04  7690   0.596E-02
   1 F= -.14932841E+04 E0= -.14932533E+04  d E =-.616707E-01  mag=     8.0000
```

VASP's list of core levels for the supercell without the hole has it at -520.2879 eV. So the hole adds (-1493.253) − (-1366.730) + (-520.288) + 0.445 = -646.366 eV to the level's depth.

A hole in F1's 1s shell, on a 3×3×2 mesh, with a net moment of 8 μB before it. The net moment is held, since making a hole flips no spin. The settings with the hole are below, and then the last cycles without it and with it.

```
ENCUT = 450
LREAL = Auto
NBANDS = 259
ISMEAR = 0
SIGMA = 0.03
ISPIN = 2
METAGGA = R2SCAN
ICORELEVEL = 2
CLNT = 2
CLN = 1
CLL = 0
CLZ = 1
NELECT = 488.0
NUPDOWN = 8

       N       E                     dE             d eps       ncg     rms          rms(c)
DAV:  17    -0.136662798181E+04   -0.16944E-03   -0.11231E-03 11320   0.887E-02    0.803E-02
DAV:  18    -0.136662801922E+04   -0.37406E-04   -0.41464E-04  8770   0.576E-02
   1 F= -.13666280E+04 E0= -.13666280E+04  d E =-.278952E-21  mag=     8.0000
the core state eigenenergies are
  37-  1s   -666.5391

       N       E                     dE             d eps       ncg     rms          rms(c)
DAV:  12    -0.154626414117E+04   -0.11158E-03   -0.27327E-03 11800   0.168E-01    0.167E-01
DAV:  13    -0.154626416378E+04   -0.22606E-04   -0.53480E-04 10710   0.101E-01
   1 F= -.15462642E+04 E0= -.15462642E+04  d E =-.136290E-12  mag=     8.0000
```

VASP's list of core levels for the supercell without the hole has it at -666.5391 eV. So the hole adds (-1546.264) − (-1366.628) + (-666.539) + 0.445 = -845.730 eV to the level's depth.

A hole in F6's 1s shell, on a 3×3×2 mesh, with a net moment of 8 μB before it. The net moment is held, since making a hole flips no spin. The settings with the hole are below, and then the last cycles without it and with it.

```
ENCUT = 450
LREAL = Auto
NBANDS = 259
ISMEAR = 0
SIGMA = 0.03
ISPIN = 2
METAGGA = R2SCAN
ICORELEVEL = 2
CLNT = 2
CLN = 1
CLL = 0
CLZ = 1
NELECT = 488.0
NUPDOWN = 8

       N       E                     dE             d eps       ncg     rms          rms(c)
DAV:  17    -0.136662613476E+04   -0.20343E-03   -0.98524E-04 11530   0.903E-02    0.739E-02
DAV:  18    -0.136662618866E+04   -0.53905E-04   -0.40911E-04  9010   0.548E-02
   1 F= -.13666262E+04 E0= -.13666262E+04  d E =-.696818E-17  mag=     8.0000
the core state eigenenergies are
  37-  1s   -666.9452

       N       E                     dE             d eps       ncg     rms          rms(c)
DAV:  12    -0.154612838742E+04    0.56680E-04   -0.31661E-03 13820   0.194E-01    0.928E-02
DAV:  13    -0.154612835499E+04    0.32431E-04   -0.54906E-04 10750   0.837E-02
   1 F= -.15461284E+04 E0= -.15461284E+04  d E =-.574655E-12  mag=     8.0000
```

VASP's list of core levels for the supercell without the hole has it at -666.9452 eV. So the hole adds (-1546.128) − (-1366.626) + (-666.945) + 0.445 = -846.002 eV to the level's depth.

A hole in Cd1's 3d shell, on a 3×3×2 mesh, with a net moment of 8 μB before it. The net moment is held, since making a hole flips no spin. The settings with the hole are below, and then the last cycles without it and with it.

```
ENCUT = 450
LREAL = Auto
NBANDS = 259
ISMEAR = 0
SIGMA = 0.03
ISPIN = 2
METAGGA = R2SCAN
ICORELEVEL = 2
CLNT = 3
CLN = 3
CLL = 2
CLZ = 1
NELECT = 488.0
NUPDOWN = 8

       N       E                     dE             d eps       ncg     rms          rms(c)
DAV:  18    -0.136673486943E+04   -0.11115E-03   -0.75053E-04 11208   0.700E-02    0.949E-02
DAV:  19    -0.136673484072E+04    0.28716E-04   -0.19665E-04  7344   0.468E-02
   1 F= -.13667348E+04 E0= -.13667348E+04  d E =-.102607E-15  mag=     8.0000
the core state eigenenergies are
  49-  1s -26623.8872  2s  -3969.4798  2p  -3566.8895  3s   -743.7467  3p   -610.4459
       3d   -401.7981  4s   -104.7683  4p    -65.1985

       N       E                     dE             d eps       ncg     rms          rms(c)
DAV:  13    -0.155936645419E+04    0.19657E-03   -0.31380E-03 13224   0.172E-01    0.723E-02
DAV:  14    -0.155936647696E+04   -0.22776E-04   -0.54595E-04 10504   0.699E-02
   1 F= -.15593665E+04 E0= -.15593665E+04  d E =-.826049E-28  mag=     8.0000
```

VASP's list of core levels for the supercell without the hole has it at -401.7981 eV. So the hole adds (-1559.366) − (-1366.735) + (-401.798) + 0.445 = -593.985 eV to the level's depth.

A hole in Cd3's 3d shell, on a 3×3×2 mesh, with a net moment of 8 μB before it. The net moment is held, since making a hole flips no spin. The settings with the hole are below, and then the last cycles without it and with it.

```
ENCUT = 450
LREAL = Auto
NBANDS = 259
ISMEAR = 0
SIGMA = 0.03
ISPIN = 2
METAGGA = R2SCAN
ICORELEVEL = 2
CLNT = 3
CLN = 3
CLL = 2
CLZ = 1
NELECT = 488.0
NUPDOWN = 8

       N       E                     dE             d eps       ncg     rms          rms(c)
DAV:  18    -0.136674827332E+04   -0.96788E-04   -0.80889E-04 11584   0.756E-02    0.930E-02
DAV:  19    -0.136674825563E+04    0.17689E-04   -0.13554E-04  6752   0.421E-02
   1 F= -.13667483E+04 E0= -.13667483E+04  d E =-.402867E-11  mag=     8.0000
the core state eigenenergies are
  49-  1s -26623.9189  2s  -3969.5125  2p  -3566.9212  3s   -743.7980  3p   -610.4971
       3d   -401.8473  4s   -104.8584  4p    -65.2951

       N       E                     dE             d eps       ncg     rms          rms(c)
DAV:  13    -0.155903826225E+04    0.10738E-03   -0.73883E-04 11168   0.843E-02    0.549E-02
DAV:  14    -0.155903819980E+04    0.62448E-04   -0.92120E-05  6176   0.575E-02
   1 F= -.15590382E+04 E0= -.15590382E+04  d E =-.143174E-17  mag=     8.0000
```

VASP's list of core levels for the supercell without the hole has it at -401.8473 eV. So the hole adds (-1559.038) − (-1366.748) + (-401.847) + 0.445 = -593.692 eV to the level's depth.

A hole in Pb1's 4f shell, on a 3×3×2 mesh, with a net moment of 8 μB before it. The net moment is held, since making a hole flips no spin. The settings with the hole are below, and then the last cycles without it and with it.

```
ENCUT = 450
LREAL = Auto
NBANDS = 265
ISMEAR = 0
SIGMA = 0.03
ISPIN = 2
NELECT = 500.0
METAGGA = R2SCAN
ICORELEVEL = 2
CLNT = 4
CLN = 4
CLL = 3
CLZ = 1
NUPDOWN = 8

       N       E                     dE             d eps       ncg     rms          rms(c)
DAV:  19    -0.136624610273E+04    0.91805E-05   -0.81538E-04 10352   0.743E-02    0.509E-02
DAV:  20    -0.136624610302E+04   -0.28774E-06   -0.80003E-05  6072   0.466E-02
   1 F= -.13662461E+04 E0= -.13662461E+04  d E =-.328386E-25  mag=     8.0000
the core state eigenenergies are
  59-  1s -88307.6395  2s -15832.8490  2p -13587.6202  3s  -3815.8387  3p  -3170.3997
       3d  -2514.2420  4s   -870.6257  4p   -658.0320  4d   -411.8066  4f   -139.9431
       5p    -84.6688  5p    -84.6688

       N       E                     dE             d eps       ncg     rms          rms(c)
DAV:  15    -0.163825974952E+04    0.15295E-03   -0.75316E-04 13148   0.101E-01    0.488E-02
DAV:  16    -0.163825975102E+04   -0.14924E-05   -0.45996E-04 10176   0.601E-02
   1 F= -.16382598E+04 E0= -.16382598E+04  d E =-.233636E-30  mag=     8.0000
```

VASP's list of core levels for the supercell without the hole has it at -139.9431 eV. So the hole adds (-1638.260) − (-1366.246) + (-139.943) + 0.445 = -411.512 eV to the level's depth.

A hole in Bi1's 4f shell, on a 3×3×2 mesh, with a net moment of 8 μB before it. The net moment is held, since making a hole flips no spin. The settings with the hole are below, and then the last cycles without it and with it.

```
ENCUT = 450
LREAL = Auto
NBANDS = 265
ISMEAR = 0
SIGMA = 0.03
ISPIN = 2
NELECT = 500.0
METAGGA = R2SCAN
ICORELEVEL = 2
CLNT = 5
CLN = 4
CLL = 3
CLZ = 1
NUPDOWN = 8

       N       E                     dE             d eps       ncg     rms          rms(c)
DAV:  18    -0.136652221747E+04    0.39644E-04   -0.88107E-04 13192   0.102E-01    0.741E-02
DAV:  19    -0.136652224611E+04   -0.28638E-04   -0.53737E-04  9728   0.627E-02
   1 F= -.13665222E+04 E0= -.13665222E+04  d E =-.162277E-40  mag=     8.0000
the core state eigenenergies are
  61-  1s -90861.8241  2s -16365.3676  2p -14005.5480  3s  -3967.0022  3p  -3291.1350
       3d  -2614.7999  4s   -918.4997  4p   -695.9476  4d   -441.5182  4f   -161.4207
       5p    -95.8508

       N       E                     dE             d eps       ncg     rms          rms(c)
DAV:  14    -0.166345405214E+04    0.11099E-03   -0.31103E-04  9370   0.950E-02    0.403E-02
DAV:  15    -0.166345402731E+04    0.24826E-04   -0.20138E-04  7448   0.590E-02
   1 F= -.16634540E+04 E0= -.16634540E+04  d E =-.415015E-54  mag=     8.0000
```

VASP's list of core levels for the supercell without the hole has it at -161.4207 eV. So the hole adds (-1663.454) − (-1366.522) + (-161.421) + 0.445 = -457.908 eV to the level's depth.

A hole in Bi5's 4f shell, on a 3×3×2 mesh, with a net moment of 8 μB before it. The net moment is held, since making a hole flips no spin. The settings with the hole are below, and then the last cycles without it and with it.

```
ENCUT = 450
LREAL = Auto
NBANDS = 265
ISMEAR = 0
SIGMA = 0.03
ISPIN = 2
NELECT = 500.0
METAGGA = R2SCAN
ICORELEVEL = 2
CLNT = 5
CLN = 4
CLL = 3
CLZ = 1
NUPDOWN = 8

       N       E                     dE             d eps       ncg     rms          rms(c)
DAV:  17    -0.136657438925E+04   -0.12378E-03   -0.13072E-03 13392   0.101E-01    0.119E-01
DAV:  18    -0.136657437867E+04    0.10577E-04   -0.66829E-04 10420   0.808E-02
   1 F= -.13665744E+04 E0= -.13665744E+04  d E =-.946510E-57  mag=     8.0000
the core state eigenenergies are
  61-  1s -90861.8709  2s -16365.3755  2p -14005.5534  3s  -3967.0556  3p  -3291.1894
       3d  -2614.8458  4s   -918.6164  4p   -696.0686  4d   -441.6415  4f   -161.5497
       5p    -96.1085

       N       E                     dE             d eps       ncg     rms          rms(c)
DAV:  14    -0.166364901765E+04    0.78567E-04   -0.12553E-03 11944   0.951E-02    0.728E-02
DAV:  15    -0.166364898160E+04    0.36050E-04   -0.15026E-04  6452   0.679E-02
   1 F= -.16636490E+04 E0= -.16636490E+04  d E =-.707491E-55  mag=     8.0000
```

VASP's list of core levels for the supercell without the hole has it at -161.5497 eV. So the hole adds (-1663.649) − (-1366.574) + (-161.550) + 0.445 = -458.179 eV to the level's depth.

| Site | Depth (eV) | Hole taken from | What it adds (eV) | Sum (eV) |
| --- | --- | --- | --- | --- |
| O1 | 517.656 | O4 | -645.796 | -128.140 |
| O2 | 517.142 | O4 | -645.796 | -128.654 |
| O3 | 517.527 | O4 | -645.796 | -128.268 |
| O4 | 517.496 | O4 | -645.796 | -128.300 |
| O5 | 517.025 | O4 | -645.796 | -128.771 |
| O6 | 517.579 | O4 | -645.796 | -128.216 |
| O7 | 517.353 | O4 | -645.796 | -128.443 |
| O8 | 521.830 | O12 | -646.366 | -124.537 |
| O9 | 517.717 | O4 | -645.796 | -128.078 |
| O10 | 521.578 | O12 | -646.366 | -124.789 |
| O11 | 517.057 | O4 | -645.796 | -128.739 |
| O12 | 521.852 | O12 | -646.366 | -124.515 |
| O13 | 517.427 | O4 | -645.796 | -128.369 |
| O14 | 517.508 | O4 | -645.796 | -128.288 |
| O15 | 517.153 | O4 | -645.796 | -128.643 |
| O16 | 517.237 | O4 | -645.796 | -128.559 |
| O17 | 517.284 | O4 | -645.796 | -128.512 |
| O18 | 521.612 | O12 | -646.366 | -124.754 |
| F1 | 667.991 | F1 | -845.730 | -177.739 |
| F2 | 667.978 | F1 | -845.730 | -177.752 |
| F3 | 667.751 | F6 | -846.002 | -178.251 |
| F4 | 667.773 | F1 | -845.730 | -177.958 |
| F5 | 668.072 | F6 | -846.002 | -177.931 |
| F6 | 668.383 | F6 | -846.002 | -177.619 |
| Cd1 | 403.565 | Cd1 | -593.985 | -190.420 |
| Cd2 | 403.704 | Cd1 | -593.985 | -190.281 |
| Cd3 | 403.610 | Cd3 | -593.692 | -190.082 |
| Cd4 | 403.276 | Cd3 | -593.692 | -190.416 |
| Cd5 | 403.312 | Cd3 | -593.692 | -190.380 |
| Pb1 | 141.618 | Pb1 | -411.512 | -269.893 |
| Bi1 | 163.062 | Bi1 | -457.908 | -294.845 |
| Bi2 | 163.100 | Bi1 | -457.908 | -294.807 |
| Bi3 | 162.978 | Bi1 | -457.908 | -294.929 |
| Bi4 | 163.068 | Bi1 | -457.908 | -294.840 |
| Bi5 | 163.173 | Bi5 | -458.179 | -295.007 |
| Bi6 | 163.036 | Bi1 | -457.908 | -294.872 |

### Cd5Bi6PbO18F6, polymorph F1, ordering F1-6

Within 0.02 Å its space group is P1, and its cell of 36 atoms has these vectors in Å, which fix x, y and z: a₁ = (5.5875, 0.0190, 0.0141); a₂ = (-0.1495, 7.9932, -0.0608); a₃ = (-2.6174, -1.5673, 12.1505). Each atom's number in VASP's tables for this cell (a supercell has its own), its site and its fractional coordinates are:

(This output is printed above, under “Field gradients and hyperfine fields at the nuclei of Cd5Bi6PbO18F6, polymorph F1”.)

(This table is printed above, under “Field gradients and hyperfine fields at the nuclei of Cd5Bi6PbO18F6, polymorph F1”.)

The ground state in r²SCAN, on a 4×3×2 mesh, where the highest filled level is at 2.0617 and the lowest empty one at 3.5259 eV. Its core levels, by atom, are:

```
       N       E                     dE             d eps       ncg     rms          rms(c)
DAV:  21    -0.682932076358E+03    0.31801E-05   -0.94530E-06  8152   0.255E-02
   1 F= -.68293208E+03 E0= -.68293208E+03  d E =-.945087-110  mag=     4.0000

the core state eigenenergies are
   1-  1s   -515.6616
   2-  1s   -515.0752
   3-  1s   -515.4020
   4-  1s   -515.5991
   5-  1s   -515.4871
   6-  1s   -515.5779
   7-  1s   -515.1097
   8-  1s   -519.9351
   9-  1s   -515.6787
  10-  1s   -519.6998
  11-  1s   -515.1826
  12-  1s   -519.9335
  13-  1s   -515.3429
  14-  1s   -515.5678
  15-  1s   -515.5607
  16-  1s   -515.3542
  17-  1s   -515.4623
  18-  1s   -519.8027
  19-  1s   -666.4999
  20-  1s   -666.0684
  21-  1s   -666.4019
  22-  1s   -665.7212
  23-  1s   -665.9064
  24-  1s   -666.2321
  25-  1s -26623.7685  2s  -3969.3727  2p  -3566.7805  3s   -743.6647  3p   -610.3639
       3d   -401.7139  4s   -104.7363  4p    -65.1745
  26-  1s -26623.6773  2s  -3969.2651  2p  -3566.6751  3s   -743.5309  3p   -610.2301
       3d   -401.5822  4s   -104.5517  4p    -64.9818
  27-  1s -26624.0147  2s  -3969.6102  2p  -3567.0189  3s   -743.8924  3p   -610.5916
       3d   -401.9422  4s   -104.9457  4p    -65.3813
  28-  1s -26623.5130  2s  -3969.1080  2p  -3566.5159  3s   -743.4060  3p   -610.1051
       3d   -401.4540  4s   -104.4923  4p    -64.9330
  29-  1s -26623.5428  2s  -3969.1379  2p  -3566.5459  3s   -743.4339  3p   -610.1329
       3d   -401.4821  4s   -104.5161  4p    -64.9563
  30-  1s -88307.5505  2s -15832.7550  2p -13587.5267  3s  -3815.7376  3p  -3170.2985
       3d  -2514.1416  4s   -870.5137  4p   -657.9188  4d   -411.6923  4f   -139.8278
       5p    -84.5337  5p    -84.5337
  31-  1s -90861.5720  2s -16365.1155  2p -14005.2965  3s  -3966.7430  3p  -3290.8757
       3d  -2614.5414  4s   -918.2320  4p   -695.6793  4d   -441.2495  4f   -161.1514
       5p    -95.5751
  32-  1s -90861.4722  2s -16365.0131  2p -14005.1938  3s  -3966.6429  3p  -3290.7756
       3d  -2614.4412  4s   -918.1328  4p   -695.5799  4d   -441.1498  4f   -161.0519
       5p    -95.4705
  33-  1s -90861.7498  2s -16365.2897  2p -14005.4707  3s  -3966.9166  3p  -3291.0493
       3d  -2614.7149  4s   -918.4046  4p   -695.8517  4d   -441.4217  4f   -161.3235
       5p    -95.7443
  34-  1s -90861.2539  2s -16364.7998  2p -14004.9803  3s  -3966.4348  3p  -3290.5676
       3d  -2614.2324  4s   -917.9342  4p   -695.3826  4d   -440.9535  4f   -160.8564
       5p    -95.3009
  35-  1s -90861.4976  2s -16364.9981  2p -14005.1761  3s  -3966.6745  3p  -3290.8082
       3d  -2614.4650  4s   -918.2297  4p   -695.6812  4d   -441.2536  4f   -161.1615
       5p    -95.7148
  36-  1s -90861.5026  2s -16365.0447  2p -14005.2254  3s  -3966.6754  3p  -3290.8082
       3d  -2614.4735  4s   -918.1673  4p   -695.6146  4d   -441.1848  4f   -161.0870
       5p    -95.5118
```

The ground state in LAK, on a 4×3×2 mesh, where the highest filled level is at 2.2515 and the lowest empty one at 3.6845 eV. Its core levels, by atom, are:

```
       N       E                     dE             d eps       ncg     rms          rms(c)
DAV:  19     0.379830417082E+03   -0.51629E-05   -0.17391E-05  9224   0.348E-02
   1 F= 0.37983042E+03 E0= 0.37983042E+03  d E =-.361329E-93  mag=     4.0000

the core state eigenenergies are
   1-  1s   -516.0508
   2-  1s   -515.4429
   3-  1s   -515.7642
   4-  1s   -515.9909
   5-  1s   -515.8701
   6-  1s   -515.9800
   7-  1s   -515.4599
   8-  1s   -520.6196
   9-  1s   -516.0675
  10-  1s   -520.3792
  11-  1s   -515.5373
  12-  1s   -520.6115
  13-  1s   -515.7411
  14-  1s   -515.9347
  15-  1s   -515.9642
  16-  1s   -515.7443
  17-  1s   -515.8137
  18-  1s   -520.4925
  19-  1s   -667.3050
  20-  1s   -666.8689
  21-  1s   -667.1835
  22-  1s   -666.5421
  23-  1s   -666.7277
  24-  1s   -667.0343
  25-  1s -26644.5899  2s  -3980.6767  2p  -3579.0922  3s   -747.9170  3p   -614.6505
       3d   -406.3341  4s   -106.2964  4p    -66.6393
  26-  1s -26644.5169  2s  -3980.5859  2p  -3579.0042  3s   -747.7909  3p   -614.5244
       3d   -406.2108  4s   -106.0989  4p    -66.4307
  27-  1s -26644.9145  2s  -3980.9903  2p  -3579.4075  3s   -748.2091  3p   -614.9427
       3d   -406.6279  4s   -106.5438  4p    -66.8793
  28-  1s -26644.3728  2s  -3980.4492  2p  -3578.8652  3s   -747.6860  3p   -614.4195
       3d   -406.1030  4s   -106.0607  4p    -66.4025
  29-  1s -26644.3958  2s  -3980.4720  2p  -3578.8882  3s   -747.7059  3p   -614.4394
       3d   -406.1232  4s   -106.0745  4p    -66.4155
  30-  1s -88342.0574  2s -15855.0144  2p -13612.0248  3s  -3825.8251  3p  -3180.9837
       3d  -2526.1613  4s   -875.2567  4p   -662.5947  4d   -416.4806  4f   -144.1426
       5p    -86.1043  5p    -86.1043
  31-  1s -90896.6407  2s -16387.9532  2p -14030.5062  3s  -3977.1464  3p  -3301.9145
       3d  -2626.9614  4s   -923.1510  4p   -700.5333  4d   -446.2315  4f   -165.6759
       5p    -97.2500
  32-  1s -90896.5360  2s -16387.8442  2p -14030.3968  3s  -3977.0396  3p  -3301.8078
       3d  -2626.8544  4s   -923.0456  4p   -700.4271  4d   -446.1248  4f   -165.5698
       5p    -97.1465
  33-  1s -90896.8356  2s -16388.1427  2p -14030.6957  3s  -3977.3353  3p  -3302.1035
       3d  -2627.1502  4s   -923.3388  4p   -700.7206  4d   -446.4184  4f   -165.8628
       5p    -97.4328
  34-  1s -90896.3174  2s -16387.6316  2p -14030.1841  3s  -3976.8326  3p  -3301.6010
       3d  -2626.6468  4s   -922.8483  4p   -700.2314  4d   -445.9304  4f   -165.3760
       5p    -96.9765
  35-  1s -90896.5597  2s -16387.8265  2p -14030.3758  3s  -3977.0772  3p  -3301.8467
       3d  -2626.8836  4s   -923.1600  4p   -700.5448  4d   -446.2446  4f   -165.6998
       5p    -97.4941
  36-  1s -90896.5720  2s -16387.8817  2p -14030.4342  3s  -3977.0783  3p  -3301.8465
       3d  -2626.8929  4s   -923.0864  4p   -700.4684  4d   -446.1664  4f   -165.6115
       5p    -97.1943
```

A level's depth is the highest filled level less its own energy:

| Site | Shell | Depth in r²SCAN (eV) | Depth in LAK (eV) |
| --- | --- | --- | --- |
| O1 | 1s | 517.723 | 518.302 |
| O2 | 1s | 517.137 | 517.694 |
| O3 | 1s | 517.464 | 518.016 |
| O4 | 1s | 517.661 | 518.242 |
| O5 | 1s | 517.549 | 518.122 |
| O6 | 1s | 517.640 | 518.231 |
| O7 | 1s | 517.171 | 517.711 |
| O8 | 1s | 521.997 | 522.871 |
| O9 | 1s | 517.740 | 518.319 |
| O10 | 1s | 521.761 | 522.631 |
| O11 | 1s | 517.244 | 517.789 |
| O12 | 1s | 521.995 | 522.863 |
| O13 | 1s | 517.405 | 517.993 |
| O14 | 1s | 517.630 | 518.186 |
| O15 | 1s | 517.622 | 518.216 |
| O16 | 1s | 517.416 | 517.996 |
| O17 | 1s | 517.524 | 518.065 |
| O18 | 1s | 521.864 | 522.744 |
| F1 | 1s | 668.562 | 669.556 |
| F2 | 1s | 668.130 | 669.120 |
| F3 | 1s | 668.464 | 669.435 |
| F4 | 1s | 667.783 | 668.794 |
| F5 | 1s | 667.968 | 668.979 |
| F6 | 1s | 668.294 | 669.286 |
| Cd1 | 3d | 403.776 | 408.586 |
| Cd2 | 3d | 403.644 | 408.462 |
| Cd3 | 3d | 404.004 | 408.879 |
| Cd4 | 3d | 403.516 | 408.355 |
| Cd5 | 3d | 403.544 | 408.375 |
| Pb1 | 4f | 141.889 | 146.394 |
| Bi1 | 4f | 163.213 | 167.927 |
| Bi2 | 4f | 163.114 | 167.821 |
| Bi3 | 4f | 163.385 | 168.114 |
| Bi4 | 4f | 162.918 | 167.627 |
| Bi5 | 4f | 163.223 | 167.951 |
| Bi6 | 4f | 163.149 | 167.863 |

Its holes are made in a supercell of 72 atoms, in which a hole's images lie at least 9.7 Å away. The electron leaves the cell, whose charge a uniform background cancels.

The charge's images are screened by the electrons' permittivity, which r²SCAN gives, for independent particles and at zero frequency, as:

```
  frequency dependent      REAL DIELECTRIC FUNCTION (independent particle, no local field effects) density-density
     E(ev)        X           Y           Z
  ------------------------------------------------
    0.000000    4.625898    4.536437    4.426072
```

Only the diagonal is shown and used.

With it, Ewald's sum for a point charge in this supercell gives 0.431 eV, which the images have taken off the hole's energy and is added back.

A hole in O8's 1s shell, on a 3×3×2 mesh, with a net moment of 8 μB before it. The atom's own moment goes from 0.57 to 0.13 μB. The net moment is held, since making a hole flips no spin. The hole pulls an empty level down to the valence top or below it, and the gap, which is negative if an empty level of one spin lies under a filled one of the other, goes from 1.45 to 0.02 eV. Electrons flow into that level, and the charge may spread. The settings with the hole are below, and then the last cycles without it and with it.

```
ENCUT = 450
LREAL = Auto
NBANDS = 259
ISMEAR = 0
SIGMA = 0.1
ISPIN = 2
METAGGA = R2SCAN
ICORELEVEL = 2
CLNT = 1
CLN = 1
CLL = 0
CLZ = 1
NELECT = 488.0
NUPDOWN = 8

       N       E                     dE             d eps       ncg     rms          rms(c)
DAV:  17    -0.136666886172E+04   -0.13532E-03   -0.76607E-04 10720   0.789E-02    0.714E-02
DAV:  18    -0.136666887447E+04   -0.12745E-04   -0.21834E-04  7350   0.477E-02
   1 F= -.13666689E+04 E0= -.13666689E+04  d E =-.269072E-15  mag=     8.0000
the core state eigenenergies are
   1-  1s   -520.2044

       N       E                     dE             d eps       ncg     rms          rms(c)
DAV:  46    -0.149350451653E+04   -0.17722E-03   -0.17844E-04  8550   0.357E-02    0.174E-01
DAV:  47    -0.149350454295E+04   -0.26422E-04   -0.59479E-05  6950   0.201E-02
   1 F= -.14935045E+04 E0= -.14934770E+04  d E =-.551810E-01  mag=     8.0000
```

VASP's list of core levels for the supercell without the hole has it at -520.2044 eV. So the hole adds (-1493.477) − (-1366.669) + (-520.204) + 0.431 = -646.582 eV to the level's depth.

A hole in O15's 1s shell, on a 3×3×2 mesh, with a net moment of 8 μB before it. The net moment is held, since making a hole flips no spin. The settings with the hole are below, and then the last cycles without it and with it.

```
ENCUT = 450
LREAL = Auto
NBANDS = 259
ISMEAR = 0
SIGMA = 0.03
ISPIN = 2
METAGGA = R2SCAN
ICORELEVEL = 2
CLNT = 1
CLN = 1
CLL = 0
CLZ = 1
NELECT = 488.0
NUPDOWN = 8

       N       E                     dE             d eps       ncg     rms          rms(c)
DAV:  17    -0.136658580313E+04   -0.17524E-03   -0.89357E-04 11120   0.838E-02    0.768E-02
DAV:  18    -0.136658584043E+04   -0.37307E-04   -0.21227E-04  7060   0.522E-02
   1 F= -.13665858E+04 E0= -.13665858E+04  d E =-.195372E-23  mag=     8.0000
the core state eigenenergies are
   1-  1s   -515.8059

       N       E                     dE             d eps       ncg     rms          rms(c)
DAV:  13    -0.149705713461E+04   -0.79899E-04   -0.21491E-03 11620   0.132E-01    0.113E-01
DAV:  14    -0.149705710658E+04    0.28039E-04   -0.11332E-04  6040   0.463E-02
   1 F= -.14970571E+04 E0= -.14970571E+04  d E =-.216155E-14  mag=     8.0000
```

VASP's list of core levels for the supercell without the hole has it at -515.8059 eV. So the hole adds (-1497.057) − (-1366.586) + (-515.806) + 0.431 = -645.846 eV to the level's depth.

A hole in F2's 1s shell, on a 3×3×2 mesh, with a net moment of 8 μB before it. The net moment is held, since making a hole flips no spin. The settings with the hole are below, and then the last cycles without it and with it.

```
ENCUT = 450
LREAL = Auto
NBANDS = 259
ISMEAR = 0
SIGMA = 0.03
ISPIN = 2
METAGGA = R2SCAN
ICORELEVEL = 2
CLNT = 2
CLN = 1
CLL = 0
CLZ = 1
NELECT = 488.0
NUPDOWN = 8

       N       E                     dE             d eps       ncg     rms          rms(c)
DAV:  17    -0.136656777014E+04   -0.26157E-04   -0.10402E-03 10460   0.752E-02    0.780E-02
DAV:  18    -0.136656783241E+04   -0.62265E-04   -0.25819E-04  8090   0.538E-02
   1 F= -.13665678E+04 E0= -.13665678E+04  d E =-.365315E-22  mag=     8.0000
the core state eigenenergies are
  37-  1s   -666.4657

       N       E                     dE             d eps       ncg     rms          rms(c)
DAV:  14    -0.154645891455E+04   -0.10229E-03   -0.35231E-04  9100   0.574E-02    0.522E-02
DAV:  15    -0.154645898197E+04   -0.67415E-04   -0.89313E-05  6030   0.290E-02
   1 F= -.15464590E+04 E0= -.15464590E+04  d E =-.899300E-22  mag=     8.0000
```

VASP's list of core levels for the supercell without the hole has it at -666.4657 eV. So the hole adds (-1546.459) − (-1366.568) + (-666.466) + 0.431 = -845.926 eV to the level's depth.

A hole in F6's 1s shell, on a 3×3×2 mesh, with a net moment of 8 μB before it. The net moment is held, since making a hole flips no spin. The settings with the hole are below, and then the last cycles without it and with it.

```
ENCUT = 450
LREAL = Auto
NBANDS = 259
ISMEAR = 0
SIGMA = 0.03
ISPIN = 2
METAGGA = R2SCAN
ICORELEVEL = 2
CLNT = 2
CLN = 1
CLL = 0
CLZ = 1
NELECT = 488.0
NUPDOWN = 8

       N       E                     dE             d eps       ncg     rms          rms(c)
DAV:  17    -0.136656626111E+04   -0.55339E-06   -0.94944E-04 10680   0.738E-02    0.775E-02
DAV:  18    -0.136656631359E+04   -0.52482E-04   -0.28872E-04  8340   0.546E-02
   1 F= -.13665663E+04 E0= -.13665663E+04  d E =-.186431E-24  mag=     8.0000
the core state eigenenergies are
  37-  1s   -666.6268

       N       E                     dE             d eps       ncg     rms          rms(c)
DAV:  14    -0.154618174714E+04   -0.13403E-03   -0.21098E-04  7970   0.573E-02    0.475E-02
DAV:  15    -0.154618174433E+04    0.28076E-05   -0.92919E-05  5900   0.288E-02
   1 F= -.15461817E+04 E0= -.15461817E+04  d E =-.414822E-22  mag=     8.0000
```

VASP's list of core levels for the supercell without the hole has it at -666.6268 eV. So the hole adds (-1546.182) − (-1366.566) + (-666.627) + 0.431 = -845.811 eV to the level's depth.

A hole in Cd2's 3d shell, on a 3×3×2 mesh, with a net moment of 8 μB before it. The net moment is held, since making a hole flips no spin. The settings with the hole are below, and then the last cycles without it and with it.

```
ENCUT = 450
LREAL = Auto
NBANDS = 259
ISMEAR = 0
SIGMA = 0.03
ISPIN = 2
METAGGA = R2SCAN
ICORELEVEL = 2
CLNT = 3
CLN = 3
CLL = 2
CLZ = 1
NELECT = 488.0
NUPDOWN = 8

       N       E                     dE             d eps       ncg     rms          rms(c)
DAV:  18    -0.136667509815E+04   -0.15478E-03   -0.13744E-03 13184   0.870E-02    0.104E-01
DAV:  19    -0.136667504942E+04    0.48728E-04   -0.21352E-04  7536   0.502E-02
   1 F= -.13666750E+04 E0= -.13666750E+04  d E =-.449833E-28  mag=     8.0000
the core state eigenenergies are
  49-  1s -26623.7495  2s  -3969.3372  2p  -3566.7472  3s   -743.6024  3p   -610.3016
       3d   -401.6537  4s   -104.6217  4p    -65.0515

       N       E                     dE             d eps       ncg     rms          rms(c)
DAV:  14    -0.155945270180E+04   -0.50329E-04   -0.12346E-03 11936   0.943E-02    0.536E-02
DAV:  15    -0.155945265549E+04    0.46313E-04   -0.10893E-04  5920   0.447E-02
   1 F= -.15594527E+04 E0= -.15594527E+04  d E =-.873391E-21  mag=     8.0000
```

VASP's list of core levels for the supercell without the hole has it at -401.6537 eV. So the hole adds (-1559.453) − (-1366.675) + (-401.654) + 0.431 = -594.001 eV to the level's depth.

A hole in Cd3's 3d shell, on a 3×3×2 mesh, with a net moment of 8 μB before it. The net moment is held, since making a hole flips no spin. The settings with the hole are below, and then the last cycles without it and with it.

```
ENCUT = 450
LREAL = Auto
NBANDS = 259
ISMEAR = 0
SIGMA = 0.03
ISPIN = 2
METAGGA = R2SCAN
ICORELEVEL = 2
CLNT = 3
CLN = 3
CLL = 2
CLZ = 1
NELECT = 488.0
NUPDOWN = 8

       N       E                     dE             d eps       ncg     rms          rms(c)
DAV:  18    -0.136668867685E+04   -0.11967E-03   -0.12190E-03 12592   0.846E-02    0.999E-02
DAV:  19    -0.136668866100E+04    0.15843E-04   -0.94436E-05  6096   0.422E-02
   1 F= -.13666887E+04 E0= -.13666887E+04  d E =-.175435E-27  mag=     8.0000
the core state eigenenergies are
  49-  1s -26624.0905  2s  -3969.6861  2p  -3567.0949  3s   -743.9682  3p   -610.6674
       3d   -402.0180  4s   -105.0212  4p    -65.4567

       N       E                     dE             d eps       ncg     rms          rms(c)
DAV:  13    -0.155885254195E+04   -0.38898E-04   -0.15934E-03 11992   0.113E-01    0.775E-02
DAV:  14    -0.155885248453E+04    0.57419E-04   -0.13315E-04  6336   0.667E-02
   1 F= -.15588525E+04 E0= -.15588525E+04  d E =-.250776E-11  mag=     8.0000
```

VASP's list of core levels for the supercell without the hole has it at -402.0180 eV. So the hole adds (-1558.852) − (-1366.689) + (-402.018) + 0.431 = -593.751 eV to the level's depth.

A hole in Pb1's 4f shell, on a 3×3×2 mesh, with a net moment of 8 μB before it. The net moment is held, since making a hole flips no spin. The settings with the hole are below, and then the last cycles without it and with it.

```
ENCUT = 450
LREAL = Auto
NBANDS = 265
ISMEAR = 0
SIGMA = 0.03
ISPIN = 2
NELECT = 500.0
METAGGA = R2SCAN
ICORELEVEL = 2
CLNT = 4
CLN = 4
CLL = 3
CLZ = 1
NUPDOWN = 8

       N       E                     dE             d eps       ncg     rms          rms(c)
DAV:  18    -0.136617293442E+04   -0.15480E-03   -0.75485E-04 13000   0.113E-01    0.752E-02
DAV:  19    -0.136617287242E+04    0.62002E-04   -0.64614E-04  9592   0.726E-02
   1 F= -.13661729E+04 E0= -.13661729E+04  d E =-.972355E-41  mag=     8.0000
the core state eigenenergies are
  59-  1s -88307.7026  2s -15832.9102  2p -13587.6817  3s  -3815.8968  3p  -3170.4578
       3d  -2514.3005  4s   -870.6792  4p   -658.0849  4d   -411.8591  4f   -139.9950
       5p    -84.7095  5p    -84.7095

       N       E                     dE             d eps       ncg     rms          rms(c)
DAV:  14    -0.163819366277E+04    0.98000E-04   -0.19963E-04  7768   0.911E-02    0.386E-02
DAV:  15    -0.163819366325E+04   -0.48088E-06   -0.32412E-04  8856   0.546E-02
   1 F= -.16381937E+04 E0= -.16381937E+04  d E =-.648082E-43  mag=     8.0000
```

VASP's list of core levels for the supercell without the hole has it at -139.9950 eV. So the hole adds (-1638.194) − (-1366.173) + (-139.995) + 0.431 = -411.585 eV to the level's depth.

A hole in Bi1's 4f shell, on a 3×3×2 mesh, with a net moment of 8 μB before it. The net moment is held, since making a hole flips no spin. The settings with the hole are below, and then the last cycles without it and with it.

```
ENCUT = 450
LREAL = Auto
NBANDS = 265
ISMEAR = 0
SIGMA = 0.03
ISPIN = 2
NELECT = 500.0
METAGGA = R2SCAN
ICORELEVEL = 2
CLNT = 5
CLN = 4
CLL = 3
CLZ = 1
NUPDOWN = 8

       N       E                     dE             d eps       ncg     rms          rms(c)
DAV:  17    -0.136644011794E+04   -0.14153E-03   -0.18061E-03 11488   0.114E-01    0.119E-01
DAV:  18    -0.136644008761E+04    0.30333E-04   -0.54503E-04 11336   0.835E-02
   1 F= -.13664401E+04 E0= -.13664401E+04  d E =-.731170E-21  mag=     8.0000
the core state eigenenergies are
  61-  1s -90861.7636  2s -16365.3104  2p -14005.4912  3s  -3966.9419  3p  -3291.0747
       3d  -2614.7399  4s   -918.4369  4p   -695.8849  4d   -441.4556  4f   -161.3579
       5p    -95.7890

       N       E                     dE             d eps       ncg     rms          rms(c)
DAV:  13    -0.166355916251E+04    0.95338E-04   -0.17771E-03 13532   0.141E-01    0.621E-02
DAV:  14    -0.166355914079E+04    0.21723E-04   -0.26986E-04  8474   0.671E-02
   1 F= -.16635591E+04 E0= -.16635591E+04  d E =-.536830E-34  mag=     8.0000
```

VASP's list of core levels for the supercell without the hole has it at -161.3579 eV. So the hole adds (-1663.559) − (-1366.440) + (-161.358) + 0.431 = -458.046 eV to the level's depth.

A hole in Bi3's 4f shell, on a 3×3×2 mesh, with a net moment of 8 μB before it. The net moment is held, since making a hole flips no spin. The settings with the hole are below, and then the last cycles without it and with it.

```
ENCUT = 450
LREAL = Auto
NBANDS = 265
ISMEAR = 0
SIGMA = 0.03
ISPIN = 2
NELECT = 500.0
METAGGA = R2SCAN
ICORELEVEL = 2
CLNT = 5
CLN = 4
CLL = 3
CLZ = 1
NUPDOWN = 8

       N       E                     dE             d eps       ncg     rms          rms(c)
DAV:  18    -0.136642955272E+04   -0.71047E-04   -0.80072E-04 12664   0.896E-02    0.788E-02
DAV:  19    -0.136642952569E+04    0.27025E-04   -0.25714E-04  7728   0.535E-02
   1 F= -.13664295E+04 E0= -.13664295E+04  d E =-.296264E-22  mag=     8.0000
the core state eigenenergies are
  61-  1s -90861.9382  2s -16365.4814  2p -14005.6623  3s  -3967.1123  3p  -3291.2451
       3d  -2614.9102  4s   -918.6062  4p   -696.0540  4d   -441.6244  4f   -161.5266
       5p    -95.9547

       N       E                     dE             d eps       ncg     rms          rms(c)
DAV:  13    -0.166319497838E+04    0.35373E-04   -0.92673E-04 10520   0.956E-02    0.713E-02
DAV:  14    -0.166319491705E+04    0.61327E-04   -0.18149E-04  7098   0.737E-02
   1 F= -.16631949E+04 E0= -.16631949E+04  d E =-.629930E-56  mag=     8.0000
```

VASP's list of core levels for the supercell without the hole has it at -161.5266 eV. So the hole adds (-1663.195) − (-1366.430) + (-161.527) + 0.431 = -457.861 eV to the level's depth.

| Site | Depth (eV) | Hole taken from | What it adds (eV) | Sum (eV) |
| --- | --- | --- | --- | --- |
| O1 | 517.723 | O15 | -645.846 | -128.123 |
| O2 | 517.137 | O15 | -645.846 | -128.710 |
| O3 | 517.464 | O15 | -645.846 | -128.383 |
| O4 | 517.661 | O15 | -645.846 | -128.186 |
| O5 | 517.549 | O15 | -645.846 | -128.298 |
| O6 | 517.640 | O15 | -645.846 | -128.207 |
| O7 | 517.171 | O15 | -645.846 | -128.675 |
| O8 | 521.997 | O8 | -646.582 | -124.585 |
| O9 | 517.740 | O15 | -645.846 | -128.106 |
| O10 | 521.761 | O8 | -646.582 | -124.820 |
| O11 | 517.244 | O15 | -645.846 | -128.602 |
| O12 | 521.995 | O8 | -646.582 | -124.587 |
| O13 | 517.405 | O15 | -645.846 | -128.442 |
| O14 | 517.630 | O15 | -645.846 | -128.217 |
| O15 | 517.622 | O15 | -645.846 | -128.224 |
| O16 | 517.416 | O15 | -645.846 | -128.431 |
| O17 | 517.524 | O15 | -645.846 | -128.322 |
| O18 | 521.864 | O8 | -646.582 | -124.717 |
| F1 | 668.562 | F6 | -845.811 | -177.250 |
| F2 | 668.130 | F2 | -845.926 | -177.796 |
| F3 | 668.464 | F6 | -845.811 | -177.348 |
| F4 | 667.783 | F2 | -845.926 | -178.143 |
| F5 | 667.968 | F2 | -845.926 | -177.958 |
| F6 | 668.294 | F6 | -845.811 | -177.518 |
| Cd1 | 403.776 | Cd2 | -594.001 | -190.225 |
| Cd2 | 403.644 | Cd2 | -594.001 | -190.357 |
| Cd3 | 404.004 | Cd3 | -593.751 | -189.747 |
| Cd4 | 403.516 | Cd3 | -593.751 | -190.235 |
| Cd5 | 403.544 | Cd3 | -593.751 | -190.207 |
| Pb1 | 141.889 | Pb1 | -411.585 | -269.696 |
| Bi1 | 163.213 | Bi1 | -458.046 | -294.833 |
| Bi2 | 163.114 | Bi1 | -458.046 | -294.933 |
| Bi3 | 163.385 | Bi3 | -457.861 | -294.476 |
| Bi4 | 162.918 | Bi1 | -458.046 | -295.128 |
| Bi5 | 163.223 | Bi1 | -458.046 | -294.823 |
| Bi6 | 163.149 | Bi1 | -458.046 | -294.898 |

### BiOF, a competing phase

Within 0.02 Å its space group is P-421m, and its cell of 12 atoms has these vectors in Å, which fix x, y and z: a₁ = (5.3064, 0.0000, 0.0000); a₂ = (0.0000, 5.3064, 0.0000); a₃ = (0.0000, 0.0000, 6.1720). Each atom's number in VASP's tables for this cell (a supercell has its own), its site and its fractional coordinates are:

(This output is printed above, under “Field gradients and hyperfine fields at the nuclei of Cd5Bi6PbO18F6, polymorph F1”.)

(This table is printed above, under “Field gradients and hyperfine fields at the nuclei of Cd5Bi6PbO18F6, polymorph F1”.)

The ground state in r²SCAN, on a 5×5×4 mesh, where the highest filled level is at 2.5236 and the lowest empty one at 6.2253 eV. Its core levels, by atom, are:

```
       N       E                     dE             d eps       ncg     rms          rms(c)
DAV:   9    -0.293394176423E+03    0.48966E-06   -0.18752E-06  1384   0.153E-02
   1 F= -.29339418E+03 E0= -.29339418E+03  d E =-.397938E-12

the core state eigenenergies are
   1-  1s   -514.7275
   2-  1s   -514.7275
   3-  1s   -514.6842
   4-  1s   -514.6842
   5-  1s   -665.2213
   6-  1s   -665.2213
   7-  1s   -665.2213
   8-  1s   -665.2213
   9-  1s -90860.8986  2s -16364.4372  2p -14004.6185  3s  -3966.0615  3p  -3290.1942
       3d  -2613.8600  4s   -917.5467  4p   -694.9936  4d   -440.5633  4f   -160.4648
       5p    -94.8812
  10-  1s -90860.8986  2s -16364.4372  2p -14004.6185  3s  -3966.0615  3p  -3290.1942
       3d  -2613.8600  4s   -917.5467  4p   -694.9936  4d   -440.5633  4f   -160.4648
       5p    -94.8812
  11-  1s -90860.8986  2s -16364.4372  2p -14004.6185  3s  -3966.0615  3p  -3290.1942
       3d  -2613.8600  4s   -917.5467  4p   -694.9936  4d   -440.5633  4f   -160.4648
       5p    -94.8812
  12-  1s -90860.8986  2s -16364.4372  2p -14004.6185  3s  -3966.0615  3p  -3290.1942
       3d  -2613.8600  4s   -917.5467  4p   -694.9936  4d   -440.5633  4f   -160.4648
       5p    -94.8812
```

The ground state in LAK, on a 5×5×4 mesh, where the highest filled level is at 2.7328 and the lowest empty one at 6.6648 eV. Its core levels, by atom, are:

```
       N       E                     dE             d eps       ncg     rms          rms(c)
DAV:   9     0.166115067598E+03    0.14505E-05   -0.67788E-06  2112   0.246E-02
   1 F= 0.16611507E+03 E0= 0.16611507E+03  d E =-.600083E-48

the core state eigenenergies are
   1-  1s   -515.0398
   2-  1s   -515.0398
   3-  1s   -514.9997
   4-  1s   -514.9997
   5-  1s   -665.9734
   6-  1s   -665.9734
   7-  1s   -665.9734
   8-  1s   -665.9734
   9-  1s -90895.9351  2s -16387.2414  2p -14029.7946  3s  -3976.4318  3p  -3301.1999
       3d  -2626.2468  4s   -922.4329  4p   -699.8146  4d   -445.5123  4f   -164.9563
       5p    -96.5194
  10-  1s -90895.9351  2s -16387.2414  2p -14029.7946  3s  -3976.4318  3p  -3301.1999
       3d  -2626.2468  4s   -922.4329  4p   -699.8146  4d   -445.5123  4f   -164.9563
       5p    -96.5194
  11-  1s -90895.9351  2s -16387.2414  2p -14029.7946  3s  -3976.4318  3p  -3301.1999
       3d  -2626.2468  4s   -922.4329  4p   -699.8146  4d   -445.5123  4f   -164.9563
       5p    -96.5194
  12-  1s -90895.9351  2s -16387.2414  2p -14029.7946  3s  -3976.4318  3p  -3301.1999
       3d  -2626.2468  4s   -922.4329  4p   -699.8146  4d   -445.5123  4f   -164.9563
       5p    -96.5194
```

A level's depth is the highest filled level less its own energy:

| Site | Shell | Depth in r²SCAN (eV) | Depth in LAK (eV) |
| --- | --- | --- | --- |
| O1 | 1s | 517.251 | 517.773 |
| O2 | 1s | 517.208 | 517.732 |
| F1 | 1s | 667.745 | 668.706 |
| Bi1 | 4f | 162.988 | 167.689 |

Its holes are made in a supercell of 48 atoms, in which a hole's images lie at least 9.7 Å away. The electron leaves the cell, whose charge a uniform background cancels.

The charge's images are screened by the electrons' permittivity, which r²SCAN gives, for independent particles and at zero frequency, as:

```
  frequency dependent      REAL DIELECTRIC FUNCTION (independent particle, no local field effects) density-density
     E(ev)        X           Y           Z
  ------------------------------------------------
    0.000000    4.762052    4.762052    4.330524
```

Only the diagonal is shown and used.

With it, Ewald's sum for a point charge in this supercell gives 0.509 eV, which the images have taken off the hole's energy and is added back.

A hole in O1's 1s shell, on a 2×3×2 mesh. The settings with the hole are below, and then the last cycles without it and with it.

```
ENCUT = 450
LREAL = Auto
NBANDS = 152
ISMEAR = 0
SIGMA = 0.03
METAGGA = R2SCAN
ICORELEVEL = 2
CLNT = 1
CLN = 1
CLL = 0
CLZ = 1
NELECT = 288.0

       N       E                     dE             d eps       ncg     rms          rms(c)
DAV:   7    -0.117634088538E+04    0.13118E-03   -0.36628E-03  2728   0.227E-01    0.123E-01
DAV:   8    -0.117634086888E+04    0.16499E-04   -0.47022E-04  2304   0.805E-02
   1 F= -.11763409E+04 E0= -.11763409E+04  d E =-.101910E-10
the core state eigenenergies are
   1-  1s   -513.4877

       N       E                     dE             d eps       ncg     rms          rms(c)
DAV:  13    -0.130896135185E+04    0.38234E-03   -0.21951E-03  3248   0.241E-01    0.752E-02
DAV:  14    -0.130896137750E+04   -0.25646E-04   -0.37841E-04  1672   0.566E-02
   1 F= -.13089614E+04 E0= -.13089614E+04  d E =-.354835E-13
```

VASP's list of core levels for the supercell without the hole has it at -513.4877 eV. So the hole adds (-1308.961) − (-1176.341) + (-513.488) + 0.509 = -645.599 eV to the level's depth.

A hole in F1's 1s shell, on a 2×3×2 mesh. The settings with the hole are below, and then the last cycles without it and with it.

```
ENCUT = 450
LREAL = Auto
NBANDS = 152
ISMEAR = 0
SIGMA = 0.03
METAGGA = R2SCAN
ICORELEVEL = 2
CLNT = 2
CLN = 1
CLL = 0
CLZ = 1
NELECT = 288.0

       N       E                     dE             d eps       ncg     rms          rms(c)
DAV:   8    -0.117632951751E+04    0.66679E-04   -0.26737E-04  1696   0.664E-02    0.912E-02
DAV:   9    -0.117632950498E+04    0.12533E-04   -0.54766E-05  1056   0.298E-02
   1 F= -.11763295E+04 E0= -.11763295E+04  d E =-.522748E-25
the core state eigenenergies are
  17-  1s   -664.1405

       N       E                     dE             d eps       ncg     rms          rms(c)
DAV:  12    -0.135882853897E+04   -0.54316E-04   -0.51790E-04  1880   0.689E-02    0.424E-02
DAV:  13    -0.135882855695E+04   -0.17975E-04   -0.44331E-05  1056   0.310E-02
   1 F= -.13588286E+04 E0= -.13588286E+04  d E =-.228841E-28
```

VASP's list of core levels for the supercell without the hole has it at -664.1405 eV. So the hole adds (-1358.829) − (-1176.330) + (-664.140) + 0.509 = -846.131 eV to the level's depth.

A hole in Bi1's 4f shell, on a 2×3×2 mesh. The settings with the hole are below, and then the last cycles without it and with it.

```
ENCUT = 450
LREAL = Auto
NBANDS = 158
ISMEAR = 0
SIGMA = 0.03
NELECT = 300.0
METAGGA = R2SCAN
ICORELEVEL = 2
CLNT = 3
CLN = 4
CLL = 3
CLZ = 1

       N       E                     dE             d eps       ncg     rms          rms(c)
DAV:   9    -0.117616724646E+04    0.96668E-05   -0.61379E-04  3150   0.837E-02    0.104E-01
DAV:  10    -0.117616724791E+04   -0.14550E-05   -0.13946E-04  1828   0.484E-02
   1 F= -.11761672E+04 E0= -.11761672E+04  d E =-.434732E-27
the core state eigenenergies are
  33-  1s -90859.6418  2s -16363.1838  2p -14003.3649  3s  -3964.8123  3p  -3288.9450
       3d  -2612.6104  4s   -916.3038  4p   -693.7514  4d   -439.3217  4f   -159.2236
       5p    -93.6480

       N       E                     dE             d eps       ncg     rms          rms(c)
DAV:  12    -0.147532301824E+04   -0.46154E-04   -0.88758E-04  3396   0.111E-01    0.414E-02
DAV:  13    -0.147532299721E+04    0.21028E-04   -0.19616E-04  2224   0.592E-02
   1 F= -.14753230E+04 E0= -.14753230E+04  d E =-.255540E-66
```

VASP's list of core levels for the supercell without the hole has it at -159.2236 eV. So the hole adds (-1475.323) − (-1176.167) + (-159.224) + 0.509 = -457.871 eV to the level's depth.

| Site | Depth (eV) | Hole taken from | What it adds (eV) | Sum (eV) |
| --- | --- | --- | --- | --- |
| O1 | 517.251 | O1 | -645.599 | -128.348 |
| O2 | 517.208 | O1 | -645.599 | -128.392 |
| F1 | 667.745 | F1 | -846.131 | -178.386 |
| Bi1 | 162.988 | Bi1 | -457.871 | -294.882 |

### Cd4Bi2O9, a competing phase

Within 0.02 Å its space group is P-3c1, and its cell of 30 atoms has these vectors in Å, which fix x, y and z: a₁ = (5.6690, 0.0000, 0.0000); a₂ = (-2.8345, 4.9095, 0.0000); a₃ = (0.0000, 0.0000, 14.8022). Each atom's number in VASP's tables for this cell (a supercell has its own), its site and its fractional coordinates are:

(This output is printed above, under “Field gradients and hyperfine fields at the nuclei of Cd5Bi6PbO18F6, polymorph F1”.)

(This table is printed above, under “Field gradients and hyperfine fields at the nuclei of Cd5Bi6PbO18F6, polymorph F1”.)

The ground state in r²SCAN, on a 7×7×3 mesh, where the Fermi level is at 3.1526, the highest filled level at 3.1142 and the lowest empty one at 3.5329 eV. Its core levels, by atom, are:

```
       N       E                     dE             d eps       ncg     rms          rms(c)
DAV:   7    -0.536729209999E+03    0.50093E-05   -0.32765E-05  6624   0.578E-02
   1 F= -.53672921E+03 E0= -.53672813E+03  d E =-.216431E-02

the core state eigenenergies are
   1-  1s   -514.4528
   2-  1s   -514.4528
   3-  1s   -514.4528
   4-  1s   -514.4528
   5-  1s   -514.4528
   6-  1s   -514.4528
   7-  1s   -514.3145
   8-  1s   -514.3145
   9-  1s   -514.3145
  10-  1s   -514.3145
  11-  1s   -514.3145
  12-  1s   -514.3145
  13-  1s   -514.3145
  14-  1s   -514.3145
  15-  1s   -514.3145
  16-  1s   -514.3145
  17-  1s   -514.3145
  18-  1s   -514.3145
  19-  1s -26622.4923  2s  -3968.0891  2p  -3565.4982  3s   -742.3629  3p   -609.0621
       3d   -400.4137  4s   -103.3966  4p    -63.8278
  20-  1s -26622.4923  2s  -3968.0891  2p  -3565.4982  3s   -742.3629  3p   -609.0621
       3d   -400.4137  4s   -103.3966  4p    -63.8278
  21-  1s -26622.4923  2s  -3968.0891  2p  -3565.4982  3s   -742.3629  3p   -609.0621
       3d   -400.4137  4s   -103.3966  4p    -63.8278
  22-  1s -26622.4304  2s  -3968.0357  2p  -3565.4437  3s   -742.3222  3p   -609.0213
       3d   -400.3720  4s   -103.3808  4p    -63.8162
  23-  1s -26622.4923  2s  -3968.0891  2p  -3565.4982  3s   -742.3629  3p   -609.0621
       3d   -400.4137  4s   -103.3966  4p    -63.8278
  24-  1s -26622.4304  2s  -3968.0357  2p  -3565.4437  3s   -742.3222  3p   -609.0213
       3d   -400.3720  4s   -103.3808  4p    -63.8162
  25-  1s -26622.4304  2s  -3968.0357  2p  -3565.4437  3s   -742.3222  3p   -609.0213
       3d   -400.3720  4s   -103.3808  4p    -63.8162
  26-  1s -26622.4304  2s  -3968.0357  2p  -3565.4437  3s   -742.3222  3p   -609.0213
       3d   -400.3720  4s   -103.3808  4p    -63.8162
  27-  1s -90860.3940  2s -16363.8955  2p -14004.0739  3s  -3965.5651  3p  -3289.6986
       3d  -2613.3565  4s   -917.1095  4p   -694.5601  4d   -440.1317  4f   -160.0387
       5p    -94.5680
  28-  1s -90860.3940  2s -16363.8956  2p -14004.0739  3s  -3965.5651  3p  -3289.6986
       3d  -2613.3565  4s   -917.1095  4p   -694.5601  4d   -440.1317  4f   -160.0387
       5p    -94.5680
  29-  1s -90860.3940  2s -16363.8955  2p -14004.0739  3s  -3965.5651  3p  -3289.6986
       3d  -2613.3565  4s   -917.1095  4p   -694.5601  4d   -440.1317  4f   -160.0387
       5p    -94.5680
  30-  1s -90860.3940  2s -16363.8956  2p -14004.0739  3s  -3965.5651  3p  -3289.6986
       3d  -2613.3565  4s   -917.1095  4p   -694.5601  4d   -440.1317  4f   -160.0387
       5p    -94.5680
```

The ground state in LAK, on a 7×7×3 mesh, where the Fermi level is at 3.4038, the highest filled level at 3.2210 and the lowest empty one at 3.5074 eV. Its core levels, by atom, are:

```
       N       E                     dE             d eps       ncg     rms          rms(c)
DAV:  12     0.331826849090E+03    0.28120E-06   -0.13171E-06  4040   0.719E-03
   1 F= 0.33182685E+03 E0= 0.33182703E+03  d E =-.357557E-03

the core state eigenenergies are
   1-  1s   -514.7925
   2-  1s   -514.7925
   3-  1s   -514.7925
   4-  1s   -514.7925
   5-  1s   -514.7925
   6-  1s   -514.7925
   7-  1s   -514.6693
   8-  1s   -514.6693
   9-  1s   -514.6693
  10-  1s   -514.6693
  11-  1s   -514.6693
  12-  1s   -514.6693
  13-  1s   -514.6693
  14-  1s   -514.6693
  15-  1s   -514.6693
  16-  1s   -514.6693
  17-  1s   -514.6693
  18-  1s   -514.6693
  19-  1s -26643.2884  2s  -3979.3671  2p  -3577.7842  3s   -746.5862  3p   -613.3198
       3d   -405.0051  4s   -104.9210  4p    -65.2563
  20-  1s -26643.2883  2s  -3979.3670  2p  -3577.7841  3s   -746.5861  3p   -613.3197
       3d   -405.0051  4s   -104.9210  4p    -65.2562
  21-  1s -26643.2884  2s  -3979.3671  2p  -3577.7842  3s   -746.5862  3p   -613.3198
       3d   -405.0051  4s   -104.9210  4p    -65.2563
  22-  1s -26643.2020  2s  -3979.2901  2p  -3577.7057  3s   -746.5265  3p   -613.2601
       3d   -404.9440  4s   -104.8964  4p    -65.2372
  23-  1s -26643.2883  2s  -3979.3670  2p  -3577.7841  3s   -746.5861  3p   -613.3197
       3d   -405.0051  4s   -104.9210  4p    -65.2562
  24-  1s -26643.2020  2s  -3979.2901  2p  -3577.7058  3s   -746.5265  3p   -613.2601
       3d   -404.9441  4s   -104.8964  4p    -65.2372
  25-  1s -26643.2020  2s  -3979.2901  2p  -3577.7058  3s   -746.5265  3p   -613.2601
       3d   -404.9441  4s   -104.8964  4p    -65.2372
  26-  1s -26643.2020  2s  -3979.2901  2p  -3577.7057  3s   -746.5265  3p   -613.2601
       3d   -404.9440  4s   -104.8964  4p    -65.2372
  27-  1s -90895.4177  2s -16386.6853  2p -14029.2350  3s  -3975.9281  3p  -3300.6975
       3d  -2625.7356  4s   -921.9990  4p   -699.3828  4d   -445.0819  4f   -164.5358
       5p    -96.3005
  28-  1s -90895.4177  2s -16386.6853  2p -14029.2350  3s  -3975.9282  3p  -3300.6975
       3d  -2625.7356  4s   -921.9990  4p   -699.3828  4d   -445.0819  4f   -164.5358
       5p    -96.3005
  29-  1s -90895.4177  2s -16386.6853  2p -14029.2350  3s  -3975.9281  3p  -3300.6975
       3d  -2625.7356  4s   -921.9990  4p   -699.3828  4d   -445.0819  4f   -164.5358
       5p    -96.3005
  30-  1s -90895.4177  2s -16386.6853  2p -14029.2350  3s  -3975.9282  3p  -3300.6975
       3d  -2625.7356  4s   -921.9990  4p   -699.3828  4d   -445.0819  4f   -164.5358
       5p    -96.3005
```

A level's depth is the Fermi level less its own energy:

| Site | Shell | Depth in r²SCAN (eV) | Depth in LAK (eV) |
| --- | --- | --- | --- |
| O1 | 1s | 517.605 | 518.196 |
| O2 | 1s | 517.467 | 518.073 |
| Cd1 | 3d | 403.566 | 408.409 |
| Cd2 | 3d | 403.525 | 408.348 |
| Bi1 | 4f | 163.191 | 167.940 |

Its holes are made in a supercell of 90 atoms, in which a hole's images lie at least 9.8 Å away. It is taken as a metal, so the electron stays in the cell.

A hole in O1's 1s shell, on a 4×4×2 mesh. The settings with the hole are below, and then the last cycles without it and with it.

```
ENCUT = 450
LREAL = Auto
NBANDS = 377
ISMEAR = 0
SIGMA = 0.1
METAGGA = R2SCAN
ICORELEVEL = 2
CLNT = 1
CLN = 1
CLL = 0
CLZ = 1
NELECT = 673.0

       N       E                     dE             d eps       ncg     rms          rms(c)
DAV:   6    -0.160871347648E+04    0.76845E-04   -0.15561E-03 16965   0.795E-02    0.407E-02
DAV:   7    -0.160871351474E+04   -0.38260E-04   -0.12706E-04  8775   0.287E-02
   1 F= -.16087135E+04 E0= -.16087084E+04  d E =-.101463E-01
the core state eigenenergies are
   1-  1s   -515.5496

       N       E                     dE             d eps       ncg     rms          rms(c)
DAV:  14    -0.173653915239E+04    0.98028E-04   -0.97289E-04 18900   0.161E-01    0.996E-02
DAV:  15    -0.173653917186E+04   -0.19471E-04   -0.22390E-04 11535   0.532E-02
   1 F= -.17365392E+04 E0= -.17365350E+04  d E =-.828636E-02
```

VASP's list of core levels for the supercell without the hole has it at -515.5496 eV, and that run has its Fermi level at 2.1638 eV. So the hole adds (-1736.535) − (-1608.708) + (-515.550) − (2.164) = -645.540 eV to the level's depth.

A hole in O2's 1s shell, on a 4×4×2 mesh. The settings with the hole are below, and then the last cycles without it and with it.

```
ENCUT = 450
LREAL = Auto
NBANDS = 377
ISMEAR = 0
SIGMA = 0.1
METAGGA = R2SCAN
ICORELEVEL = 2
CLNT = 1
CLN = 1
CLL = 0
CLZ = 1
NELECT = 673.0

       N       E                     dE             d eps       ncg     rms          rms(c)
DAV:   6    -0.160871684562E+04    0.64885E-04   -0.15314E-03 16800   0.759E-02    0.403E-02
DAV:   7    -0.160871688060E+04   -0.34987E-04   -0.11512E-04  8805   0.284E-02
   1 F= -.16087169E+04 E0= -.16087118E+04  d E =-.101448E-01
the core state eigenenergies are
   1-  1s   -515.4051

       N       E                     dE             d eps       ncg     rms          rms(c)
DAV:  14    -0.173676265374E+04    0.25819E-04   -0.12728E-03 16755   0.177E-01    0.104E-01
DAV:  15    -0.173676262609E+04    0.27651E-04   -0.51156E-04 15285   0.537E-02
   1 F= -.17367626E+04 E0= -.17367585E+04  d E =-.817585E-02
```

VASP's list of core levels for the supercell without the hole has it at -515.4051 eV, and that run has its Fermi level at 2.1638 eV. So the hole adds (-1736.759) − (-1608.712) + (-515.405) − (2.164) = -645.616 eV to the level's depth.

A hole in Cd2's 3d shell, on a 4×4×2 mesh. The settings with the hole are below, and then the last cycles without it and with it.

```
ENCUT = 450
LREAL = Auto
NBANDS = 377
ISMEAR = 0
SIGMA = 0.1
METAGGA = R2SCAN
ICORELEVEL = 2
CLNT = 2
CLN = 3
CLL = 2
CLZ = 1
NELECT = 673.0

       N       E                     dE             d eps       ncg     rms          rms(c)
DAV:   5    -0.160881490953E+04   -0.67299E-04   -0.14611E-03 10376   0.108E-01    0.107E-01
DAV:   6    -0.160881490728E+04    0.22435E-05   -0.83495E-04 10352   0.663E-02
   1 F= -.16088149E+04 E0= -.16088098E+04  d E =-.101429E-01
the core state eigenenergies are
  55-  1s -26623.3622  2s  -3968.9675  2p  -3566.3756  3s   -743.2529  3p   -609.9521
       3d   -401.3029  4s   -104.3094  4p    -64.7444

       N       E                     dE             d eps       ncg     rms          rms(c)
DAV:  13    -0.179904328101E+04   -0.28872E-03   -0.50446E-03 10912   0.150E-01    0.134E-01
DAV:  14    -0.179904324212E+04    0.38892E-04   -0.29571E-04  6872   0.464E-02
   1 F= -.17990432E+04 E0= -.17990395E+04  d E =-.752128E-02
```

VASP's list of core levels for the supercell without the hole has it at -401.3029 eV, and that run has its Fermi level at 2.2075 eV. So the hole adds (-1799.039) − (-1608.810) + (-401.303) − (2.207) = -593.740 eV to the level's depth.

A hole in Bi1's 4f shell, on a 4×4×2 mesh. The settings with the hole are below, and then the last cycles without it and with it.

```
ENCUT = 450
LREAL = Auto
NBANDS = 383
ISMEAR = 0
SIGMA = 0.1
NELECT = 685.0
METAGGA = R2SCAN
ICORELEVEL = 2
CLNT = 3
CLN = 4
CLL = 3
CLZ = 1

       N       E                     dE             d eps       ncg     rms          rms(c)
DAV:   5    -0.160864415660E+04   -0.32083E-03   -0.25080E-03 12344   0.129E-01    0.935E-02
DAV:   6    -0.160864410305E+04    0.53552E-04   -0.85371E-04 10216   0.703E-02
   1 F= -.16086441E+04 E0= -.16086390E+04  d E =-.101123E-01
the core state eigenenergies are
  79-  1s -90861.4191  2s -16364.9250  2p -14005.1032  3s  -3966.5996  3p  -3290.7333
       3d  -2614.3906  4s   -918.1518  4p   -695.6032  4d   -441.1755  4f   -161.0830
       5p    -95.6227

       N       E                     dE             d eps       ncg     rms          rms(c)
DAV:  13    -0.190364380211E+04   -0.30531E-04   -0.30382E-03 11280   0.147E-01    0.151E-01
DAV:  14    -0.190364382449E+04   -0.22378E-04   -0.36879E-04  7728   0.488E-02
   1 F= -.19036438E+04 E0= -.19036360E+04  d E =-.157154E-01
```

VASP's list of core levels for the supercell without the hole has it at -161.0830 eV, and that run has its Fermi level at 2.0882 eV. So the hole adds (-1903.636) − (-1608.639) + (-161.083) − (2.088) = -458.168 eV to the level's depth.

| Site | Depth (eV) | Hole taken from | What it adds (eV) | Sum (eV) |
| --- | --- | --- | --- | --- |
| O1 | 517.605 | O1 | -645.540 | -127.935 |
| O2 | 517.467 | O2 | -645.616 | -128.148 |
| Cd1 | 403.566 | Cd2 | -593.740 | -190.174 |
| Cd2 | 403.525 | Cd2 | -593.740 | -190.215 |
| Bi1 | 163.191 | Bi1 | -458.168 | -294.977 |

### Cd2PbO4, a competing phase

Within 0.02 Å its space group is Pbam, and its cell of 14 atoms has these vectors in Å, which fix x, y and z: a₁ = (0.0000, 0.0000, 3.3076); a₂ = (5.6806, 0.0000, 0.0000); a₃ = (0.0000, 9.8877, 0.0000). Each atom's number in VASP's tables for this cell (a supercell has its own), its site and its fractional coordinates are:

(This output is printed above, under “Field gradients and hyperfine fields at the nuclei of Cd5Bi6PbO18F6, polymorph F1”.)

(This table is printed above, under “Field gradients and hyperfine fields at the nuclei of Cd5Bi6PbO18F6, polymorph F1”.)

The ground state in r²SCAN, on a 7×4×3 mesh, where the highest filled level is at 3.5931 and the lowest empty one at 3.9131 eV. Its core levels, by atom, are:

```
       N       E                     dE             d eps       ncg     rms          rms(c)
DAV:   9    -0.257080211612E+03    0.23696E-05   -0.22914E-06  2592   0.185E-02
   1 F= -.25708021E+03 E0= -.25708021E+03  d E =-.521834E-14

the core state eigenenergies are
   1-  1s   -513.7353
   2-  1s   -513.8293
   3-  1s   -513.8293
   4-  1s   -513.7353
   5-  1s   -513.7353
   6-  1s   -513.8293
   7-  1s   -513.8293
   8-  1s   -513.7353
   9-  1s -26622.2906  2s  -3967.8862  2p  -3565.2959  3s   -742.1510  3p   -608.8502
       3d   -400.2028  4s   -103.1681  4p    -63.5976
  10-  1s -26622.2906  2s  -3967.8862  2p  -3565.2959  3s   -742.1510  3p   -608.8502
       3d   -400.2028  4s   -103.1681  4p    -63.5976
  11-  1s -26622.2906  2s  -3967.8862  2p  -3565.2959  3s   -742.1510  3p   -608.8502
       3d   -400.2028  4s   -103.1681  4p    -63.5976
  12-  1s -26622.2906  2s  -3967.8862  2p  -3565.2959  3s   -742.1510  3p   -608.8502
       3d   -400.2028  4s   -103.1681  4p    -63.5976
  13-  1s -88305.5860  2s -15830.7972  2p -13585.5681  3s  -3813.7926  3p  -3168.3538
       3d  -2512.1953  4s   -868.5878  4p   -655.9949  4d   -409.7702  4f   -137.9079
       5p    -82.6595  5p    -82.6595
  14-  1s -88305.5860  2s -15830.7972  2p -13585.5681  3s  -3813.7926  3p  -3168.3538
       3d  -2512.1953  4s   -868.5878  4p   -655.9949  4d   -409.7702  4f   -137.9079
       5p    -82.6595  5p    -82.6595
```

The ground state in LAK, on a 7×4×3 mesh, where the highest filled level is at 3.8267 and the lowest empty one at 4.3417 eV. Its core levels, by atom, are:

```
       N       E                     dE             d eps       ncg     rms          rms(c)
DAV:  10     0.172572184083E+03    0.21672E-05   -0.25100E-06  2560   0.162E-02
   1 F= 0.17257218E+03 E0= 0.17257218E+03  d E =-.525460E-21

the core state eigenenergies are
   1-  1s   -514.0078
   2-  1s   -514.1306
   3-  1s   -514.1306
   4-  1s   -514.0078
   5-  1s   -514.0078
   6-  1s   -514.1306
   7-  1s   -514.1306
   8-  1s   -514.0078
   9-  1s -26643.0786  2s  -3979.1567  2p  -3577.5743  3s   -746.3685  3p   -613.1021
       3d   -404.7881  4s   -104.6895  4p    -65.0238
  10-  1s -26643.0786  2s  -3979.1567  2p  -3577.5743  3s   -746.3685  3p   -613.1021
       3d   -404.7881  4s   -104.6895  4p    -65.0238
  11-  1s -26643.0786  2s  -3979.1567  2p  -3577.5743  3s   -746.3685  3p   -613.1021
       3d   -404.7881  4s   -104.6895  4p    -65.0238
  12-  1s -26643.0786  2s  -3979.1567  2p  -3577.5743  3s   -746.3685  3p   -613.1021
       3d   -404.7881  4s   -104.6895  4p    -65.0238
  13-  1s -88340.0481  2s -15853.0123  2p -13610.0218  3s  -3823.8363  3p  -3178.9952
       3d  -2524.1711  4s   -873.2878  4p   -660.6279  4d   -414.5156  4f   -142.1801
       5p    -84.1943  5p    -84.1943
  14-  1s -88340.0481  2s -15853.0123  2p -13610.0218  3s  -3823.8363  3p  -3178.9952
       3d  -2524.1711  4s   -873.2878  4p   -660.6279  4d   -414.5156  4f   -142.1801
       5p    -84.1943  5p    -84.1943
```

A level's depth is the highest filled level less its own energy:

| Site | Shell | Depth in r²SCAN (eV) | Depth in LAK (eV) |
| --- | --- | --- | --- |
| O1 | 1s | 517.328 | 517.834 |
| O2 | 1s | 517.422 | 517.957 |
| Cd1 | 3d | 403.796 | 408.615 |
| Pb1 | 4f | 141.501 | 146.007 |

Its holes are made in a supercell of 56 atoms, in which a hole's images lie at least 8.7 Å away. The electron leaves the cell, whose charge a uniform background cancels.

The charge's images are screened by the electrons' permittivity, which r²SCAN gives, for independent particles and at zero frequency, as:

```
  frequency dependent      REAL DIELECTRIC FUNCTION (independent particle, no local field effects) density-density
     E(ev)        X           Y           Z          XY          YZ          ZX
  --------------------------------------------------------------------------------------------------------------
    0.000000    5.642349    6.162174    5.778183   -0.000000    0.000000    0.000000
```

With it, Ewald's sum for a point charge in this supercell gives 0.386 eV, which the images have taken off the hole's energy and is added back.

A hole in O1's 1s shell, on a 3×3×2 mesh. The settings with the hole are below, and then the last cycles without it and with it.

```
ENCUT = 450
LREAL = Auto
NBANDS = 217
ISMEAR = 0
SIGMA = 0.03
METAGGA = R2SCAN
ICORELEVEL = 2
CLNT = 1
CLN = 1
CLL = 0
CLZ = 1
NELECT = 416.0

       N       E                     dE             d eps       ncg     rms          rms(c)
DAV:   7    -0.103036693727E+04    0.65006E-06   -0.33654E-03  5072   0.165E-01    0.771E-02
DAV:   8    -0.103036691554E+04    0.21736E-04   -0.50644E-04  4552   0.803E-02
   1 F= -.10303669E+04 E0= -.10303669E+04  d E =-.232190E-10
the core state eigenenergies are
   1-  1s   -515.2988

       N       E                     dE             d eps       ncg     rms          rms(c)
DAV:  12    -0.116141582165E+04   -0.79318E-04   -0.13436E-03  5768   0.199E-01    0.869E-02
DAV:  13    -0.116141581727E+04    0.43831E-05   -0.41158E-04  4352   0.718E-02
   1 F= -.11614158E+04 E0= -.11614156E+04  d E =-.358108E-03
```

VASP's list of core levels for the supercell without the hole has it at -515.2988 eV. So the hole adds (-1161.416) − (-1030.367) + (-515.299) + 0.386 = -645.962 eV to the level's depth.

A hole in O2's 1s shell, on a 3×3×2 mesh. The settings with the hole are below, and then the last cycles without it and with it.

```
ENCUT = 450
LREAL = Auto
NBANDS = 217
ISMEAR = 0
SIGMA = 0.03
METAGGA = R2SCAN
ICORELEVEL = 2
CLNT = 1
CLN = 1
CLL = 0
CLZ = 1
NELECT = 416.0

       N       E                     dE             d eps       ncg     rms          rms(c)
DAV:   7    -0.103036632403E+04   -0.54199E-04   -0.10420E-03  4518   0.854E-02    0.532E-02
DAV:   8    -0.103036632786E+04   -0.38311E-05   -0.70227E-05  2520   0.404E-02
   1 F= -.10303663E+04 E0= -.10303663E+04  d E =-.222570E-10
the core state eigenenergies are
   1-  1s   -515.3952

       N       E                     dE             d eps       ncg     rms          rms(c)
DAV:  13    -0.116131667276E+04   -0.54548E-04   -0.82110E-04  4520   0.849E-02    0.575E-02
DAV:  14    -0.116131668702E+04   -0.14265E-04   -0.66121E-05  2512   0.243E-02
   1 F= -.11613167E+04 E0= -.11613167E+04  d E =-.813420E-07
```

VASP's list of core levels for the supercell without the hole has it at -515.3952 eV. So the hole adds (-1161.317) − (-1030.366) + (-515.395) + 0.386 = -645.960 eV to the level's depth.

A hole in Cd1's 3d shell, on a 3×3×2 mesh. The settings with the hole are below, and then the last cycles without it and with it.

```
ENCUT = 450
LREAL = Auto
NBANDS = 217
ISMEAR = 0
SIGMA = 0.03
METAGGA = R2SCAN
ICORELEVEL = 2
CLNT = 2
CLN = 3
CLL = 2
CLZ = 1
NELECT = 416.0

       N       E                     dE             d eps       ncg     rms          rms(c)
DAV:   7    -0.103045900329E+04   -0.52279E-04   -0.73079E-04  4142   0.702E-02    0.560E-02
DAV:   8    -0.103045901019E+04   -0.69024E-05   -0.38695E-05  2474   0.336E-02
   1 F= -.10304590E+04 E0= -.10304590E+04  d E =-.228699E-10
the core state eigenenergies are
  33-  1s -26623.6738  2s  -3969.2695  2p  -3566.6792  3s   -743.5339  3p   -610.2332
       3d   -401.5858  4s   -104.5501  4p    -64.9795

       N       E                     dE             d eps       ncg     rms          rms(c)
DAV:  13    -0.122345200490E+04    0.13894E-03   -0.41212E-04  4072   0.789E-02    0.111E-01
DAV:  14    -0.122345200154E+04    0.33569E-05   -0.35486E-04  3872   0.498E-02
   1 F= -.12234520E+04 E0= -.12234517E+04  d E =-.524530E-03
```

VASP's list of core levels for the supercell without the hole has it at -401.5858 eV. So the hole adds (-1223.452) − (-1030.459) + (-401.586) + 0.386 = -594.193 eV to the level's depth.

A hole in Pb1's 4f shell, on a 3×3×2 mesh. The settings with the hole are below, and then the last cycles without it and with it.

```
ENCUT = 450
LREAL = Auto
NBANDS = 223
ISMEAR = 0
SIGMA = 0.03
NELECT = 428.0
METAGGA = R2SCAN
ICORELEVEL = 2
CLNT = 3
CLN = 4
CLL = 3
CLZ = 1

       N       E                     dE             d eps       ncg     rms          rms(c)
DAV:   6    -0.102993836457E+04    0.38121E-03   -0.19534E-03  5616   0.140E-01    0.697E-02
DAV:   7    -0.102993840099E+04   -0.36412E-04   -0.29354E-04  4232   0.464E-02
   1 F= -.10299384E+04 E0= -.10299384E+04  d E =-.125086E-10
the core state eigenenergies are
  49-  1s -88307.0960  2s -15832.3106  2p -13587.0813  3s  -3815.3104  3p  -3169.8717
       3d  -2513.7126  4s   -870.1122  4p   -657.5201  4d   -411.2960  4f   -139.4342
       5p    -84.1950  5p    -84.1950

       N       E                     dE             d eps       ncg     rms          rms(c)
DAV:  11    -0.130252983734E+04    0.63012E-04   -0.37894E-03  6232   0.259E-01    0.152E-01
DAV:  12    -0.130252981015E+04    0.27198E-04   -0.55464E-04  5240   0.811E-02
   1 F= -.13025298E+04 E0= -.13025298E+04  d E =-.269030E-04
```

VASP's list of core levels for the supercell without the hole has it at -139.4342 eV. So the hole adds (-1302.530) − (-1029.938) + (-139.434) + 0.386 = -411.640 eV to the level's depth.

| Site | Depth (eV) | Hole taken from | What it adds (eV) | Sum (eV) |
| --- | --- | --- | --- | --- |
| O1 | 517.328 | O1 | -645.962 | -128.634 |
| O2 | 517.422 | O2 | -645.960 | -128.538 |
| Cd1 | 403.796 | Cd1 | -594.193 | -190.397 |
| Pb1 | 141.501 | Pb1 | -411.640 | -270.139 |

### O2, a competing phase

Within 0.02 Å its space group is P1, and its cell of 8 atoms has these vectors in Å, which fix x, y and z: a₁ = (3.2393, 0.0049, -0.0920); a₂ = (0.0003, 3.9113, 0.0053); a₃ = (-0.3060, 0.0046, 10.4189). Each atom's number in VASP's tables for this cell (a supercell has its own), its site and its fractional coordinates are:

```
  1 O1    0.55947 0.49409 0.46711
  2 O2    0.55204 0.50830 0.96817
  3 O3    0.04746 0.78121 0.21540
  4 O4    0.04748 0.21506 0.71511
  5 O5    0.46170 0.28188 0.04033
  6 O6    0.46257 0.71513 0.54042
  7 O7    0.95502 0.99273 0.78875
  8 O8    0.95690 0.00753 0.28746
```

(This table is printed above, under “Field gradients and hyperfine fields at the nuclei of Cd5Bi6PbO18F6, polymorph F1”.)

The ground state in r²SCAN, on a 7×6×3 mesh, where the highest filled level is at -2.1540 and the lowest empty one at 0.1141 eV. Its core levels, by atom, are:

```
       N       E                     dE             d eps       ncg     rms          rms(c)
DAV:  18    -0.482827782508E+02   -0.57699E-06   -0.24519E-07  8124   0.719E-03
   1 F= -.48282778E+02 E0= -.48282778E+02  d E =-.774517E-26  mag=     8.0000

the core state eigenenergies are
   1-  1s   -522.8224
   2-  1s   -522.8199
   3-  1s   -522.8178
   4-  1s   -522.8195
   5-  1s   -522.8156
   6-  1s   -522.8179
   7-  1s   -522.8224
   8-  1s   -522.8206
```

The ground state in LAK, on a 7×6×3 mesh, where the highest filled level is at -2.2353 and the lowest empty one at 0.1126 eV. Its core levels, by atom, are:

```
       N       E                     dE             d eps       ncg     rms          rms(c)
DAV:  24    -0.385889234124E+02   -0.45625E-06   -0.41810E-09  5980   0.849E-04
   1 F= -.38588923E+02 E0= -.38588923E+02  d E =-.424480E-32  mag=     8.0000

the core state eigenenergies are
   1-  1s   -523.6388
   2-  1s   -523.6372
   3-  1s   -523.6336
   4-  1s   -523.6355
   5-  1s   -523.6323
   6-  1s   -523.6350
   7-  1s   -523.6397
   8-  1s   -523.6377
```

A level's depth is the highest filled level less its own energy:

| Site | Shell | Depth in r²SCAN (eV) | Depth in LAK (eV) |
| --- | --- | --- | --- |
| O1 | 1s | 520.668 | 521.403 |
| O2 | 1s | 520.666 | 521.402 |
| O3 | 1s | 520.664 | 521.398 |
| O4 | 1s | 520.665 | 521.400 |
| O5 | 1s | 520.662 | 521.397 |
| O6 | 1s | 520.664 | 521.400 |
| O7 | 1s | 520.668 | 521.404 |
| O8 | 1s | 520.667 | 521.402 |

Its holes are made in a supercell of 48 atoms, in which a hole's images lie at least 8.5 Å away. The electron leaves the cell, whose charge a uniform background cancels.

The charge's images are screened by the electrons' permittivity, which r²SCAN gives, for independent particles and at zero frequency, as:

```
  frequency dependent      REAL DIELECTRIC FUNCTION (independent particle, no local field effects) density-density
     E(ev)        X           Y           Z
  ------------------------------------------------
    0.000000    1.666018    2.192720    2.051807
```

Only the diagonal is shown and used.

With it, Ewald's sum for a point charge in this supercell gives 1.118 eV, which the images have taken off the hole's energy and is added back.

A hole in O2's 1s shell, on a 3×2×2 mesh, with a net moment of 48 μB before it. The atom's own moment goes from 0.58 to 0.31 μB. The net moment is held, since making a hole flips no spin. The hole pulls an empty level down to the valence top or below it, and the gap, which is negative if an empty level of one spin lies under a filled one of the other, goes from 2.28 to -3.98 eV. Electrons flow into that level, and the charge may spread. The settings with the hole are below, and then the last cycles without it and with it.

```
ENCUT = 450
LREAL = Auto
NBANDS = 176
ISMEAR = 0
SIGMA = 0.1
ISPIN = 2
METAGGA = R2SCAN
ICORELEVEL = 2
CLNT = 1
CLN = 1
CLL = 0
CLZ = 1
NELECT = 288.0
NUPDOWN = 48

       N       E                     dE             d eps       ncg     rms          rms(c)
DAV:  14    -0.285385915433E+03    0.37243E-04   -0.55877E-04  6297   0.739E-02    0.497E-02
DAV:  15    -0.285385910031E+03    0.54027E-05   -0.17598E-04  4641   0.377E-02
   1 F= -.28538591E+03 E0= -.28538591E+03  d E =-.179316E-11  mag=    48.0000
the core state eigenenergies are
   1-  1s   -523.6582

       N       E                     dE             d eps       ncg     rms          rms(c)
DAV:  30    -0.405140343379E+03    0.11881E-03   -0.42273E-04  4320   0.264E-02    0.240E-01
DAV:  31    -0.405140324887E+03    0.18492E-04   -0.16139E-04  3840   0.195E-02
   1 F= -.40514032E+03 E0= -.40511909E+03  d E =-.424769E-01  mag=    48.0000
```

VASP's list of core levels for the supercell without the hole has it at -523.6582 eV. So the hole adds (-405.119) − (-285.386) + (-523.658) + 1.118 = -642.273 eV to the level's depth.

| Site | Depth (eV) | Hole taken from | What it adds (eV) | Sum (eV) |
| --- | --- | --- | --- | --- |
| O1 | 520.668 | O2 | -642.273 | -121.605 |
| O2 | 520.666 | O2 | -642.273 | -121.607 |
| O3 | 520.664 | O2 | -642.273 | -121.609 |
| O4 | 520.665 | O2 | -642.273 | -121.608 |
| O5 | 520.662 | O2 | -642.273 | -121.612 |
| O6 | 520.664 | O2 | -642.273 | -121.609 |
| O7 | 520.668 | O2 | -642.273 | -121.605 |
| O8 | 520.667 | O2 | -642.273 | -121.607 |

### CdF2, a competing phase

Within 0.02 Å its space group is Fm-3m, and its cell of 3 atoms has these vectors in Å, which fix x, y and z: a₁ = (0.0000, 2.6837, 2.6837); a₂ = (2.6837, 0.0000, 2.6837); a₃ = (2.6837, 2.6837, 0.0000). Each atom's number in VASP's tables for this cell (a supercell has its own), its site and its fractional coordinates are:

```
  1 F1    0.25000 0.25000 0.25000
  2 F1    0.75000 0.75000 0.75000
  3 Cd1   0.00000 0.00000 0.00000
```

| Site | Atoms in the cell | Neighbours (within 1.2 times either atom's nearest, as they are or scaled by covalent radii, with no atom but hydrogen between; a cation among anions lists only those) |
| --- | --- | --- |
| F1 | 2 | 4 Cd at 2.32 Å; 6 F at 2.68 Å |
| Cd1 | 1 | 8 F at 2.32 Å |

The ground state in r²SCAN, on a 7×7×7 mesh, where the highest filled level is at 0.3345 and the lowest empty one at 4.1974 eV. Its core levels, by atom, are:

```
       N       E                     dE             d eps       ncg     rms          rms(c)
DAV:   8    -0.338004001333E+02    0.44811E-08   -0.48265E-07  1408   0.848E-03
   1 F= -.33800400E+02 E0= -.33800400E+02  d E =-.275114E-15

the core state eigenenergies are
   1-  1s   -666.2530
   2-  1s   -666.2530
   3-  1s -26623.4483  2s  -3969.0178  2p  -3566.4262  3s   -743.3271  3p   -610.0260
       3d   -401.3725  4s   -104.4445  4p    -64.8909
```

The ground state in LAK, on a 7×7×7 mesh, where the highest filled level is at 0.4131 and the lowest empty one at 4.3625 eV. Its core levels, by atom, are:

```
       N       E                     dE             d eps       ncg     rms          rms(c)
DAV:  10     0.189455649404E+02   -0.32825E-06   -0.16904E-08  1408   0.178E-03
   1 F= 0.18945565E+02 E0= 0.18945565E+02  d E =-.465572E-41

the core state eigenenergies are
   1-  1s   -667.0556
   2-  1s   -667.0556
   3-  1s -26644.4290  2s  -3980.4776  2p  -3578.8951  3s   -747.7053  3p   -614.4387
       3d   -406.1223  4s   -106.0711  4p    -66.4125
```

A level's depth is the highest filled level less its own energy:

| Site | Shell | Depth in r²SCAN (eV) | Depth in LAK (eV) |
| --- | --- | --- | --- |
| F1 | 1s | 666.588 | 667.469 |
| Cd1 | 3d | 401.707 | 406.535 |

Its holes are made in a supercell of 39 atoms, in which a hole's images lie at least 8.5 Å away. The electron leaves the cell, whose charge a uniform background cancels.

The charge's images are screened by the electrons' permittivity, which r²SCAN gives, for independent particles and at zero frequency, as:

```
  frequency dependent      REAL DIELECTRIC FUNCTION (independent particle, no local field effects) density-density
     E(ev)        X           Y           Z          XY          YZ          ZX
  --------------------------------------------------------------------------------------------------------------
    0.000000    2.582381    2.582381    2.582381   -0.000000   -0.000000   -0.000000
```

With it, Ewald's sum for a point charge in this supercell gives 1.012 eV, which the images have taken off the hole's energy and is added back.

A hole in F1's 1s shell, on a 3×3×3 mesh. The settings with the hole are below, and then the last cycles without it and with it.

```
ENCUT = 450
LREAL = Auto
NBANDS = 177
ISMEAR = 0
SIGMA = 0.03
METAGGA = R2SCAN
ICORELEVEL = 2
CLNT = 1
CLN = 1
CLL = 0
CLZ = 1
NELECT = 338.0

       N       E                     dE             d eps       ncg     rms          rms(c)
DAV:   5    -0.438377987935E+03   -0.88338E-04   -0.31662E-03  2230   0.215E-01    0.117E-01
DAV:   6    -0.438378022716E+03   -0.34781E-04   -0.33327E-04  2096   0.935E-02
   1 F= -.43837802E+03 E0= -.43837802E+03  d E =-.233866E-27
the core state eigenenergies are
   1-  1s   -668.6908

       N       E                     dE             d eps       ncg     rms          rms(c)
DAV:  10    -0.616019423892E+03   -0.22625E-03   -0.16376E-03  2440   0.154E-01    0.192E-01
DAV:  11    -0.616019396356E+03    0.27536E-04   -0.28446E-04  1880   0.803E-02
   1 F= -.61601940E+03 E0= -.61601940E+03  d E =-.605968E-13
```

VASP's list of core levels for the supercell without the hole has it at -668.6908 eV. So the hole adds (-616.019) − (-438.378) + (-668.691) + 1.012 = -845.321 eV to the level's depth.

A hole in Cd1's 3d shell, on a 3×3×3 mesh. The settings with the hole are below, and then the last cycles without it and with it.

```
ENCUT = 450
LREAL = Auto
NBANDS = 177
ISMEAR = 0
SIGMA = 0.03
METAGGA = R2SCAN
ICORELEVEL = 2
CLNT = 2
CLN = 3
CLL = 2
CLZ = 1
NELECT = 338.0

       N       E                     dE             d eps       ncg     rms          rms(c)
DAV:   6    -0.438489929595E+03    0.26980E-04   -0.13046E-03  2310   0.125E-01    0.457E-02
DAV:   7    -0.438489938079E+03   -0.84845E-05   -0.57875E-05  1262   0.340E-02
   1 F= -.43848994E+03 E0= -.43848994E+03  d E =-.620970E-12
the core state eigenenergies are
  27-  1s -26625.4952  2s  -3971.0649  2p  -3568.4733  3s   -745.3742  3p   -612.0731
       3d   -403.4196  4s   -106.4913  4p    -66.9377

       N       E                     dE             d eps       ncg     rms          rms(c)
DAV:  11    -0.629045597957E+03   -0.56383E-05   -0.59950E-04  2120   0.915E-02    0.404E-02
DAV:  12    -0.629045584599E+03    0.13358E-04   -0.71751E-05  1296   0.505E-02
   1 F= -.62904558E+03 E0= -.62904558E+03  d E =-.325049E-21
```

VASP's list of core levels for the supercell without the hole has it at -403.4196 eV. So the hole adds (-629.046) − (-438.490) + (-403.420) + 1.012 = -592.964 eV to the level's depth.

| Site | Depth (eV) | Hole taken from | What it adds (eV) | Sum (eV) |
| --- | --- | --- | --- | --- |
| F1 | 666.588 | F1 | -845.321 | -178.733 |
| Cd1 | 401.707 | Cd1 | -592.964 | -191.257 |

### Shifts

The mean of O's sums in BiOF, weighted by atoms, is -128.370 eV. So O1's line lies at -128.140 − (-128.370) = +0.23 eV from it. The column without the hole is the same difference of the depths alone, and the error bar is how much that changes in LAK.

| Element | Reference | Mean of its sums (eV) |
| --- | --- | --- |
| O | BiOF | -128.370 |
| F | BiOF | -178.386 |
| Cd | Cd4Bi2O9 | -190.195 |
| Pb | Cd2PbO4 | -270.139 |
| Bi | BiOF | -294.882 |

| Line | Phase | Site | Atoms | Reference | Shift (eV) | That shell's level, without the hole (eV) | Own hole |
| --- | --- | --- | --- | --- | --- | --- | --- |
| O 1s | F1-1 | O1 | 1 | BiOF | +0.23 ± 0.49 | +0.43 | no |
| O 1s | F1-1 | O2 | 1 | BiOF | -0.28 ± 0.50 | -0.09 | no |
| O 1s | F1-1 | O3 | 1 | BiOF | +0.10 ± 0.50 | +0.30 | no |
| O 1s | F1-1 | O4 | 1 | BiOF | +0.07 ± 0.51 | +0.27 | yes |
| O 1s | F1-1 | O5 | 1 | BiOF | -0.40 ± 0.48 | -0.20 | no |
| O 1s | F1-1 | O6 | 1 | BiOF | +0.15 ± 0.51 | +0.35 | no |
| O 1s | F1-1 | O7 | 1 | BiOF | -0.07 ± 0.49 | +0.12 | no |
| O 1s | F1-1 | O8 | 1 | BiOF | +3.83 ± 0.81 | +4.60 | no |
| O 1s | F1-1 | O9 | 1 | BiOF | +0.29 ± 0.49 | +0.49 | no |
| O 1s | F1-1 | O10 | 1 | BiOF | +3.58 ± 0.80 | +4.35 | no |
| O 1s | F1-1 | O11 | 1 | BiOF | -0.37 ± 0.47 | -0.17 | no |
| O 1s | F1-1 | O12 | 1 | BiOF | +3.86 ± 0.80 | +4.62 | yes |
| O 1s | F1-1 | O13 | 1 | BiOF | +0.00 ± 0.52 | +0.20 | no |
| O 1s | F1-1 | O14 | 1 | BiOF | +0.08 ± 0.48 | +0.28 | no |
| O 1s | F1-1 | O15 | 1 | BiOF | -0.27 ± 0.50 | -0.08 | no |
| O 1s | F1-1 | O16 | 1 | BiOF | -0.19 ± 0.50 | +0.01 | no |
| O 1s | F1-1 | O17 | 1 | BiOF | -0.14 ± 0.48 | +0.05 | no |
| O 1s | F1-1 | O18 | 1 | BiOF | +3.62 ± 0.80 | +4.38 | no |
| O 1s | F1-6 | O1 | 1 | BiOF | +0.25 ± 0.49 | +0.49 | no |
| O 1s | F1-6 | O2 | 1 | BiOF | -0.34 ± 0.47 | -0.09 | no |
| O 1s | F1-6 | O3 | 1 | BiOF | -0.01 ± 0.46 | +0.23 | no |
| O 1s | F1-6 | O4 | 1 | BiOF | +0.18 ± 0.49 | +0.43 | no |
| O 1s | F1-6 | O5 | 1 | BiOF | +0.07 ± 0.48 | +0.32 | no |
| O 1s | F1-6 | O6 | 1 | BiOF | +0.16 ± 0.50 | +0.41 | no |
| O 1s | F1-6 | O7 | 1 | BiOF | -0.31 ± 0.45 | -0.06 | no |
| O 1s | F1-6 | O8 | 1 | BiOF | +3.79 ± 0.78 | +4.77 | yes |
| O 1s | F1-6 | O9 | 1 | BiOF | +0.26 ± 0.49 | +0.51 | no |
| O 1s | F1-6 | O10 | 1 | BiOF | +3.55 ± 0.78 | +4.53 | no |
| O 1s | F1-6 | O11 | 1 | BiOF | -0.23 ± 0.45 | +0.01 | no |
| O 1s | F1-6 | O12 | 1 | BiOF | +3.78 ± 0.78 | +4.77 | no |
| O 1s | F1-6 | O13 | 1 | BiOF | -0.07 ± 0.50 | +0.18 | no |
| O 1s | F1-6 | O14 | 1 | BiOF | +0.15 ± 0.46 | +0.40 | no |
| O 1s | F1-6 | O15 | 1 | BiOF | +0.15 ± 0.50 | +0.39 | yes |
| O 1s | F1-6 | O16 | 1 | BiOF | -0.06 ± 0.49 | +0.19 | no |
| O 1s | F1-6 | O17 | 1 | BiOF | +0.05 ± 0.45 | +0.29 | no |
| O 1s | F1-6 | O18 | 1 | BiOF | +3.65 ± 0.79 | +4.63 | no |
| O 1s | BiOF | O1 | 2 | BiOF | +0.02 ± <0.01 | +0.02 | yes |
| O 1s | BiOF | O2 | 2 | BiOF | -0.02 ± <0.01 | -0.02 | no |
| O 1s | Cd4Bi2O9 | O1 | 6 | BiOF | +0.44 ± 0.07 | +0.38 | yes |
| O 1s | Cd4Bi2O9 | O2 | 12 | BiOF | +0.22 ± 0.08 | +0.24 | yes |
| O 1s | Cd2PbO4 | O1 | 4 | BiOF | -0.26 ± 0.02 | +0.10 | yes |
| O 1s | Cd2PbO4 | O2 | 4 | BiOF | -0.17 ± 0.01 | +0.19 | yes |
| O 1s | O2 | O1 | 1 | BiOF | +6.77 ± 1.33 | +3.44 | no |
| O 1s | O2 | O2 | 1 | BiOF | +6.76 ± 1.33 | +3.44 | yes |
| O 1s | O2 | O3 | 1 | BiOF | +6.76 ± 1.33 | +3.43 | no |
| O 1s | O2 | O4 | 1 | BiOF | +6.76 ± 1.33 | +3.44 | no |
| O 1s | O2 | O5 | 1 | BiOF | +6.76 ± 1.33 | +3.43 | no |
| O 1s | O2 | O6 | 1 | BiOF | +6.76 ± 1.33 | +3.43 | no |
| O 1s | O2 | O7 | 1 | BiOF | +6.77 ± 1.33 | +3.44 | no |
| O 1s | O2 | O8 | 1 | BiOF | +6.76 ± 1.33 | +3.44 | no |
| F 1s | F1-1 | F1 | 1 | BiOF | +0.65 ± 0.04 | +0.25 | yes |
| F 1s | F1-1 | F2 | 1 | BiOF | +0.63 ± 0.03 | +0.23 | no |
| F 1s | F1-1 | F3 | 1 | BiOF | +0.13 ± 0.03 | +0.01 | no |
| F 1s | F1-1 | F4 | 1 | BiOF | +0.43 ± 0.04 | +0.03 | no |
| F 1s | F1-1 | F5 | 1 | BiOF | +0.45 ± 0.03 | +0.33 | no |
| F 1s | F1-1 | F6 | 1 | BiOF | +0.77 ± 0.02 | +0.64 | yes |
| F 1s | F1-6 | F1 | 1 | BiOF | +1.14 ± 0.03 | +0.82 | no |
| F 1s | F1-6 | F2 | 1 | BiOF | +0.59 ± 0.03 | +0.39 | yes |
| F 1s | F1-6 | F3 | 1 | BiOF | +1.04 ± 0.01 | +0.72 | no |
| F 1s | F1-6 | F4 | 1 | BiOF | +0.24 ± 0.05 | +0.04 | no |
| F 1s | F1-6 | F5 | 1 | BiOF | +0.43 ± 0.05 | +0.22 | no |
| F 1s | F1-6 | F6 | 1 | BiOF | +0.87 ± 0.03 | +0.55 | yes |
| F 1s | CdF2 | F1 | 2 | BiOF | -0.35 ± 0.08 | -1.16 | yes |
| Cd 3d | F1-1 | Cd1 | 1 | Cd4Bi2O9 | -0.23 ± 0.01 | +0.02 | yes |
| Cd 3d | F1-1 | Cd2 | 1 | Cd4Bi2O9 | -0.09 ± 0.01 | +0.16 | no |
| Cd 3d | F1-1 | Cd3 | 1 | Cd4Bi2O9 | +0.11 ± 0.04 | +0.06 | yes |
| Cd 3d | F1-1 | Cd4 | 1 | Cd4Bi2O9 | -0.22 ± <0.01 | -0.27 | no |
| Cd 3d | F1-1 | Cd5 | 1 | Cd4Bi2O9 | -0.19 ± <0.01 | -0.23 | no |
| Cd 3d | F1-6 | Cd1 | 1 | Cd4Bi2O9 | -0.03 ± 0.02 | +0.23 | no |
| Cd 3d | F1-6 | Cd2 | 1 | Cd4Bi2O9 | -0.16 ± 0.01 | +0.10 | yes |
| Cd 3d | F1-6 | Cd3 | 1 | Cd4Bi2O9 | +0.45 ± 0.04 | +0.46 | yes |
| Cd 3d | F1-6 | Cd4 | 1 | Cd4Bi2O9 | -0.04 ± 0.01 | -0.03 | no |
| Cd 3d | F1-6 | Cd5 | 1 | Cd4Bi2O9 | -0.01 ± <0.01 | +0.00 | no |
| Cd 3d | Cd4Bi2O9 | Cd1 | 4 | Cd4Bi2O9 | +0.02 ± 0.01 | +0.02 | no |
| Cd 3d | Cd4Bi2O9 | Cd2 | 4 | Cd4Bi2O9 | -0.02 ± 0.01 | -0.02 | yes |
| Cd 3d | Cd2PbO4 | Cd1 | 4 | Cd4Bi2O9 | -0.20 ± 0.01 | +0.25 | yes |
| Cd 3d | CdF2 | Cd1 | 1 | Cd4Bi2O9 | -1.06 ± <0.01 | -1.84 | yes |
| Pb 4f | F1-1 | Pb1 | 1 | Cd2PbO4 | +0.25 ± 0.01 | +0.12 | yes |
| Pb 4f | F1-6 | Pb1 | 1 | Cd2PbO4 | +0.44 ± <0.01 | +0.39 | yes |
| Bi 4f | F1-1 | Bi1 | 1 | BiOF | +0.04 ± <0.01 | +0.07 | yes |
| Bi 4f | F1-1 | Bi2 | 1 | BiOF | +0.07 ± <0.01 | +0.11 | no |
| Bi 4f | F1-1 | Bi3 | 1 | BiOF | -0.05 ± 0.01 | -0.01 | no |
| Bi 4f | F1-1 | Bi4 | 1 | BiOF | +0.04 ± 0.03 | +0.08 | no |
| Bi 4f | F1-1 | Bi5 | 1 | BiOF | -0.12 ± 0.03 | +0.18 | yes |
| Bi 4f | F1-1 | Bi6 | 1 | BiOF | +0.01 ± 0.01 | +0.05 | no |
| Bi 4f | F1-6 | Bi1 | 1 | BiOF | +0.05 ± 0.01 | +0.22 | yes |
| Bi 4f | F1-6 | Bi2 | 1 | BiOF | -0.05 ± 0.01 | +0.13 | no |
| Bi 4f | F1-6 | Bi3 | 1 | BiOF | +0.41 ± 0.03 | +0.40 | yes |
| Bi 4f | F1-6 | Bi4 | 1 | BiOF | -0.25 ± 0.01 | -0.07 | no |
| Bi 4f | F1-6 | Bi5 | 1 | BiOF | +0.06 ± 0.03 | +0.23 | no |
| Bi 4f | F1-6 | Bi6 | 1 | BiOF | -0.02 ± 0.01 | +0.16 | no |
| Bi 4f | Cd4Bi2O9 | Bi1 | 4 | BiOF | -0.09 ± 0.05 | +0.20 | yes |

Where a hole closes the gap in one of two crystals that are compared, that crystal's correction for images is added to the ± of that line's shifts and spacings, and where it does in both, the difference between their corrections is.

The spacing of two elements' lines needs no valence top, and no correction for images while both holes stay compact, so its change from a competing phase is the surer mark. Its error bar is how much the same change, taken from the depths alone, differs in LAK.

| Lines | Phase | Competing phase | Difference of the mean sums (eV) | The same in the competing phase (eV) | Change (eV) |
| --- | --- | --- | --- | --- | --- |
| F 1s − O 1s | F1-1 | BiOF | -50.288 | -50.016 | -0.27 ± 0.53 |
| F 1s − O 1s | F1-6 | BiOF | -50.134 | -50.016 | -0.12 ± 0.51 |
| Cd 3d − O 1s | F1-1 | Cd4Bi2O9 | -62.728 | -62.117 | -0.61 ± 0.48 |
| Cd 3d − O 1s | F1-1 | Cd2PbO4 | -62.728 | -61.811 | -0.92 ± 0.55 |
| Cd 3d − O 1s | F1-6 | Cd4Bi2O9 | -62.619 | -62.117 | -0.50 ± 0.46 |
| Cd 3d − O 1s | F1-6 | Cd2PbO4 | -62.619 | -61.811 | -0.81 ± 0.53 |
| Pb 4f − O 1s | F1-1 | Cd2PbO4 | -142.306 | -141.553 | -0.75 ± 0.57 |
| Pb 4f − O 1s | F1-6 | Cd2PbO4 | -142.160 | -141.553 | -0.61 ± 0.55 |
| Bi 4f − O 1s | F1-1 | BiOF | -167.296 | -166.512 | -0.78 ± 0.55 |
| Bi 4f − O 1s | F1-1 | Cd4Bi2O9 | -167.296 | -166.900 | -0.40 ± 0.52 |
| Bi 4f − O 1s | F1-6 | BiOF | -167.313 | -166.512 | -0.80 ± 0.53 |
| Bi 4f − O 1s | F1-6 | Cd4Bi2O9 | -167.313 | -166.900 | -0.41 ± 0.50 |
| Cd 3d − F 1s | F1-1 | CdF2 | -12.441 | -12.524 | +0.08 ± 0.10 |
| Cd 3d − F 1s | F1-6 | CdF2 | -12.486 | -12.524 | +0.04 ± 0.11 |
| Bi 4f − F 1s | F1-1 | BiOF | -117.008 | -116.496 | -0.51 ± 0.02 |
| Bi 4f − F 1s | F1-6 | BiOF | -117.180 | -116.496 | -0.68 ± 0.02 |
| Pb 4f − Cd 3d | F1-1 | Cd2PbO4 | -79.577 | -79.742 | +0.16 ± 0.03 |
| Pb 4f − Cd 3d | F1-6 | Cd2PbO4 | -79.541 | -79.742 | +0.20 ± 0.02 |
| Bi 4f − Cd 3d | F1-1 | Cd4Bi2O9 | -104.567 | -104.782 | +0.21 ± 0.04 |
| Bi 4f − Cd 3d | F1-6 | Cd4Bi2O9 | -104.694 | -104.782 | +0.09 ± 0.03 |

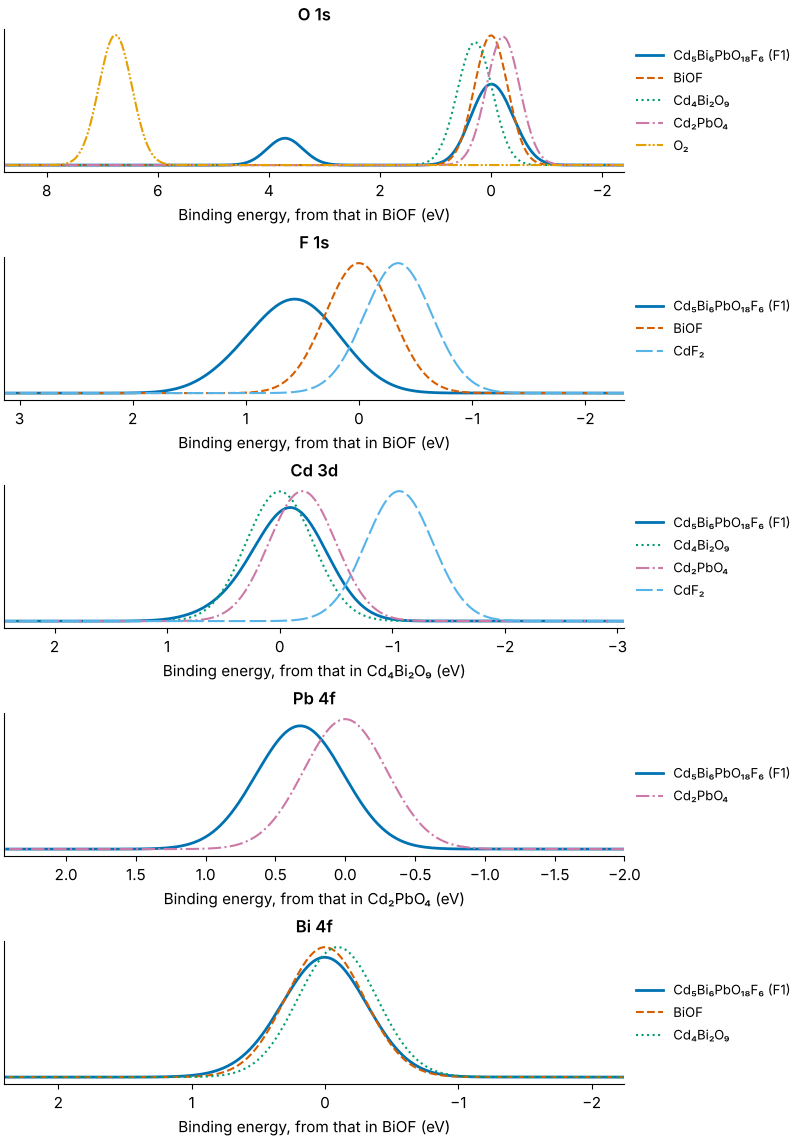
The core-level photoemission lines of Cd5Bi6PbO18F6 (F1) and of its competing phases, with a core hole, in r²SCAN. Each crystal's energies are counted from its own valence top, or Fermi level if it has no gap, so unless both are metals, an offset between two crystals' lines includes the difference between those zeros. Each panel's zero is the mean line of the phase that its axis names. Lines are drawn 0.7 eV wide, without spin–orbit partners or satellites.

### Wall times

Each is the whole time from the start to the converged result. Like runs can differ several times over from one machine to another.

```
VASP, r²SCAN, core levels, Cd5Bi6PbO18F6 (F1-1), 36 atoms, 500 eV, 4×3×2 k-points: 20.1 min on 16 virtual CPU cores (AMD EPYC)
VASP, LAK, core levels, Cd5Bi6PbO18F6 (F1-1), 36 atoms, 500 eV, 4×3×2 k-points: 22.1 min on 16 virtual CPU cores (AMD EPYC)
VASP, r²SCAN, permittivity, Cd5Bi6PbO18F6 (F1-1), 36 atoms, 450 eV, 5×4×3 k-points: 16.7 min on 60 virtual CPU cores (AMD EPYC)
VASP, r²SCAN, ground state, a hole in O4's 1s and its K edge, Cd5Bi6PbO18F6 (F1-1), 72 atoms, 450 eV, 3×3×2 k-points, then 900 bands on 3×3×2: 13.5 min on 60 virtual CPU cores (AMD EPYC)
VASP, r²SCAN, ground state, a hole in O12's 1s and its K edge, Cd5Bi6PbO18F6 (F1-1), 72 atoms, 450 eV, 3×3×2 k-points, then 900 bands on 3×3×2: 23.5 min on 60 virtual CPU cores (Intel(R) Xeon(R) Processor)
VASP, r²SCAN, ground state, a hole in F1's 1s and its K edge, Cd5Bi6PbO18F6 (F1-1), 72 atoms, 450 eV, 3×3×2 k-points, then 900 bands on 3×3×2: 22.1 min on 60 virtual CPU cores (AMD EPYC)
VASP, r²SCAN, ground state, a hole in F6's 1s and its K edge, Cd5Bi6PbO18F6 (F1-1), 72 atoms, 450 eV, 3×3×2 k-points, then 900 bands on 3×3×2: 13.1 min on 60 virtual CPU cores (AMD EPYC)
VASP, r²SCAN, ground state and a hole in Cd1's 3d, Cd5Bi6PbO18F6 (F1-1), 72 atoms, 450 eV, 3×3×2 k-points: 14.1 min on 16 virtual CPU cores (AMD EPYC)
VASP, r²SCAN, ground state and a hole in Cd3's 3d, Cd5Bi6PbO18F6 (F1-1), 72 atoms, 450 eV, 3×3×2 k-points: 50.5 min on 16 virtual CPU cores (AMD EPYC)
VASP, r²SCAN, ground state and a hole in Pb1's 4f, Cd5Bi6PbO18F6 (F1-1), 72 atoms, 450 eV, 3×3×2 k-points: 43.7 min on 16 virtual CPU cores (AMD EPYC)
VASP, r²SCAN, ground state and a hole in Bi1's 4f, Cd5Bi6PbO18F6 (F1-1), 72 atoms, 450 eV, 3×3×2 k-points: 43.2 min on 16 virtual CPU cores (Intel(R) Xeon(R) Processor)
VASP, r²SCAN, ground state and a hole in Bi5's 4f, Cd5Bi6PbO18F6 (F1-1), 72 atoms, 450 eV, 3×3×2 k-points: 36.0 min on 16 virtual CPU cores (AMD EPYC)
VASP, r²SCAN, core levels, Cd5Bi6PbO18F6 (F1-6), 36 atoms, 500 eV, 4×3×2 k-points: 24.6 min on 16 virtual CPU cores (AMD EPYC)
VASP, LAK, core levels, Cd5Bi6PbO18F6 (F1-6), 36 atoms, 500 eV, 4×3×2 k-points: 12.6 min on 16 virtual CPU cores (AMD EPYC)
VASP, r²SCAN, permittivity, Cd5Bi6PbO18F6 (F1-6), 36 atoms, 450 eV, 5×4×3 k-points: 16.9 min on 60 virtual CPU cores (AMD EPYC)
VASP, r²SCAN, ground state, a hole in O8's 1s and its K edge, Cd5Bi6PbO18F6 (F1-6), 72 atoms, 450 eV, 3×3×2 k-points, then 900 bands on 3×3×2: 38.7 min on 60 virtual CPU cores (Intel(R) Xeon(R) Processor)
VASP, r²SCAN, ground state, a hole in O15's 1s and its K edge, Cd5Bi6PbO18F6 (F1-6), 72 atoms, 450 eV, 3×3×2 k-points, then 900 bands on 3×3×2: 12.1 min on 60 virtual CPU cores (AMD EPYC)
VASP, r²SCAN, ground state, a hole in F2's 1s and its K edge, Cd5Bi6PbO18F6 (F1-6), 72 atoms, 450 eV, 3×3×2 k-points, then 900 bands on 3×3×2: 13.2 min on 60 virtual CPU cores (AMD EPYC)
VASP, r²SCAN, ground state, a hole in F6's 1s and its K edge, Cd5Bi6PbO18F6 (F1-6), 72 atoms, 450 eV, 3×3×2 k-points, then 900 bands on 3×3×2: 14.7 min on 60 virtual CPU cores (AMD EPYC)
VASP, r²SCAN, ground state and a hole in Cd2's 3d, Cd5Bi6PbO18F6 (F1-6), 72 atoms, 450 eV, 3×3×2 k-points: 32.0 min on 16 virtual CPU cores (AMD EPYC)
VASP, r²SCAN, ground state and a hole in Cd3's 3d, Cd5Bi6PbO18F6 (F1-6), 72 atoms, 450 eV, 3×3×2 k-points: 40.7 min on 16 virtual CPU cores (AMD EPYC)
VASP, r²SCAN, ground state and a hole in Pb1's 4f, Cd5Bi6PbO18F6 (F1-6), 72 atoms, 450 eV, 3×3×2 k-points: 12.2 min on 16 virtual CPU cores (AMD EPYC)
VASP, r²SCAN, ground state and a hole in Bi1's 4f, Cd5Bi6PbO18F6 (F1-6), 72 atoms, 450 eV, 3×3×2 k-points: 15.2 min on 16 virtual CPU cores (AMD EPYC)
VASP, r²SCAN, ground state and a hole in Bi3's 4f, Cd5Bi6PbO18F6 (F1-6), 72 atoms, 450 eV, 3×3×2 k-points: 15.6 min on 16 virtual CPU cores (AMD EPYC)
VASP, r²SCAN, core levels, BiOF, 12 atoms, 500 eV, 5×5×4 k-points: 0.65 min on 16 virtual CPU cores (AMD EPYC)
VASP, LAK, core levels, BiOF, 12 atoms, 500 eV, 5×5×4 k-points: 0.90 min on 16 virtual CPU cores (AMD EPYC)
VASP, r²SCAN, permittivity, BiOF, 12 atoms, 450 eV, 4×4×4 k-points: 0.85 min on 16 virtual CPU cores (AMD EPYC)
VASP, r²SCAN, ground state, a hole in O1's 1s and its K edge, BiOF, 48 atoms, 450 eV, 2×3×2 k-points, then 544 bands on 3×4×3: 9.8 min on 16 virtual CPU cores (AMD EPYC)
VASP, r²SCAN, ground state, a hole in F1's 1s and its K edge, BiOF, 48 atoms, 450 eV, 2×3×2 k-points, then 544 bands on 3×4×3: 9.3 min on 16 virtual CPU cores (AMD EPYC)
VASP, r²SCAN, ground state and a hole in Bi1's 4f, BiOF, 48 atoms, 450 eV, 2×3×2 k-points: 2.0 min on 16 virtual CPU cores (AMD EPYC)
VASP, r²SCAN, core levels, Cd4Bi2O9, 30 atoms, 500 eV, 7×7×3 k-points: 4.3 min on 16 virtual CPU cores (AMD EPYC)
VASP, LAK, core levels, Cd4Bi2O9, 30 atoms, 500 eV, 7×7×3 k-points: 7.6 min on 16 virtual CPU cores (Intel(R) Xeon(R) Processor @ 2.80GHz)
VASP, r²SCAN, ground state, a hole in O1's 1s and its K edge, Cd4Bi2O9, 90 atoms, 450 eV, 4×4×2 k-points, then 1080 bands on 5×5×3: 30.9 min on 60 virtual CPU cores (AMD EPYC)
VASP, r²SCAN, ground state, a hole in O2's 1s and its K edge, Cd4Bi2O9, 90 atoms, 450 eV, 4×4×2 k-points, then 1080 bands on 5×5×3: 32.8 min on 60 virtual CPU cores (AMD EPYC)
VASP, r²SCAN, ground state and a hole in Cd2's 3d, Cd4Bi2O9, 90 atoms, 450 eV, 4×4×2 k-points: 35.0 min on 16 virtual CPU cores (AMD EPYC)
VASP, r²SCAN, ground state and a hole in Bi1's 4f, Cd4Bi2O9, 90 atoms, 450 eV, 4×4×2 k-points: 15.8 min on 16 virtual CPU cores (AMD EPYC)
VASP, r²SCAN, core levels, Cd2PbO4, 14 atoms, 500 eV, 7×4×3 k-points: 1.4 min on 16 virtual CPU cores (AMD EPYC)
VASP, LAK, core levels, Cd2PbO4, 14 atoms, 500 eV, 7×4×3 k-points: 1.1 min on 16 virtual CPU cores (AMD EPYC)
VASP, r²SCAN, permittivity, Cd2PbO4, 14 atoms, 450 eV, 10×6×4 k-points: 2.2 min on 16 virtual CPU cores (AMD EPYC)
VASP, r²SCAN, ground state, a hole in O1's 1s and its K edge, Cd2PbO4, 56 atoms, 450 eV, 3×3×2 k-points, then 640 bands on 3×3×3: 20.2 min on 16 virtual CPU cores (Intel(R) Xeon(R) Processor)
VASP, r²SCAN, ground state, a hole in O2's 1s and its K edge, Cd2PbO4, 56 atoms, 450 eV, 3×3×2 k-points, then 640 bands on 3×3×3: 8.3 min on 16 virtual CPU cores (AMD EPYC)
VASP, r²SCAN, ground state and a hole in Cd1's 3d, Cd2PbO4, 56 atoms, 450 eV, 3×3×2 k-points: 10.2 min on 16 virtual CPU cores (AMD EPYC)
VASP, r²SCAN, ground state and a hole in Pb1's 4f, Cd2PbO4, 56 atoms, 450 eV, 3×3×2 k-points: 8.0 min on 16 virtual CPU cores (Intel(R) Xeon(R) Processor)
VASP, r²SCAN, core levels, O2, 8 atoms, 500 eV, 7×6×3 k-points: 1.6 min on 16 virtual CPU cores (Intel(R) Xeon(R) Processor @ 2.80GHz)
VASP, LAK, core levels, O2, 8 atoms, 500 eV, 7×6×3 k-points: 1.3 min on 16 virtual CPU cores (Intel(R) Xeon(R) Processor)
VASP, r²SCAN, permittivity, O2, 8 atoms, 450 eV, 8×7×3 k-points: 3.6 min on 16 virtual CPU cores (Intel(R) Xeon(R) Processor)
VASP, r²SCAN, ground state, a hole in O2's 1s and its K edge, O2, 48 atoms, 450 eV, 3×2×2 k-points, then 660 bands on 4×3×3: 8.6 min on 60 virtual CPU cores (AMD EPYC)
VASP, r²SCAN, core levels, CdF2, 3 atoms, 500 eV, 7×7×7 k-points: 0.37 min on 16 virtual CPU cores (AMD EPYC)
VASP, LAK, core levels, CdF2, 3 atoms, 500 eV, 7×7×7 k-points: 0.47 min on 16 virtual CPU cores (AMD EPYC)
VASP, r²SCAN, permittivity, CdF2, 3 atoms, 450 eV, 7×7×7 k-points: 0.13 min on 16 virtual CPU cores (AMD EPYC)
VASP, r²SCAN, ground state, a hole in F1's 1s and its K edge, CdF2, 39 atoms, 450 eV, 3×3×3 k-points, then 464 bands on 4×4×4: 7.9 min on 16 virtual CPU cores (AMD EPYC)
VASP, r²SCAN, ground state and a hole in Cd1's 3d, CdF2, 39 atoms, 450 eV, 3×3×3 k-points: 2.2 min on 16 virtual CPU cores (AMD EPYC)
```

Further known sources of error: a numerical error that none of the above covers.

## Valence photoemission of Cd5Bi6PbO18F6, polymorph F1

An X-ray ejects a valence electron from close to a nucleus, where its orbital is much as in the free atom. So the spectrum is the density of filled states, with each element's s, p, d and f parts weighted by that atomic shell's cross-section: I(E) = Σ (σ/s) × D(E), with s the share that is explained below. The weights fall at different rates as the photons harden, so two photon energies tell the orbitals apart.

The states are from r²SCAN, at a cutoff of 500 eV, on the structure that r²SCAN+rVV10 relaxed, and are repeated in LAK, a meta-GGA of another design, for an error bar. Their energies are Kohn–Sham levels, which put localised bands at too small a binding energy. Spin–orbit splitting, satellites, lifetimes and the angle of emission are left out. Spectra are broadened to 0.6 eV at half height.

A cross-section is for a whole electron, while D(E) counts only the part of each state that lies inside the atoms' spheres. So each cross-section is divided by the share of the free atom's orbital that lies inside the same sphere. That is rough where the share is small, as for a cation's empty outer shells.

Nothing bound by more than 34 eV is shown.

Orderings of polymorph F1: F1-1, P1, 36 atoms, standing for orderings with 60% of the polymorph's weight at 300 K; F1-6, P1, 36 atoms, standing for orderings with 40% of the polymorph's weight at 300 K. Taken as metals: Cd4Bi2O9.

Spins in F1-1 are parallel (ferromagnetic), as relaxed, which need not be the lowest order; in F1-6 are parallel (ferromagnetic), as relaxed, which need not be the lowest order; in O2 are parallel (ferromagnetic), as relaxed, which need not be the lowest order. No phase here has a Hubbard U.

For reference, BiOF, Cd4Bi2O9, Cd2PbO4, O2 and CdF2 are relaxed in the same way and put through the same calculation. They made up the lowest mixture of competing phases at 0 K in the learned potential of the structure search. DFT may favour another mixture, so a sample that split could hold other phases, with other spectra.

The cross-sections are calculated for free atoms in their ground configurations, in the Hartree–Fock–Slater model, without relativity. For each electron of a shell l they are σ = (4π²αω/3)[l R(l − 1)² + (l + 1) R(l + 1)²]/(2l + 1), with R the radial dipole integral to the continuum. Each orbital is given the cross-section of the element's outermost shell of that kind. Where the filled s or p shell beneath is in the valence too, states within 6 eV of that deep band's peak are given the deep shell's cross-section instead. A d or f part with no such shell in the valence is mostly the neighbours' tails, and gets no weight.

| Shell | Level in the free atom (eV) | Barns per electron at 1.5 keV | Barns per electron at 6 keV | Radius set for the sphere (Å) | Share inside it |
| --- | --- | --- | --- | --- | --- |
| O 2s | -29.2 | 934 | 18.3 | 0.85 | 0.85 |
| O 2p | -14.2 | 63.5 | 0.31 | 0.85 | 0.778 |
| F 2s | -35.9 | 1400 | 29.8 | 0.85 | 0.908 |
| F 2p | -17.0 | 126 | 0.679 | 0.85 | 0.846 |
| Cd 5s | -7.7 | 368 | 25 | 1.44 | 0.48 |
| Cd 5p | -3.7 | 137 | 5.78 | 1.44 | 0.163 |
| Cd 4d | -18.3 | 2570 | 31 | 1.44 | 0.984 |
| Pb 6s | -12.1 | 567 | 44.1 | 1.45 | 0.658 |
| Pb 6p | -5.8 | 339 | 24.6 | 1.45 | 0.385 |
| Pb 5d | -30.8 | 3830 | 153 | 1.45 | 0.992 |
| Bi 6s | -14.2 | 660 | 51.4 | 1.45 | 0.723 |
| Bi 6p | -7.0 | 434 | 31.8 | 1.45 | 0.48 |
| Bi 5d | -37.7 | 4270 | 174 | 1.45 | 0.995 |

### Cd5Bi6PbO18F6, polymorph F1, ordering F1-1

In r²SCAN, on a 5×4×3 mesh, the highest filled level is at 1.8268 eV. The settings and the last cycles are below, and then, as a sample of VASP's projections, those of the highest filled band of spin up at the first k-point. The atoms are 18 O, 6 F, 5 Cd, 1 Pb, 6 Bi, in that order.

```
ENCUT = 500
ISMEAR = 0
SIGMA = 0.03
ISPIN = 2
METAGGA = R2SCAN
LORBIT = 1
RWIGS = 0.85 0.85 1.44 1.45 1.45

       N       E                     dE             d eps       ncg     rms          rms(c)
DAV:  17    -0.683036373479E+03   -0.47618E-04   -0.61195E-04 34160   0.171E-01    0.494E-02
DAV:  18    -0.683036397145E+03   -0.23666E-04   -0.98434E-05 20992   0.652E-02
   1 F= -.68303640E+03 E0= -.68303640E+03  d E =-.865125E-19  mag=     4.0000

band   166 # energy    1.79751826 # occ.  1.00000000
ion      s     py     pz     px    dxy    dyz    dz2    dxz  x2-y2  fy3x2   fxyz   fyz2    fz3   fxz2   fzx2    fx3    tot
    1  0.000  0.015  0.016  0.005  0.000  0.000  0.000  0.000  0.000  0.000  0.000  0.000  0.000  0.000  0.000  0.000  0.036
    2  0.000  0.000  0.046  0.023  0.000  0.000  0.000  0.000  0.000  0.000  0.000  0.000  0.000  0.000  0.000  0.000  0.070
    3  0.000  0.002  0.021  0.001  0.000  0.000  0.000  0.000  0.000  0.000  0.000  0.000  0.000  0.000  0.000  0.000  0.025
    4  0.000  0.010  0.038  0.000  0.000  0.000  0.000  0.000  0.000  0.000  0.000  0.000  0.000  0.000  0.000  0.000  0.049
    5  0.000  0.005  0.015  0.023  0.000  0.000  0.000  0.000  0.000  0.000  0.000  0.000  0.000  0.000  0.000  0.000  0.042
    6  0.000  0.000  0.009  0.001  0.000  0.000  0.000  0.000  0.000  0.000  0.000  0.000  0.000  0.000  0.000  0.000  0.010
    7  0.000  0.050  0.030  0.000  0.000  0.000  0.000  0.000  0.000  0.000  0.000  0.000  0.000  0.000  0.000  0.000  0.081
    8  0.000  0.000  0.000  0.000  0.000  0.000  0.000  0.000  0.000  0.000  0.000  0.000  0.000  0.000  0.000  0.000  0.000
    9  0.000  0.000  0.004  0.019  0.000  0.000  0.000  0.000  0.000  0.000  0.000  0.000  0.000  0.000  0.000  0.000  0.024
   10  0.000  0.000  0.000  0.000  0.000  0.000  0.000  0.000  0.000  0.000  0.000  0.000  0.000  0.000  0.000  0.000  0.000
   11  0.000  0.001  0.002  0.000  0.000  0.000  0.000  0.000  0.000  0.000  0.000  0.000  0.000  0.000  0.000  0.000  0.004
   12  0.000  0.000  0.000  0.000  0.000  0.000  0.000  0.000  0.000  0.000  0.000  0.000  0.000  0.000  0.000  0.000  0.000
   13  0.000  0.000  0.008  0.010  0.000  0.000  0.000  0.000  0.000  0.000  0.000  0.000  0.000  0.000  0.000  0.000  0.019
   14  0.000  0.000  0.000  0.001  0.000  0.000  0.000  0.000  0.000  0.000  0.000  0.000  0.000  0.000  0.000  0.000  0.002
   15  0.000  0.030  0.046  0.030  0.000  0.000  0.000  0.000  0.000  0.000  0.000  0.000  0.000  0.000  0.000  0.000  0.106
   16  0.000  0.011  0.014  0.004  0.000  0.000  0.000  0.000  0.000  0.000  0.000  0.000  0.000  0.000  0.000  0.000  0.030
   17  0.000  0.022  0.026  0.016  0.000  0.000  0.000  0.000  0.000  0.000  0.000  0.000  0.000  0.000  0.000  0.000  0.065
   18  0.000  0.000  0.000  0.000  0.000  0.000  0.000  0.000  0.000  0.000  0.000  0.000  0.000  0.000  0.000  0.000  0.000
   19  0.000  0.000  0.001  0.000  0.000  0.000  0.000  0.000  0.000  0.000  0.000  0.000  0.000  0.000  0.000  0.000  0.002
   20  0.000  0.002  0.000  0.000  0.000  0.000  0.000  0.000  0.000  0.000  0.000  0.000  0.000  0.000  0.000  0.000  0.002
   21  0.000  0.002  0.001  0.001  0.000  0.000  0.000  0.000  0.000  0.000  0.000  0.000  0.000  0.000  0.000  0.000  0.004
   22  0.000  0.001  0.011  0.000  0.000  0.000  0.000  0.000  0.000  0.000  0.000  0.000  0.000  0.000  0.000  0.000  0.012
   23  0.000  0.000  0.000  0.006  0.000  0.000  0.000  0.000  0.000  0.000  0.000  0.000  0.000  0.000  0.000  0.000  0.006
   24  0.000  0.002  0.001  0.001  0.000  0.000  0.000  0.000  0.000  0.000  0.000  0.000  0.000  0.000  0.000  0.000  0.004
   25  0.000  0.001  0.001  0.001  0.002  0.002  0.004  0.019  0.000  0.000  0.000  0.000  0.000  0.000  0.000  0.000  0.031
   26  0.000  0.000  0.000  0.000  0.000  0.000  0.009  0.009  0.001  0.000  0.000  0.000  0.000  0.000  0.000  0.000  0.020
   27  0.000  0.000  0.000  0.000  0.000  0.000  0.001  0.000  0.001  0.000  0.000  0.000  0.000  0.000  0.000  0.000  0.002
   28  0.000  0.000  0.000  0.000  0.000  0.000  0.000  0.002  0.001  0.000  0.000  0.000  0.000  0.000  0.000  0.000  0.004
   29  0.000  0.000  0.000  0.000  0.001  0.000  0.000  0.000  0.000  0.000  0.000  0.000  0.000  0.000  0.000  0.000  0.003
   30  0.000  0.000  0.000  0.000  0.002  0.000  0.000  0.000  0.000  0.000  0.000  0.000  0.000  0.000  0.000  0.000  0.005
   31  0.024  0.002  0.011  0.001  0.000  0.000  0.000  0.001  0.000  0.000  0.002  0.000  0.000  0.000  0.000  0.000  0.043
   32  0.028  0.000  0.000  0.007  0.000  0.000  0.000  0.000  0.000  0.000  0.000  0.001  0.001  0.000  0.000  0.000  0.037
   33  0.015  0.002  0.005  0.000  0.000  0.000  0.000  0.000  0.000  0.000  0.000  0.000  0.000  0.000  0.000  0.000  0.023
   34  0.008  0.004  0.000  0.000  0.000  0.000  0.000  0.000  0.000  0.000  0.000  0.000  0.000  0.000  0.000  0.000  0.014
   35  0.001  0.000  0.000  0.000  0.000  0.000  0.000  0.003  0.001  0.000  0.000  0.000  0.000  0.000  0.000  0.000  0.005
   36  0.001  0.001  0.001  0.000  0.000  0.000  0.000  0.000  0.000  0.000  0.000  0.000  0.000  0.000  0.000  0.000  0.004
tot    0.078  0.165  0.310  0.154  0.006  0.003  0.014  0.035  0.005  0.001  0.003  0.001  0.002  0.002  0.001  0.001  0.781
```

In LAK, on a 5×4×3 mesh, the highest filled level is at 2.0166 eV. The settings and the last cycles are below, and then, as a sample of VASP's projections, those of the highest filled band of spin up at the first k-point. The atoms are 18 O, 6 F, 5 Cd, 1 Pb, 6 Bi, in that order.

```
ENCUT = 500
ISMEAR = 0
SIGMA = 0.03
ISPIN = 2
METAGGA = LAK
LORBIT = 1
RWIGS = 0.85 0.85 1.44 1.45 1.45

       N       E                     dE             d eps       ncg     rms          rms(c)
DAV:  16     0.379769524863E+03    0.61226E-04   -0.38740E-04 35408   0.164E-01    0.540E-02
DAV:  17     0.379769492300E+03   -0.32562E-04   -0.14571E-04 22728   0.808E-02
   1 F= 0.37976949E+03 E0= 0.37976949E+03  d E =-.950757E-56  mag=     4.0000

band   166 # energy    1.99064487 # occ.  1.00000000
ion      s     py     pz     px    dxy    dyz    dz2    dxz  x2-y2  fy3x2   fxyz   fyz2    fz3   fxz2   fzx2    fx3    tot
    1  0.000  0.014  0.014  0.005  0.000  0.000  0.000  0.000  0.000  0.000  0.000  0.000  0.000  0.000  0.000  0.000  0.033
    2  0.000  0.000  0.051  0.021  0.000  0.000  0.000  0.000  0.000  0.000  0.000  0.000  0.000  0.000  0.000  0.000  0.072
    3  0.000  0.003  0.020  0.001  0.000  0.000  0.000  0.000  0.000  0.000  0.000  0.000  0.000  0.000  0.000  0.000  0.024
    4  0.000  0.009  0.035  0.001  0.000  0.000  0.000  0.000  0.000  0.000  0.000  0.000  0.000  0.000  0.000  0.000  0.045
    5  0.000  0.005  0.014  0.020  0.000  0.000  0.000  0.000  0.000  0.000  0.000  0.000  0.000  0.000  0.000  0.000  0.038
    6  0.000  0.000  0.010  0.001  0.000  0.000  0.000  0.000  0.000  0.000  0.000  0.000  0.000  0.000  0.000  0.000  0.011
    7  0.000  0.050  0.034  0.000  0.000  0.000  0.000  0.000  0.000  0.000  0.000  0.000  0.000  0.000  0.000  0.000  0.084
    8  0.000  0.000  0.000  0.000  0.000  0.000  0.000  0.000  0.000  0.000  0.000  0.000  0.000  0.000  0.000  0.000  0.000
    9  0.000  0.000  0.004  0.016  0.000  0.000  0.000  0.000  0.000  0.000  0.000  0.000  0.000  0.000  0.000  0.000  0.021
   10  0.000  0.000  0.000  0.000  0.000  0.000  0.000  0.000  0.000  0.000  0.000  0.000  0.000  0.000  0.000  0.000  0.000
   11  0.000  0.000  0.001  0.000  0.000  0.000  0.000  0.000  0.000  0.000  0.000  0.000  0.000  0.000  0.000  0.000  0.002
   12  0.000  0.000  0.000  0.000  0.000  0.000  0.000  0.000  0.000  0.000  0.000  0.000  0.000  0.000  0.000  0.000  0.000
   13  0.000  0.000  0.007  0.010  0.000  0.000  0.000  0.000  0.000  0.000  0.000  0.000  0.000  0.000  0.000  0.000  0.017
   14  0.000  0.000  0.000  0.001  0.000  0.000  0.000  0.000  0.000  0.000  0.000  0.000  0.000  0.000  0.000  0.000  0.001
   15  0.000  0.036  0.040  0.033  0.000  0.000  0.000  0.000  0.000  0.000  0.000  0.000  0.000  0.000  0.000  0.000  0.109
   16  0.000  0.012  0.011  0.003  0.000  0.000  0.000  0.000  0.000  0.000  0.000  0.000  0.000  0.000  0.000  0.000  0.026
   17  0.000  0.027  0.027  0.019  0.000  0.000  0.000  0.000  0.000  0.000  0.000  0.000  0.000  0.000  0.000  0.000  0.073
   18  0.000  0.000  0.000  0.000  0.000  0.000  0.000  0.000  0.000  0.000  0.000  0.000  0.000  0.000  0.000  0.000  0.000
   19  0.000  0.000  0.001  0.000  0.000  0.000  0.000  0.000  0.000  0.000  0.000  0.000  0.000  0.000  0.000  0.000  0.002
   20  0.000  0.002  0.000  0.000  0.000  0.000  0.000  0.000  0.000  0.000  0.000  0.000  0.000  0.000  0.000  0.000  0.002
   21  0.000  0.002  0.001  0.001  0.000  0.000  0.000  0.000  0.000  0.000  0.000  0.000  0.000  0.000  0.000  0.000  0.004
   22  0.000  0.001  0.010  0.000  0.000  0.000  0.000  0.000  0.000  0.000  0.000  0.000  0.000  0.000  0.000  0.000  0.011
   23  0.000  0.000  0.000  0.006  0.000  0.000  0.000  0.000  0.000  0.000  0.000  0.000  0.000  0.000  0.000  0.000  0.006
   24  0.000  0.002  0.001  0.001  0.000  0.000  0.000  0.000  0.000  0.000  0.000  0.000  0.000  0.000  0.000  0.000  0.003
   25  0.000  0.001  0.001  0.000  0.002  0.002  0.004  0.017  0.000  0.000  0.000  0.000  0.000  0.000  0.000  0.000  0.028
   26  0.000  0.000  0.000  0.000  0.000  0.000  0.007  0.008  0.001  0.000  0.000  0.000  0.000  0.000  0.000  0.000  0.017
   27  0.000  0.000  0.000  0.000  0.000  0.000  0.001  0.000  0.001  0.000  0.000  0.000  0.000  0.000  0.000  0.000  0.002
   28  0.000  0.000  0.000  0.000  0.000  0.000  0.000  0.001  0.001  0.000  0.000  0.000  0.000  0.000  0.000  0.000  0.003
   29  0.000  0.000  0.000  0.000  0.001  0.000  0.000  0.000  0.000  0.000  0.000  0.000  0.000  0.000  0.000  0.000  0.002
   30  0.000  0.000  0.000  0.000  0.002  0.000  0.000  0.000  0.000  0.000  0.001  0.000  0.000  0.000  0.000  0.000  0.005
   31  0.028  0.002  0.013  0.002  0.000  0.000  0.000  0.001  0.000  0.000  0.002  0.000  0.000  0.000  0.000  0.000  0.050
   32  0.028  0.000  0.000  0.007  0.000  0.000  0.000  0.000  0.000  0.000  0.000  0.001  0.001  0.000  0.000  0.000  0.037
   33  0.016  0.002  0.006  0.000  0.000  0.000  0.000  0.000  0.000  0.000  0.000  0.000  0.000  0.000  0.000  0.000  0.025
   34  0.008  0.003  0.000  0.000  0.000  0.000  0.000  0.000  0.000  0.000  0.000  0.000  0.000  0.000  0.000  0.000  0.013
   35  0.001  0.000  0.000  0.000  0.000  0.000  0.000  0.003  0.001  0.000  0.000  0.000  0.000  0.000  0.000  0.000  0.005
   36  0.000  0.000  0.001  0.000  0.000  0.000  0.000  0.000  0.000  0.000  0.000  0.000  0.000  0.000  0.000  0.000  0.003
tot    0.083  0.173  0.303  0.150  0.006  0.003  0.012  0.032  0.005  0.001  0.003  0.001  0.002  0.002  0.001  0.001  0.777
```

The filled states of r²SCAN, per eV and atom, summed from VASP's projections with a Gaussian of standard deviation 0.15 eV, and the two spectra in barns per eV and atom, are below. Rows with next to no filled states are left out.

| Binding energy (eV) | O s | O p | F s | F p | Cd s | Cd p | Cd d | Pb s | Pb p | Pb d | Bi s | Bi p | Bi d | Bi f | At 1.5 keV | At 6 keV |
| --- | --- | --- | --- | --- | --- | --- | --- | --- | --- | --- | --- | --- | --- | --- | --- | --- |
| -0.4 | 0.000 | 0.001 | 0.000 | 0.000 | 0.000 | 0.000 | 0.000 | 0.000 | 0.000 | 0.000 | 0.000 | 0.000 | 0.000 | 0.000 | 8.16 | 0.267 |
| -0.2 | 0.000 | 0.019 | 0.000 | 0.001 | 0.000 | 0.000 | 0.002 | 0.000 | 0.000 | 0.000 | 0.002 | 0.001 | 0.000 | 0.000 | 34 | 1.07 |
| 0.0 | 0.000 | 0.126 | 0.000 | 0.009 | 0.000 | 0.001 | 0.012 | 0.000 | 0.000 | 0.001 | 0.014 | 0.008 | 0.001 | 0.001 | 89.2 | 2.67 |
| 0.2 | 0.001 | 0.293 | 0.000 | 0.026 | 0.001 | 0.003 | 0.033 | 0.000 | 0.000 | 0.002 | 0.026 | 0.016 | 0.003 | 0.003 | 157 | 4.48 |
| 0.4 | 0.001 | 0.355 | 0.000 | 0.035 | 0.002 | 0.005 | 0.043 | 0.000 | 0.000 | 0.003 | 0.026 | 0.018 | 0.004 | 0.004 | 202 | 5.54 |
| 0.6 | 0.002 | 0.370 | 0.000 | 0.034 | 0.002 | 0.005 | 0.040 | 0.000 | 0.001 | 0.005 | 0.019 | 0.014 | 0.005 | 0.004 | 216 | 5.7 |
| 0.8 | 0.002 | 0.421 | 0.000 | 0.034 | 0.002 | 0.006 | 0.038 | 0.000 | 0.002 | 0.004 | 0.013 | 0.013 | 0.007 | 0.005 | 213 | 5.47 |
| 1.0 | 0.002 | 0.464 | 0.000 | 0.037 | 0.003 | 0.006 | 0.030 | 0.000 | 0.001 | 0.003 | 0.009 | 0.012 | 0.008 | 0.005 | 205 | 5.22 |
| 1.2 | 0.002 | 0.489 | 0.000 | 0.046 | 0.003 | 0.006 | 0.026 | 0.000 | 0.001 | 0.003 | 0.008 | 0.013 | 0.009 | 0.005 | 201 | 5.2 |
| 1.4 | 0.002 | 0.483 | 0.000 | 0.066 | 0.004 | 0.007 | 0.025 | 0.000 | 0.002 | 0.003 | 0.007 | 0.016 | 0.010 | 0.006 | 206 | 5.44 |
| 1.6 | 0.002 | 0.430 | 0.000 | 0.100 | 0.004 | 0.009 | 0.028 | 0.000 | 0.002 | 0.002 | 0.007 | 0.019 | 0.010 | 0.006 | 217 | 5.77 |
| 1.8 | 0.003 | 0.364 | 0.000 | 0.147 | 0.004 | 0.010 | 0.033 | 0.000 | 0.003 | 0.002 | 0.006 | 0.024 | 0.010 | 0.005 | 230 | 6.02 |
| 2.0 | 0.003 | 0.307 | 0.000 | 0.208 | 0.004 | 0.011 | 0.036 | 0.000 | 0.003 | 0.002 | 0.005 | 0.025 | 0.009 | 0.005 | 242 | 6.12 |
| 2.2 | 0.003 | 0.267 | 0.000 | 0.286 | 0.004 | 0.012 | 0.040 | 0.000 | 0.004 | 0.002 | 0.005 | 0.024 | 0.008 | 0.004 | 250 | 6.13 |
| 2.4 | 0.003 | 0.241 | 0.000 | 0.323 | 0.005 | 0.013 | 0.041 | 0.000 | 0.006 | 0.001 | 0.005 | 0.025 | 0.007 | 0.004 | 248 | 6.03 |
| 2.6 | 0.003 | 0.207 | 0.000 | 0.299 | 0.006 | 0.013 | 0.036 | 0.000 | 0.006 | 0.001 | 0.004 | 0.024 | 0.006 | 0.003 | 236 | 5.81 |
| 2.8 | 0.003 | 0.172 | 0.000 | 0.266 | 0.007 | 0.011 | 0.034 | 0.000 | 0.006 | 0.001 | 0.003 | 0.023 | 0.005 | 0.003 | 223 | 5.61 |
| 3.0 | 0.004 | 0.153 | 0.000 | 0.240 | 0.009 | 0.009 | 0.033 | 0.000 | 0.006 | 0.001 | 0.003 | 0.024 | 0.005 | 0.003 | 218 | 5.67 |
| 3.2 | 0.004 | 0.155 | 0.001 | 0.224 | 0.012 | 0.009 | 0.037 | 0.001 | 0.006 | 0.001 | 0.003 | 0.030 | 0.005 | 0.003 | 222 | 6 |
| 3.4 | 0.005 | 0.154 | 0.001 | 0.190 | 0.014 | 0.008 | 0.038 | 0.001 | 0.005 | 0.001 | 0.003 | 0.034 | 0.005 | 0.002 | 230 | 6.48 |
| 3.6 | 0.005 | 0.162 | 0.001 | 0.170 | 0.017 | 0.008 | 0.041 | 0.001 | 0.005 | 0.001 | 0.003 | 0.040 | 0.005 | 0.002 | 240 | 7.01 |
| 3.8 | 0.006 | 0.174 | 0.001 | 0.147 | 0.019 | 0.008 | 0.043 | 0.001 | 0.005 | 0.001 | 0.003 | 0.046 | 0.005 | 0.002 | 250 | 7.53 |
| 4.0 | 0.005 | 0.187 | 0.001 | 0.123 | 0.020 | 0.007 | 0.046 | 0.001 | 0.005 | 0.001 | 0.003 | 0.053 | 0.005 | 0.002 | 254 | 7.8 |
| 4.2 | 0.005 | 0.172 | 0.001 | 0.112 | 0.021 | 0.006 | 0.047 | 0.000 | 0.005 | 0.001 | 0.003 | 0.051 | 0.005 | 0.002 | 239 | 7.37 |
| 4.4 | 0.003 | 0.126 | 0.000 | 0.091 | 0.017 | 0.004 | 0.039 | 0.000 | 0.004 | 0.001 | 0.002 | 0.041 | 0.004 | 0.001 | 197 | 6.03 |
| 4.6 | 0.002 | 0.077 | 0.000 | 0.058 | 0.009 | 0.002 | 0.028 | 0.000 | 0.002 | 0.000 | 0.001 | 0.029 | 0.002 | 0.001 | 136 | 4.11 |
| 4.8 | 0.001 | 0.033 | 0.000 | 0.026 | 0.004 | 0.001 | 0.014 | 0.000 | 0.001 | 0.000 | 0.000 | 0.014 | 0.001 | 0.000 | 75.5 | 2.21 |
| 5.0 | 0.000 | 0.007 | 0.000 | 0.004 | 0.001 | 0.000 | 0.002 | 0.000 | 0.000 | 0.000 | 0.000 | 0.002 | 0.000 | 0.000 | 39.3 | 0.967 |
| 5.2 | 0.000 | 0.024 | 0.000 | 0.000 | 0.000 | 0.000 | 0.002 | 0.000 | 0.000 | 0.000 | 0.000 | 0.000 | 0.000 | 0.000 | 76.9 | 1.1 |
| 5.4 | 0.001 | 0.063 | 0.000 | 0.001 | 0.000 | 0.000 | 0.027 | 0.001 | 0.000 | 0.000 | 0.000 | 0.000 | 0.000 | 0.000 | 312 | 4.01 |
| 5.6 | 0.002 | 0.074 | 0.000 | 0.005 | 0.001 | 0.000 | 0.230 | 0.005 | 0.000 | 0.000 | 0.002 | 0.001 | 0.000 | 0.000 | 912 | 11.6 |
| 5.8 | 0.005 | 0.086 | 0.001 | 0.015 | 0.001 | 0.001 | 0.710 | 0.011 | 0.001 | 0.000 | 0.005 | 0.003 | 0.000 | 0.000 | 1830 | 23.2 |
| 6.0 | 0.006 | 0.101 | 0.001 | 0.028 | 0.002 | 0.001 | 1.124 | 0.008 | 0.001 | 0.001 | 0.008 | 0.005 | 0.001 | 0.000 | 2700 | 34 |
| 6.2 | 0.007 | 0.110 | 0.001 | 0.043 | 0.002 | 0.001 | 1.339 | 0.005 | 0.001 | 0.001 | 0.011 | 0.008 | 0.001 | 0.000 | 3060 | 38.5 |
| 6.4 | 0.005 | 0.089 | 0.001 | 0.053 | 0.002 | 0.001 | 1.129 | 0.004 | 0.001 | 0.000 | 0.009 | 0.008 | 0.001 | 0.000 | 2740 | 34.6 |
| 6.6 | 0.004 | 0.061 | 0.001 | 0.045 | 0.002 | 0.001 | 0.723 | 0.007 | 0.000 | 0.000 | 0.008 | 0.006 | 0.001 | 0.000 | 1970 | 25.4 |
| 6.8 | 0.007 | 0.054 | 0.000 | 0.026 | 0.002 | 0.001 | 0.376 | 0.018 | 0.000 | 0.000 | 0.010 | 0.004 | 0.001 | 0.000 | 1170 | 15.8 |
| 7.0 | 0.011 | 0.077 | 0.000 | 0.009 | 0.001 | 0.001 | 0.134 | 0.022 | 0.000 | 0.000 | 0.008 | 0.002 | 0.000 | 0.000 | 559 | 8.28 |
| 7.2 | 0.010 | 0.086 | 0.000 | 0.002 | 0.000 | 0.000 | 0.025 | 0.008 | 0.000 | 0.000 | 0.002 | 0.001 | 0.000 | 0.000 | 210 | 3.44 |
| 7.4 | 0.004 | 0.036 | 0.000 | 0.000 | 0.000 | 0.000 | 0.003 | 0.001 | 0.000 | 0.000 | 0.000 | 0.000 | 0.000 | 0.000 | 61.9 | 1.12 |
| 7.6 | 0.001 | 0.024 | 0.000 | 0.000 | 0.000 | 0.000 | 0.000 | 0.000 | 0.000 | 0.000 | 0.000 | 0.000 | 0.000 | 0.000 | 23.6 | 0.612 |
| 7.8 | 0.004 | 0.078 | 0.000 | 0.000 | 0.000 | 0.000 | 0.001 | 0.001 | 0.000 | 0.000 | 0.005 | 0.000 | 0.000 | 0.000 | 36.3 | 1.45 |
| 8.0 | 0.012 | 0.139 | 0.000 | 0.002 | 0.000 | 0.000 | 0.005 | 0.004 | 0.000 | 0.000 | 0.034 | 0.001 | 0.000 | 0.000 | 71.7 | 3.26 |
| 8.2 | 0.019 | 0.183 | 0.000 | 0.003 | 0.001 | 0.000 | 0.008 | 0.006 | 0.000 | 0.000 | 0.068 | 0.001 | 0.001 | 0.000 | 100 | 4.9 |
| 8.4 | 0.014 | 0.137 | 0.000 | 0.002 | 0.000 | 0.000 | 0.005 | 0.004 | 0.000 | 0.000 | 0.062 | 0.001 | 0.000 | 0.000 | 106 | 5.52 |
| 8.6 | 0.012 | 0.078 | 0.000 | 0.002 | 0.000 | 0.000 | 0.004 | 0.002 | 0.000 | 0.000 | 0.070 | 0.001 | 0.000 | 0.000 | 98.9 | 5.57 |
| 8.8 | 0.010 | 0.032 | 0.000 | 0.003 | 0.000 | 0.000 | 0.003 | 0.001 | 0.000 | 0.000 | 0.070 | 0.001 | 0.000 | 0.000 | 90.8 | 5.45 |
| 9.0 | 0.007 | 0.017 | 0.000 | 0.002 | 0.000 | 0.000 | 0.002 | 0.002 | 0.000 | 0.000 | 0.059 | 0.001 | 0.000 | 0.000 | 89 | 5.63 |
| 9.2 | 0.006 | 0.018 | 0.000 | 0.003 | 0.000 | 0.000 | 0.003 | 0.002 | 0.000 | 0.000 | 0.076 | 0.001 | 0.000 | 0.000 | 104 | 6.8 |
| 9.4 | 0.009 | 0.026 | 0.001 | 0.006 | 0.000 | 0.000 | 0.004 | 0.001 | 0.000 | 0.000 | 0.131 | 0.001 | 0.000 | 0.000 | 123 | 8.23 |
| 9.6 | 0.007 | 0.025 | 0.001 | 0.004 | 0.000 | 0.000 | 0.003 | 0.000 | 0.000 | 0.000 | 0.122 | 0.001 | 0.000 | 0.000 | 121 | 8.2 |
| 9.8 | 0.004 | 0.019 | 0.000 | 0.001 | 0.000 | 0.000 | 0.002 | 0.000 | 0.000 | 0.000 | 0.081 | 0.001 | 0.000 | 0.000 | 99.4 | 6.79 |
| 10.0 | 0.004 | 0.020 | 0.000 | 0.001 | 0.000 | 0.000 | 0.002 | 0.000 | 0.000 | 0.000 | 0.080 | 0.001 | 0.000 | 0.000 | 70.6 | 4.85 |
| 10.2 | 0.001 | 0.006 | 0.000 | 0.000 | 0.000 | 0.000 | 0.000 | 0.000 | 0.000 | 0.000 | 0.023 | 0.000 | 0.000 | 0.000 | 37.4 | 2.57 |
| 10.4 | 0.000 | 0.000 | 0.000 | 0.000 | 0.000 | 0.000 | 0.000 | 0.000 | 0.000 | 0.000 | 0.001 | 0.000 | 0.000 | 0.000 | 12.3 | 0.848 |
| 13.0 | 0.001 | 0.000 | 0.000 | 0.000 | 0.000 | 0.000 | 0.000 | 0.000 | 0.000 | 0.000 | 0.000 | 0.000 | 0.000 | 0.000 | 8.06 | 0.156 |
| 13.2 | 0.014 | 0.002 | 0.000 | 0.000 | 0.000 | 0.000 | 0.000 | 0.000 | 0.000 | 0.000 | 0.000 | 0.000 | 0.000 | 0.000 | 25.6 | 0.497 |
| 13.4 | 0.054 | 0.008 | 0.000 | 0.000 | 0.000 | 0.000 | 0.000 | 0.000 | 0.000 | 0.000 | 0.000 | 0.000 | 0.000 | 0.000 | 48.4 | 0.941 |
| 13.6 | 0.068 | 0.010 | 0.000 | 0.000 | 0.000 | 0.000 | 0.000 | 0.000 | 0.000 | 0.000 | 0.000 | 0.000 | 0.000 | 0.000 | 56.9 | 1.11 |
| 13.8 | 0.042 | 0.006 | 0.000 | 0.000 | 0.000 | 0.000 | 0.000 | 0.000 | 0.000 | 0.000 | 0.000 | 0.000 | 0.000 | 0.000 | 42.9 | 0.853 |
| 14.0 | 0.007 | 0.001 | 0.000 | 0.000 | 0.000 | 0.000 | 0.000 | 0.000 | 0.000 | 0.000 | 0.000 | 0.000 | 0.000 | 0.000 | 27.9 | 0.706 |
| 14.2 | 0.000 | 0.000 | 0.000 | 0.000 | 0.000 | 0.000 | 0.000 | 0.000 | 0.000 | 0.001 | 0.000 | 0.000 | 0.000 | 0.000 | 54.7 | 1.99 |
| 14.4 | 0.007 | 0.000 | 0.000 | 0.000 | 0.000 | 0.000 | 0.000 | 0.000 | 0.000 | 0.022 | 0.000 | 0.000 | 0.000 | 0.000 | 157 | 5.98 |
| 14.6 | 0.030 | 0.002 | 0.000 | 0.000 | 0.000 | 0.000 | 0.001 | 0.000 | 0.000 | 0.091 | 0.001 | 0.000 | 0.001 | 0.000 | 293 | 11.2 |
| 14.8 | 0.027 | 0.002 | 0.000 | 0.000 | 0.000 | 0.000 | 0.001 | 0.000 | 0.000 | 0.087 | 0.001 | 0.000 | 0.001 | 0.000 | 378 | 14.5 |
| 15.0 | 0.025 | 0.002 | 0.000 | 0.000 | 0.000 | 0.000 | 0.000 | 0.000 | 0.000 | 0.105 | 0.001 | 0.001 | 0.001 | 0.000 | 426 | 16.5 |
| 15.2 | 0.016 | 0.001 | 0.000 | 0.000 | 0.000 | 0.000 | 0.000 | 0.000 | 0.000 | 0.088 | 0.001 | 0.000 | 0.001 | 0.000 | 553 | 21.6 |
| 15.4 | 0.010 | 0.001 | 0.000 | 0.000 | 0.000 | 0.000 | 0.000 | 0.000 | 0.000 | 0.195 | 0.000 | 0.000 | 0.000 | 0.000 | 836 | 32.8 |
| 15.6 | 0.036 | 0.005 | 0.000 | 0.000 | 0.000 | 0.000 | 0.000 | 0.000 | 0.000 | 0.395 | 0.000 | 0.000 | 0.001 | 0.000 | 999 | 38.9 |
| 15.8 | 0.068 | 0.009 | 0.000 | 0.000 | 0.000 | 0.000 | 0.000 | 0.000 | 0.000 | 0.167 | 0.000 | 0.000 | 0.000 | 0.000 | 740 | 28.2 |
| 16.0 | 0.067 | 0.008 | 0.000 | 0.000 | 0.000 | 0.000 | 0.000 | 0.000 | 0.000 | 0.014 | 0.000 | 0.000 | 0.000 | 0.000 | 331 | 12 |
| 16.2 | 0.029 | 0.004 | 0.000 | 0.000 | 0.000 | 0.000 | 0.000 | 0.000 | 0.000 | 0.000 | 0.000 | 0.000 | 0.000 | 0.000 | 107 | 3.41 |
| 16.4 | 0.010 | 0.000 | 0.000 | 0.000 | 0.000 | 0.000 | 0.000 | 0.000 | 0.000 | 0.000 | 0.000 | 0.000 | 0.001 | 0.000 | 67.8 | 1.87 |
| 16.6 | 0.061 | 0.000 | 0.000 | 0.000 | 0.000 | 0.000 | 0.001 | 0.000 | 0.000 | 0.000 | 0.000 | 0.001 | 0.010 | 0.000 | 122 | 3.39 |
| 16.8 | 0.112 | 0.000 | 0.000 | 0.000 | 0.000 | 0.000 | 0.001 | 0.000 | 0.000 | 0.001 | 0.001 | 0.001 | 0.017 | 0.001 | 218 | 6.03 |
| 17.0 | 0.180 | 0.000 | 0.000 | 0.000 | 0.001 | 0.001 | 0.002 | 0.000 | 0.001 | 0.004 | 0.001 | 0.003 | 0.022 | 0.001 | 333 | 9.08 |
| 17.2 | 0.310 | 0.000 | 0.000 | 0.000 | 0.001 | 0.002 | 0.004 | 0.000 | 0.002 | 0.007 | 0.002 | 0.005 | 0.029 | 0.002 | 424 | 11.4 |
| 17.4 | 0.269 | 0.001 | 0.000 | 0.000 | 0.001 | 0.002 | 0.004 | 0.000 | 0.003 | 0.012 | 0.002 | 0.004 | 0.018 | 0.001 | 440 | 11.9 |
| 17.6 | 0.222 | 0.001 | 0.000 | 0.000 | 0.001 | 0.001 | 0.002 | 0.001 | 0.002 | 0.020 | 0.002 | 0.006 | 0.015 | 0.001 | 417 | 11.6 |
| 17.8 | 0.212 | 0.001 | 0.000 | 0.000 | 0.001 | 0.001 | 0.002 | 0.002 | 0.001 | 0.018 | 0.003 | 0.007 | 0.017 | 0.001 | 406 | 11.7 |
| 18.0 | 0.205 | 0.001 | 0.000 | 0.000 | 0.001 | 0.001 | 0.001 | 0.002 | 0.001 | 0.025 | 0.004 | 0.007 | 0.015 | 0.001 | 419 | 12.3 |
| 18.2 | 0.236 | 0.001 | 0.000 | 0.000 | 0.001 | 0.001 | 0.002 | 0.002 | 0.001 | 0.039 | 0.007 | 0.008 | 0.013 | 0.001 | 419 | 12.4 |
| 18.4 | 0.201 | 0.001 | 0.001 | 0.000 | 0.001 | 0.001 | 0.001 | 0.001 | 0.001 | 0.027 | 0.010 | 0.007 | 0.009 | 0.001 | 356 | 10.6 |
| 18.6 | 0.124 | 0.001 | 0.000 | 0.000 | 0.001 | 0.001 | 0.001 | 0.001 | 0.000 | 0.011 | 0.010 | 0.004 | 0.005 | 0.001 | 253 | 7.45 |
| 18.8 | 0.089 | 0.001 | 0.000 | 0.000 | 0.000 | 0.000 | 0.000 | 0.001 | 0.000 | 0.004 | 0.009 | 0.003 | 0.004 | 0.000 | 174 | 5.11 |
| 19.0 | 0.083 | 0.001 | 0.000 | 0.000 | 0.000 | 0.000 | 0.000 | 0.001 | 0.000 | 0.002 | 0.011 | 0.002 | 0.003 | 0.000 | 137 | 4.02 |
| 19.2 | 0.085 | 0.001 | 0.001 | 0.000 | 0.001 | 0.001 | 0.000 | 0.001 | 0.000 | 0.001 | 0.016 | 0.001 | 0.003 | 0.000 | 112 | 3.32 |
| 19.4 | 0.054 | 0.001 | 0.000 | 0.000 | 0.001 | 0.000 | 0.000 | 0.001 | 0.000 | 0.000 | 0.011 | 0.001 | 0.002 | 0.000 | 74.8 | 2.23 |
| 19.6 | 0.009 | 0.000 | 0.000 | 0.000 | 0.000 | 0.000 | 0.000 | 0.000 | 0.000 | 0.000 | 0.002 | 0.000 | 0.000 | 0.000 | 33.5 | 1 |
| 21.4 | 0.000 | 0.000 | 0.001 | 0.000 | 0.000 | 0.000 | 0.000 | 0.000 | 0.000 | 0.000 | 0.000 | 0.000 | 0.001 | 0.000 | 104 | 4.01 |
| 21.6 | 0.000 | 0.000 | 0.013 | 0.000 | 0.000 | 0.000 | 0.000 | 0.000 | 0.000 | 0.000 | 0.000 | 0.000 | 0.021 | 0.000 | 556 | 21.8 |
| 21.8 | 0.002 | 0.000 | 0.065 | 0.000 | 0.000 | 0.000 | 0.000 | 0.000 | 0.000 | 0.000 | 0.000 | 0.000 | 0.175 | 0.000 | 2040 | 81.1 |
| 22.0 | 0.004 | 0.001 | 0.097 | 0.000 | 0.000 | 0.000 | 0.000 | 0.000 | 0.000 | 0.000 | 0.000 | 0.000 | 0.936 | 0.000 | 4950 | 199 |
| 22.2 | 0.012 | 0.002 | 0.078 | 0.000 | 0.000 | 0.000 | 0.000 | 0.000 | 0.000 | 0.000 | 0.001 | 0.000 | 2.396 | 0.000 | 7790 | 313 |
| 22.4 | 0.026 | 0.003 | 0.150 | 0.000 | 0.000 | 0.001 | 0.001 | 0.000 | 0.000 | 0.000 | 0.001 | 0.000 | 2.188 | 0.000 | 8050 | 322 |
| 22.6 | 0.027 | 0.002 | 0.331 | 0.000 | 0.001 | 0.002 | 0.002 | 0.000 | 0.000 | 0.000 | 0.001 | 0.001 | 1.208 | 0.000 | 5850 | 230 |
| 22.8 | 0.012 | 0.001 | 0.279 | 0.000 | 0.001 | 0.001 | 0.001 | 0.000 | 0.000 | 0.000 | 0.001 | 0.000 | 0.439 | 0.000 | 3340 | 128 |
| 23.0 | 0.015 | 0.002 | 0.142 | 0.000 | 0.000 | 0.001 | 0.001 | 0.000 | 0.000 | 0.000 | 0.000 | 0.000 | 0.273 | 0.000 | 1830 | 69.2 |
| 23.2 | 0.016 | 0.002 | 0.093 | 0.000 | 0.000 | 0.000 | 0.000 | 0.000 | 0.000 | 0.000 | 0.000 | 0.000 | 0.252 | 0.000 | 1110 | 41.7 |
| 23.4 | 0.004 | 0.000 | 0.090 | 0.000 | 0.000 | 0.000 | 0.000 | 0.000 | 0.000 | 0.000 | 0.000 | 0.000 | 0.075 | 0.000 | 598 | 22 |
| 23.6 | 0.000 | 0.000 | 0.023 | 0.000 | 0.000 | 0.000 | 0.000 | 0.000 | 0.000 | 0.000 | 0.000 | 0.000 | 0.010 | 0.000 | 226 | 8.02 |
| 23.8 | 0.000 | 0.000 | 0.001 | 0.000 | 0.000 | 0.000 | 0.000 | 0.000 | 0.000 | 0.000 | 0.000 | 0.000 | 0.000 | 0.000 | 55 | 1.87 |
| 26.4 | 0.000 | 0.000 | 0.000 | 0.000 | 0.000 | 0.000 | 0.000 | 0.000 | 0.000 | 0.000 | 0.000 | 0.000 | 0.000 | 0.000 | 7.46 | 0.144 |
| 26.6 | 0.011 | 0.003 | 0.000 | 0.000 | 0.000 | 0.000 | 0.000 | 0.000 | 0.000 | 0.000 | 0.000 | 0.000 | 0.000 | 0.000 | 26.2 | 0.504 |
| 26.8 | 0.057 | 0.016 | 0.000 | 0.000 | 0.000 | 0.000 | 0.000 | 0.000 | 0.000 | 0.000 | 0.000 | 0.000 | 0.000 | 0.000 | 53.7 | 1.03 |
| 27.0 | 0.083 | 0.023 | 0.000 | 0.000 | 0.000 | 0.000 | 0.000 | 0.000 | 0.000 | 0.000 | 0.000 | 0.000 | 0.000 | 0.000 | 66.2 | 1.27 |
| 27.2 | 0.049 | 0.014 | 0.000 | 0.000 | 0.000 | 0.000 | 0.000 | 0.000 | 0.000 | 0.000 | 0.000 | 0.000 | 0.000 | 0.000 | 49.6 | 0.955 |
| 27.4 | 0.007 | 0.002 | 0.000 | 0.000 | 0.000 | 0.000 | 0.000 | 0.000 | 0.000 | 0.000 | 0.000 | 0.000 | 0.000 | 0.000 | 22.5 | 0.432 |
| 27.8 | 0.001 | 0.000 | 0.000 | 0.000 | 0.000 | 0.000 | 0.000 | 0.000 | 0.000 | 0.000 | 0.000 | 0.000 | 0.000 | 0.000 | 10.1 | 0.194 |
| 28.0 | 0.015 | 0.004 | 0.000 | 0.000 | 0.000 | 0.000 | 0.000 | 0.000 | 0.000 | 0.000 | 0.000 | 0.000 | 0.000 | 0.000 | 30.3 | 0.585 |
| 28.2 | 0.065 | 0.015 | 0.000 | 0.000 | 0.000 | 0.000 | 0.000 | 0.000 | 0.000 | 0.000 | 0.000 | 0.000 | 0.000 | 0.000 | 58.3 | 1.12 |
| 28.4 | 0.085 | 0.020 | 0.000 | 0.000 | 0.000 | 0.000 | 0.000 | 0.000 | 0.000 | 0.000 | 0.000 | 0.000 | 0.000 | 0.000 | 67.7 | 1.31 |
| 28.6 | 0.044 | 0.010 | 0.000 | 0.000 | 0.000 | 0.000 | 0.000 | 0.000 | 0.000 | 0.000 | 0.000 | 0.000 | 0.000 | 0.000 | 47.9 | 0.924 |
| 28.8 | 0.005 | 0.001 | 0.000 | 0.000 | 0.000 | 0.000 | 0.000 | 0.000 | 0.000 | 0.000 | 0.000 | 0.000 | 0.000 | 0.000 | 20.3 | 0.391 |

The peaks at 1.5 keV are below. A peak's place in LAK is the energy that has the same share of the electrons above it.

| Phase | Binding energy (eV) | In LAK (eV) | Height (b/eV per atom) | Made of |
| --- | --- | --- | --- | --- |
| F1-1 | 4.0 ± <0.1 | 4.0 | 254 | Cd d 46%, Bi p 17% |
| F1-1 | 6.2 ± 0.1 | 6.3 | 3060 | Cd d 98% |
| F1-1 | 15.6 ± 0.2 | 15.8 | 999 | Pb d 95% |
| F1-1 | 17.3 ± 0.5 | 17.8 | 441 | O s 65%, Bi d 21% |
| F1-1 | 22.3 ± 0.3 | 22.6 | 8320 | Bi d 97% |

### Cd5Bi6PbO18F6, polymorph F1, ordering F1-6

In r²SCAN, on a 5×4×3 mesh, the highest filled level is at 2.0699 eV. The settings and the last cycles are below, and then, as a sample of VASP's projections, those of the highest filled band of spin up at the first k-point. The atoms are 18 O, 6 F, 5 Cd, 1 Pb, 6 Bi, in that order.

```
ENCUT = 500
ISMEAR = 0
SIGMA = 0.03
ISPIN = 2
METAGGA = R2SCAN
LORBIT = 1
RWIGS = 0.85 0.85 1.44 1.45 1.45

       N       E                     dE             d eps       ncg     rms          rms(c)
DAV:  17    -0.682931718203E+03   -0.58885E-04   -0.49218E-04 34560   0.134E-01    0.427E-02
DAV:  18    -0.682931724020E+03   -0.58163E-05   -0.13427E-04 23264   0.950E-02
   1 F= -.68293172E+03 E0= -.68293172E+03  d E =-.561764E-17  mag=     4.0000

band   166 # energy    2.04429983 # occ.  1.00000000
ion      s     py     pz     px    dxy    dyz    dz2    dxz  x2-y2  fy3x2   fxyz   fyz2    fz3   fxz2   fzx2    fx3    tot
    1  0.000  0.002  0.005  0.002  0.000  0.000  0.000  0.000  0.000  0.000  0.000  0.000  0.000  0.000  0.000  0.000  0.010
    2  0.000  0.001  0.018  0.000  0.000  0.000  0.000  0.000  0.000  0.000  0.000  0.000  0.000  0.000  0.000  0.000  0.019
    3  0.000  0.005  0.000  0.005  0.000  0.000  0.000  0.000  0.000  0.000  0.000  0.000  0.000  0.000  0.000  0.000  0.010
    4  0.001  0.043  0.017  0.004  0.000  0.000  0.000  0.000  0.000  0.000  0.000  0.000  0.000  0.000  0.000  0.000  0.065
    5  0.000  0.001  0.004  0.000  0.000  0.000  0.000  0.000  0.000  0.000  0.000  0.000  0.000  0.000  0.000  0.000  0.005
    6  0.001  0.042  0.001  0.010  0.000  0.000  0.000  0.000  0.000  0.000  0.000  0.000  0.000  0.000  0.000  0.000  0.054
    7  0.000  0.053  0.025  0.052  0.000  0.000  0.000  0.000  0.000  0.000  0.000  0.000  0.000  0.000  0.000  0.000  0.131
    8  0.000  0.001  0.000  0.001  0.000  0.000  0.000  0.000  0.000  0.000  0.000  0.000  0.000  0.000  0.000  0.000  0.001
    9  0.000  0.000  0.000  0.002  0.000  0.000  0.000  0.000  0.000  0.000  0.000  0.000  0.000  0.000  0.000  0.000  0.002
   10  0.000  0.000  0.000  0.000  0.000  0.000  0.000  0.000  0.000  0.000  0.000  0.000  0.000  0.000  0.000  0.000  0.001
   11  0.000  0.018  0.000  0.000  0.000  0.000  0.000  0.000  0.000  0.000  0.000  0.000  0.000  0.000  0.000  0.000  0.018
   12  0.000  0.000  0.000  0.001  0.000  0.000  0.000  0.000  0.000  0.000  0.000  0.000  0.000  0.000  0.000  0.000  0.001
   13  0.000  0.031  0.016  0.090  0.000  0.000  0.000  0.000  0.000  0.000  0.000  0.000  0.000  0.000  0.000  0.000  0.138
   14  0.000  0.000  0.007  0.004  0.000  0.000  0.000  0.000  0.000  0.000  0.000  0.000  0.000  0.000  0.000  0.000  0.011
   15  0.000  0.001  0.023  0.012  0.000  0.000  0.000  0.000  0.000  0.000  0.000  0.000  0.000  0.000  0.000  0.000  0.036
   16  0.000  0.016  0.008  0.000  0.000  0.000  0.000  0.000  0.000  0.000  0.000  0.000  0.000  0.000  0.000  0.000  0.025
   17  0.000  0.000  0.011  0.000  0.000  0.000  0.000  0.000  0.000  0.000  0.000  0.000  0.000  0.000  0.000  0.000  0.012
   18  0.000  0.000  0.000  0.000  0.000  0.000  0.000  0.000  0.000  0.000  0.000  0.000  0.000  0.000  0.000  0.000  0.001
   19  0.000  0.000  0.000  0.000  0.000  0.000  0.000  0.000  0.000  0.000  0.000  0.000  0.000  0.000  0.000  0.000  0.000
   20  0.000  0.000  0.000  0.000  0.000  0.000  0.000  0.000  0.000  0.000  0.000  0.000  0.000  0.000  0.000  0.000  0.000
   21  0.000  0.006  0.000  0.006  0.000  0.000  0.000  0.000  0.000  0.000  0.000  0.000  0.000  0.000  0.000  0.000  0.013
   22  0.000  0.000  0.027  0.000  0.000  0.000  0.000  0.000  0.000  0.000  0.000  0.000  0.000  0.000  0.000  0.000  0.027
   23  0.000  0.001  0.001  0.000  0.000  0.000  0.000  0.000  0.000  0.000  0.000  0.000  0.000  0.000  0.000  0.000  0.002
   24  0.000  0.001  0.000  0.001  0.000  0.000  0.000  0.000  0.000  0.000  0.000  0.000  0.000  0.000  0.000  0.000  0.002
   25  0.000  0.001  0.000  0.000  0.000  0.000  0.000  0.000  0.000  0.000  0.000  0.000  0.000  0.000  0.000  0.000  0.002
   26  0.000  0.000  0.000  0.000  0.001  0.001  0.000  0.000  0.001  0.000  0.000  0.000  0.000  0.000  0.000  0.000  0.004
   27  0.000  0.000  0.000  0.000  0.000  0.000  0.000  0.000  0.000  0.000  0.000  0.000  0.000  0.000  0.000  0.000  0.000
   28  0.000  0.000  0.000  0.000  0.002  0.000  0.000  0.001  0.000  0.000  0.000  0.000  0.000  0.000  0.000  0.000  0.004
   29  0.000  0.000  0.000  0.000  0.000  0.000  0.000  0.002  0.000  0.000  0.000  0.000  0.000  0.000  0.000  0.000  0.002
   30  0.002  0.000  0.001  0.000  0.001  0.000  0.000  0.001  0.000  0.000  0.000  0.000  0.000  0.000  0.000  0.000  0.007
   31  0.061  0.001  0.000  0.013  0.000  0.000  0.000  0.001  0.001  0.000  0.000  0.000  0.000  0.002  0.000  0.001  0.081
   32  0.000  0.000  0.000  0.000  0.000  0.000  0.000  0.001  0.000  0.000  0.000  0.000  0.000  0.001  0.000  0.000  0.004
   33  0.000  0.000  0.000  0.000  0.000  0.000  0.000  0.000  0.000  0.000  0.000  0.000  0.000  0.000  0.000  0.000  0.001
   34  0.057  0.000  0.021  0.002  0.001  0.000  0.000  0.001  0.001  0.000  0.000  0.000  0.000  0.001  0.000  0.000  0.086
   35  0.000  0.000  0.000  0.000  0.003  0.000  0.001  0.000  0.000  0.001  0.000  0.000  0.001  0.001  0.000  0.000  0.007
   36  0.003  0.001  0.001  0.000  0.000  0.000  0.000  0.000  0.000  0.000  0.000  0.000  0.000  0.000  0.000  0.000  0.005
tot    0.127  0.229  0.188  0.206  0.009  0.002  0.003  0.006  0.004  0.001  0.000  0.001  0.001  0.005  0.001  0.002  0.786
```

In LAK, on a 5×4×3 mesh, the highest filled level is at 2.2590 eV. The settings and the last cycles are below, and then, as a sample of VASP's projections, those of the highest filled band of spin up at the first k-point. The atoms are 18 O, 6 F, 5 Cd, 1 Pb, 6 Bi, in that order.

```
ENCUT = 500
ISMEAR = 0
SIGMA = 0.03
ISPIN = 2
METAGGA = LAK
LORBIT = 1
RWIGS = 0.85 0.85 1.44 1.45 1.45

       N       E                     dE             d eps       ncg     rms          rms(c)
DAV:  17     0.379830774929E+03   -0.31086E-04   -0.38580E-04 34064   0.127E-01    0.287E-02
DAV:  18     0.379830772428E+03   -0.25003E-05   -0.41609E-05 16816   0.707E-02
   1 F= 0.37983077E+03 E0= 0.37983077E+03  d E =-.121389E-21  mag=     4.0000

band   166 # energy    2.23327071 # occ.  1.00000000
ion      s     py     pz     px    dxy    dyz    dz2    dxz  x2-y2  fy3x2   fxyz   fyz2    fz3   fxz2   fzx2    fx3    tot
    1  0.000  0.002  0.005  0.002  0.000  0.000  0.000  0.000  0.000  0.000  0.000  0.000  0.000  0.000  0.000  0.000  0.010
    2  0.000  0.001  0.019  0.000  0.000  0.000  0.000  0.000  0.000  0.000  0.000  0.000  0.000  0.000  0.000  0.000  0.020
    3  0.000  0.005  0.000  0.004  0.000  0.000  0.000  0.000  0.000  0.000  0.000  0.000  0.000  0.000  0.000  0.000  0.009
    4  0.001  0.042  0.017  0.005  0.000  0.000  0.000  0.000  0.000  0.000  0.000  0.000  0.000  0.000  0.000  0.000  0.064
    5  0.000  0.001  0.003  0.000  0.000  0.000  0.000  0.000  0.000  0.000  0.000  0.000  0.000  0.000  0.000  0.000  0.004
    6  0.001  0.041  0.001  0.010  0.000  0.000  0.000  0.000  0.000  0.000  0.000  0.000  0.000  0.000  0.000  0.000  0.053
    7  0.000  0.056  0.026  0.052  0.000  0.000  0.000  0.000  0.000  0.000  0.000  0.000  0.000  0.000  0.000  0.000  0.134
    8  0.000  0.001  0.000  0.001  0.000  0.000  0.000  0.000  0.000  0.000  0.000  0.000  0.000  0.000  0.000  0.000  0.001
    9  0.000  0.000  0.000  0.001  0.000  0.000  0.000  0.000  0.000  0.000  0.000  0.000  0.000  0.000  0.000  0.000  0.002
   10  0.000  0.000  0.000  0.000  0.000  0.000  0.000  0.000  0.000  0.000  0.000  0.000  0.000  0.000  0.000  0.000  0.000
   11  0.000  0.018  0.000  0.000  0.000  0.000  0.000  0.000  0.000  0.000  0.000  0.000  0.000  0.000  0.000  0.000  0.018
   12  0.000  0.000  0.000  0.001  0.000  0.000  0.000  0.000  0.000  0.000  0.000  0.000  0.000  0.000  0.000  0.000  0.001
   13  0.000  0.031  0.017  0.090  0.000  0.000  0.000  0.000  0.000  0.000  0.000  0.000  0.000  0.000  0.000  0.000  0.138
   14  0.000  0.000  0.007  0.004  0.000  0.000  0.000  0.000  0.000  0.000  0.000  0.000  0.000  0.000  0.000  0.000  0.011
   15  0.000  0.001  0.022  0.012  0.000  0.000  0.000  0.000  0.000  0.000  0.000  0.000  0.000  0.000  0.000  0.000  0.036
   16  0.000  0.014  0.008  0.000  0.000  0.000  0.000  0.000  0.000  0.000  0.000  0.000  0.000  0.000  0.000  0.000  0.023
   17  0.000  0.000  0.011  0.000  0.000  0.000  0.000  0.000  0.000  0.000  0.000  0.000  0.000  0.000  0.000  0.000  0.011
   18  0.000  0.000  0.000  0.000  0.000  0.000  0.000  0.000  0.000  0.000  0.000  0.000  0.000  0.000  0.000  0.000  0.001
   19  0.000  0.000  0.000  0.000  0.000  0.000  0.000  0.000  0.000  0.000  0.000  0.000  0.000  0.000  0.000  0.000  0.000
   20  0.000  0.000  0.000  0.000  0.000  0.000  0.000  0.000  0.000  0.000  0.000  0.000  0.000  0.000  0.000  0.000  0.000
   21  0.000  0.006  0.000  0.005  0.000  0.000  0.000  0.000  0.000  0.000  0.000  0.000  0.000  0.000  0.000  0.000  0.012
   22  0.000  0.000  0.025  0.000  0.000  0.000  0.000  0.000  0.000  0.000  0.000  0.000  0.000  0.000  0.000  0.000  0.025
   23  0.000  0.001  0.001  0.000  0.000  0.000  0.000  0.000  0.000  0.000  0.000  0.000  0.000  0.000  0.000  0.000  0.001
   24  0.000  0.001  0.000  0.001  0.000  0.000  0.000  0.000  0.000  0.000  0.000  0.000  0.000  0.000  0.000  0.000  0.002
   25  0.000  0.001  0.000  0.000  0.000  0.000  0.000  0.000  0.000  0.000  0.000  0.000  0.000  0.000  0.000  0.000  0.002
   26  0.000  0.000  0.000  0.000  0.001  0.001  0.000  0.000  0.001  0.000  0.000  0.000  0.000  0.000  0.000  0.000  0.004
   27  0.000  0.000  0.000  0.000  0.000  0.000  0.000  0.000  0.000  0.000  0.000  0.000  0.000  0.000  0.000  0.000  0.000
   28  0.000  0.000  0.000  0.000  0.002  0.000  0.000  0.001  0.000  0.000  0.000  0.000  0.000  0.000  0.000  0.000  0.004
   29  0.000  0.000  0.000  0.000  0.000  0.000  0.000  0.002  0.000  0.000  0.000  0.000  0.000  0.000  0.000  0.000  0.002
   30  0.002  0.000  0.001  0.000  0.001  0.000  0.000  0.001  0.000  0.000  0.000  0.000  0.000  0.000  0.000  0.000  0.006
   31  0.062  0.001  0.000  0.013  0.000  0.000  0.000  0.001  0.001  0.000  0.000  0.000  0.000  0.002  0.000  0.001  0.082
   32  0.000  0.000  0.000  0.000  0.000  0.000  0.000  0.001  0.000  0.000  0.000  0.000  0.000  0.001  0.000  0.000  0.004
   33  0.000  0.000  0.000  0.000  0.000  0.000  0.000  0.000  0.000  0.000  0.000  0.000  0.000  0.000  0.000  0.000  0.001
   34  0.058  0.000  0.022  0.002  0.001  0.000  0.000  0.001  0.001  0.000  0.000  0.000  0.000  0.001  0.001  0.000  0.088
   35  0.000  0.000  0.000  0.000  0.003  0.000  0.001  0.000  0.000  0.001  0.000  0.000  0.001  0.001  0.000  0.000  0.007
   36  0.003  0.001  0.001  0.000  0.000  0.000  0.000  0.000  0.000  0.000  0.000  0.000  0.000  0.000  0.000  0.000  0.005
tot    0.129  0.226  0.187  0.206  0.008  0.002  0.003  0.006  0.003  0.001  0.000  0.001  0.001  0.005  0.001  0.002  0.783
```

The filled states of r²SCAN, per eV and atom, summed from VASP's projections with a Gaussian of standard deviation 0.15 eV, and the two spectra in barns per eV and atom, are below. Rows with next to no filled states are left out.

| Binding energy (eV) | O s | O p | F s | F p | Cd s | Cd p | Cd d | Pb s | Pb p | Pb d | Bi s | Bi p | Bi d | Bi f | At 1.5 keV | At 6 keV |
| --- | --- | --- | --- | --- | --- | --- | --- | --- | --- | --- | --- | --- | --- | --- | --- | --- |
| -0.4 | 0.000 | 0.001 | 0.000 | 0.000 | 0.000 | 0.000 | 0.000 | 0.000 | 0.000 | 0.000 | 0.000 | 0.000 | 0.000 | 0.000 | 6.86 | 0.318 |
| -0.2 | 0.000 | 0.022 | 0.000 | 0.002 | 0.000 | 0.000 | 0.001 | 0.000 | 0.000 | 0.000 | 0.005 | 0.002 | 0.000 | 0.000 | 23.8 | 1.06 |
| 0.0 | 0.001 | 0.097 | 0.000 | 0.007 | 0.000 | 0.000 | 0.003 | 0.000 | 0.000 | 0.001 | 0.019 | 0.008 | 0.002 | 0.002 | 53.9 | 2.17 |
| 0.2 | 0.001 | 0.154 | 0.000 | 0.013 | 0.000 | 0.001 | 0.010 | 0.000 | 0.000 | 0.001 | 0.024 | 0.011 | 0.002 | 0.002 | 92.7 | 3.16 |
| 0.4 | 0.001 | 0.229 | 0.000 | 0.017 | 0.000 | 0.002 | 0.025 | 0.000 | 0.000 | 0.001 | 0.017 | 0.011 | 0.003 | 0.003 | 139 | 3.97 |
| 0.6 | 0.001 | 0.352 | 0.000 | 0.027 | 0.001 | 0.003 | 0.040 | 0.000 | 0.001 | 0.002 | 0.019 | 0.015 | 0.004 | 0.004 | 186 | 4.84 |
| 0.8 | 0.002 | 0.435 | 0.000 | 0.036 | 0.001 | 0.004 | 0.045 | 0.000 | 0.001 | 0.003 | 0.020 | 0.018 | 0.006 | 0.005 | 217 | 5.51 |
| 1.0 | 0.002 | 0.447 | 0.000 | 0.040 | 0.002 | 0.005 | 0.040 | 0.000 | 0.001 | 0.003 | 0.015 | 0.015 | 0.008 | 0.005 | 224 | 5.7 |
| 1.2 | 0.002 | 0.447 | 0.000 | 0.043 | 0.002 | 0.006 | 0.033 | 0.000 | 0.001 | 0.004 | 0.011 | 0.013 | 0.009 | 0.005 | 219 | 5.62 |
| 1.4 | 0.002 | 0.476 | 0.000 | 0.053 | 0.002 | 0.007 | 0.028 | 0.000 | 0.001 | 0.004 | 0.008 | 0.014 | 0.011 | 0.005 | 212 | 5.54 |
| 1.6 | 0.002 | 0.475 | 0.000 | 0.067 | 0.002 | 0.009 | 0.027 | 0.000 | 0.002 | 0.003 | 0.007 | 0.016 | 0.011 | 0.005 | 208 | 5.47 |
| 1.8 | 0.002 | 0.404 | 0.000 | 0.083 | 0.002 | 0.010 | 0.026 | 0.000 | 0.002 | 0.002 | 0.005 | 0.017 | 0.010 | 0.005 | 204 | 5.39 |
| 2.0 | 0.003 | 0.324 | 0.000 | 0.115 | 0.003 | 0.009 | 0.028 | 0.000 | 0.002 | 0.002 | 0.004 | 0.020 | 0.009 | 0.004 | 208 | 5.4 |
| 2.2 | 0.003 | 0.289 | 0.000 | 0.189 | 0.005 | 0.010 | 0.033 | 0.000 | 0.003 | 0.002 | 0.003 | 0.023 | 0.008 | 0.004 | 218 | 5.49 |
| 2.4 | 0.003 | 0.253 | 0.000 | 0.285 | 0.006 | 0.010 | 0.036 | 0.000 | 0.004 | 0.002 | 0.003 | 0.023 | 0.007 | 0.004 | 227 | 5.51 |
| 2.6 | 0.003 | 0.213 | 0.000 | 0.311 | 0.006 | 0.009 | 0.034 | 0.000 | 0.005 | 0.001 | 0.002 | 0.022 | 0.006 | 0.003 | 230 | 5.51 |
| 2.8 | 0.004 | 0.197 | 0.000 | 0.314 | 0.007 | 0.010 | 0.036 | 0.000 | 0.005 | 0.001 | 0.002 | 0.026 | 0.005 | 0.003 | 236 | 5.76 |
| 3.0 | 0.004 | 0.203 | 0.000 | 0.294 | 0.009 | 0.010 | 0.040 | 0.000 | 0.006 | 0.001 | 0.002 | 0.033 | 0.006 | 0.003 | 245 | 6.19 |
| 3.2 | 0.005 | 0.189 | 0.000 | 0.244 | 0.009 | 0.011 | 0.042 | 0.000 | 0.006 | 0.001 | 0.003 | 0.035 | 0.005 | 0.003 | 252 | 6.56 |
| 3.4 | 0.005 | 0.179 | 0.001 | 0.222 | 0.011 | 0.011 | 0.045 | 0.001 | 0.005 | 0.001 | 0.003 | 0.036 | 0.005 | 0.002 | 258 | 6.91 |
| 3.6 | 0.006 | 0.192 | 0.001 | 0.206 | 0.014 | 0.012 | 0.048 | 0.001 | 0.006 | 0.001 | 0.004 | 0.041 | 0.005 | 0.002 | 259 | 7.22 |
| 3.8 | 0.005 | 0.191 | 0.001 | 0.154 | 0.014 | 0.011 | 0.043 | 0.001 | 0.007 | 0.001 | 0.003 | 0.043 | 0.005 | 0.002 | 248 | 7.2 |
| 4.0 | 0.004 | 0.167 | 0.001 | 0.114 | 0.013 | 0.008 | 0.038 | 0.001 | 0.007 | 0.001 | 0.003 | 0.041 | 0.004 | 0.002 | 231 | 6.91 |
| 4.2 | 0.004 | 0.140 | 0.001 | 0.107 | 0.016 | 0.006 | 0.038 | 0.001 | 0.006 | 0.001 | 0.002 | 0.037 | 0.004 | 0.001 | 226 | 6.75 |
| 4.4 | 0.004 | 0.143 | 0.001 | 0.136 | 0.024 | 0.006 | 0.048 | 0.001 | 0.005 | 0.001 | 0.002 | 0.042 | 0.003 | 0.001 | 227 | 6.67 |
| 4.6 | 0.004 | 0.125 | 0.001 | 0.128 | 0.025 | 0.006 | 0.047 | 0.001 | 0.003 | 0.000 | 0.002 | 0.040 | 0.003 | 0.001 | 198 | 5.77 |
| 4.8 | 0.002 | 0.062 | 0.000 | 0.069 | 0.014 | 0.003 | 0.026 | 0.000 | 0.001 | 0.000 | 0.001 | 0.022 | 0.001 | 0.001 | 130 | 3.74 |
| 5.0 | 0.000 | 0.013 | 0.000 | 0.017 | 0.003 | 0.001 | 0.006 | 0.000 | 0.000 | 0.000 | 0.000 | 0.005 | 0.000 | 0.000 | 58.3 | 1.67 |
| 5.2 | 0.000 | 0.002 | 0.000 | 0.001 | 0.000 | 0.000 | 0.000 | 0.000 | 0.000 | 0.000 | 0.000 | 0.000 | 0.000 | 0.000 | 21.4 | 0.535 |
| 5.4 | 0.000 | 0.018 | 0.000 | 0.000 | 0.000 | 0.000 | 0.001 | 0.000 | 0.000 | 0.000 | 0.000 | 0.000 | 0.000 | 0.000 | 40.6 | 0.563 |
| 5.6 | 0.000 | 0.054 | 0.000 | 0.000 | 0.000 | 0.000 | 0.009 | 0.000 | 0.000 | 0.000 | 0.000 | 0.000 | 0.000 | 0.000 | 211 | 2.7 |
| 5.8 | 0.001 | 0.059 | 0.000 | 0.002 | 0.000 | 0.000 | 0.120 | 0.002 | 0.000 | 0.000 | 0.002 | 0.001 | 0.000 | 0.000 | 768 | 9.76 |
| 6.0 | 0.004 | 0.089 | 0.000 | 0.012 | 0.001 | 0.000 | 0.645 | 0.009 | 0.000 | 0.000 | 0.006 | 0.003 | 0.000 | 0.000 | 1790 | 22.6 |
| 6.2 | 0.007 | 0.110 | 0.001 | 0.027 | 0.002 | 0.001 | 1.280 | 0.009 | 0.001 | 0.001 | 0.011 | 0.006 | 0.001 | 0.000 | 2760 | 34.9 |
| 6.4 | 0.007 | 0.115 | 0.001 | 0.042 | 0.002 | 0.001 | 1.308 | 0.005 | 0.002 | 0.001 | 0.011 | 0.008 | 0.001 | 0.000 | 3060 | 38.6 |
| 6.6 | 0.005 | 0.085 | 0.001 | 0.051 | 0.002 | 0.001 | 1.047 | 0.003 | 0.001 | 0.000 | 0.008 | 0.007 | 0.001 | 0.000 | 2670 | 33.8 |
| 6.8 | 0.004 | 0.059 | 0.001 | 0.043 | 0.002 | 0.001 | 0.738 | 0.005 | 0.000 | 0.000 | 0.008 | 0.005 | 0.001 | 0.000 | 1980 | 25.4 |
| 7.0 | 0.007 | 0.061 | 0.001 | 0.033 | 0.002 | 0.001 | 0.444 | 0.016 | 0.000 | 0.000 | 0.010 | 0.004 | 0.001 | 0.000 | 1270 | 17 |
| 7.2 | 0.012 | 0.084 | 0.000 | 0.019 | 0.001 | 0.001 | 0.184 | 0.027 | 0.000 | 0.000 | 0.009 | 0.002 | 0.000 | 0.000 | 669 | 9.82 |
| 7.4 | 0.010 | 0.078 | 0.000 | 0.005 | 0.000 | 0.000 | 0.039 | 0.014 | 0.000 | 0.000 | 0.004 | 0.001 | 0.000 | 0.000 | 274 | 4.53 |
| 7.6 | 0.004 | 0.037 | 0.000 | 0.001 | 0.000 | 0.000 | 0.005 | 0.003 | 0.000 | 0.000 | 0.001 | 0.000 | 0.000 | 0.000 | 87.3 | 1.72 |
| 7.8 | 0.002 | 0.031 | 0.000 | 0.000 | 0.000 | 0.000 | 0.001 | 0.000 | 0.000 | 0.000 | 0.002 | 0.000 | 0.000 | 0.000 | 37.5 | 1.19 |
| 8.0 | 0.008 | 0.088 | 0.000 | 0.001 | 0.000 | 0.000 | 0.003 | 0.001 | 0.000 | 0.000 | 0.019 | 0.000 | 0.000 | 0.000 | 51.3 | 2.23 |
| 8.2 | 0.016 | 0.139 | 0.000 | 0.003 | 0.000 | 0.000 | 0.007 | 0.003 | 0.000 | 0.000 | 0.052 | 0.001 | 0.000 | 0.000 | 78.4 | 3.62 |
| 8.4 | 0.015 | 0.161 | 0.000 | 0.004 | 0.000 | 0.000 | 0.006 | 0.003 | 0.000 | 0.000 | 0.052 | 0.001 | 0.000 | 0.000 | 87.5 | 4.17 |
| 8.6 | 0.008 | 0.124 | 0.000 | 0.002 | 0.000 | 0.000 | 0.004 | 0.002 | 0.000 | 0.000 | 0.037 | 0.001 | 0.000 | 0.000 | 84.1 | 4.28 |
| 8.8 | 0.011 | 0.073 | 0.000 | 0.002 | 0.000 | 0.000 | 0.003 | 0.001 | 0.000 | 0.000 | 0.062 | 0.001 | 0.000 | 0.000 | 89.4 | 5.04 |
| 9.0 | 0.012 | 0.037 | 0.000 | 0.002 | 0.000 | 0.000 | 0.004 | 0.001 | 0.000 | 0.000 | 0.078 | 0.001 | 0.000 | 0.000 | 104 | 6.36 |
| 9.2 | 0.011 | 0.028 | 0.000 | 0.003 | 0.000 | 0.000 | 0.004 | 0.002 | 0.000 | 0.000 | 0.101 | 0.001 | 0.000 | 0.000 | 122 | 7.83 |
| 9.4 | 0.010 | 0.031 | 0.001 | 0.004 | 0.000 | 0.000 | 0.004 | 0.003 | 0.000 | 0.000 | 0.123 | 0.001 | 0.000 | 0.000 | 138 | 9.11 |
| 9.6 | 0.008 | 0.031 | 0.001 | 0.004 | 0.000 | 0.000 | 0.004 | 0.003 | 0.000 | 0.000 | 0.135 | 0.001 | 0.000 | 0.000 | 143 | 9.6 |
| 9.8 | 0.007 | 0.030 | 0.001 | 0.004 | 0.000 | 0.000 | 0.004 | 0.002 | 0.000 | 0.000 | 0.135 | 0.001 | 0.000 | 0.000 | 125 | 8.48 |
| 10.0 | 0.004 | 0.018 | 0.000 | 0.002 | 0.000 | 0.000 | 0.002 | 0.000 | 0.000 | 0.000 | 0.076 | 0.000 | 0.000 | 0.000 | 82.2 | 5.57 |
| 10.2 | 0.001 | 0.003 | 0.000 | 0.000 | 0.000 | 0.000 | 0.000 | 0.000 | 0.000 | 0.000 | 0.014 | 0.000 | 0.000 | 0.000 | 36 | 2.44 |
| 10.4 | 0.000 | 0.000 | 0.000 | 0.000 | 0.000 | 0.000 | 0.000 | 0.000 | 0.000 | 0.000 | 0.001 | 0.000 | 0.000 | 0.000 | 9.7 | 0.659 |
| 13.4 | 0.009 | 0.001 | 0.000 | 0.000 | 0.000 | 0.000 | 0.000 | 0.000 | 0.000 | 0.000 | 0.000 | 0.000 | 0.000 | 0.000 | 21.4 | 0.417 |
| 13.6 | 0.047 | 0.007 | 0.000 | 0.000 | 0.000 | 0.000 | 0.000 | 0.000 | 0.000 | 0.000 | 0.000 | 0.000 | 0.000 | 0.000 | 44.9 | 0.877 |
| 13.8 | 0.070 | 0.010 | 0.000 | 0.000 | 0.000 | 0.000 | 0.000 | 0.000 | 0.000 | 0.000 | 0.000 | 0.000 | 0.000 | 0.000 | 57.7 | 1.13 |
| 14.0 | 0.050 | 0.007 | 0.000 | 0.000 | 0.000 | 0.000 | 0.000 | 0.000 | 0.000 | 0.000 | 0.000 | 0.000 | 0.000 | 0.000 | 46.3 | 0.907 |
| 14.2 | 0.010 | 0.002 | 0.000 | 0.000 | 0.000 | 0.000 | 0.000 | 0.000 | 0.000 | 0.000 | 0.000 | 0.000 | 0.000 | 0.000 | 23.2 | 0.463 |
| 14.8 | 0.003 | 0.000 | 0.000 | 0.000 | 0.000 | 0.000 | 0.000 | 0.000 | 0.000 | 0.011 | 0.000 | 0.000 | 0.000 | 0.000 | 170 | 6.53 |
| 15.0 | 0.027 | 0.002 | 0.000 | 0.000 | 0.000 | 0.000 | 0.000 | 0.000 | 0.000 | 0.098 | 0.001 | 0.001 | 0.001 | 0.000 | 400 | 15.4 |
| 15.2 | 0.051 | 0.003 | 0.000 | 0.000 | 0.000 | 0.000 | 0.001 | 0.000 | 0.000 | 0.190 | 0.002 | 0.001 | 0.002 | 0.000 | 573 | 22.1 |
| 15.4 | 0.024 | 0.001 | 0.000 | 0.000 | 0.000 | 0.000 | 0.000 | 0.000 | 0.000 | 0.108 | 0.001 | 0.001 | 0.001 | 0.000 | 638 | 24.7 |
| 15.6 | 0.016 | 0.001 | 0.000 | 0.000 | 0.000 | 0.000 | 0.000 | 0.000 | 0.000 | 0.167 | 0.000 | 0.000 | 0.001 | 0.000 | 786 | 30.6 |
| 15.8 | 0.033 | 0.004 | 0.000 | 0.000 | 0.000 | 0.000 | 0.000 | 0.000 | 0.000 | 0.325 | 0.000 | 0.000 | 0.001 | 0.000 | 929 | 36.1 |
| 16.0 | 0.070 | 0.009 | 0.000 | 0.000 | 0.000 | 0.000 | 0.000 | 0.000 | 0.000 | 0.216 | 0.000 | 0.000 | 0.000 | 0.000 | 762 | 29 |
| 16.2 | 0.074 | 0.009 | 0.000 | 0.000 | 0.000 | 0.000 | 0.000 | 0.000 | 0.000 | 0.031 | 0.000 | 0.000 | 0.000 | 0.000 | 392 | 14.3 |
| 16.4 | 0.031 | 0.004 | 0.000 | 0.000 | 0.000 | 0.000 | 0.000 | 0.000 | 0.000 | 0.001 | 0.000 | 0.000 | 0.000 | 0.000 | 151 | 4.9 |
| 16.6 | 0.025 | 0.000 | 0.000 | 0.000 | 0.000 | 0.000 | 0.000 | 0.000 | 0.000 | 0.000 | 0.000 | 0.000 | 0.003 | 0.000 | 118 | 3.3 |
| 16.8 | 0.125 | 0.000 | 0.000 | 0.000 | 0.000 | 0.000 | 0.001 | 0.000 | 0.000 | 0.001 | 0.000 | 0.002 | 0.018 | 0.001 | 198 | 5.47 |
| 17.0 | 0.184 | 0.000 | 0.000 | 0.000 | 0.000 | 0.001 | 0.001 | 0.000 | 0.000 | 0.003 | 0.001 | 0.003 | 0.025 | 0.001 | 267 | 7.45 |
| 17.2 | 0.150 | 0.000 | 0.000 | 0.000 | 0.000 | 0.001 | 0.001 | 0.000 | 0.001 | 0.005 | 0.001 | 0.002 | 0.021 | 0.001 | 280 | 7.85 |
| 17.4 | 0.113 | 0.000 | 0.000 | 0.000 | 0.000 | 0.001 | 0.001 | 0.000 | 0.001 | 0.006 | 0.001 | 0.002 | 0.013 | 0.001 | 305 | 8.52 |
| 17.6 | 0.228 | 0.001 | 0.000 | 0.000 | 0.001 | 0.002 | 0.003 | 0.000 | 0.001 | 0.017 | 0.002 | 0.006 | 0.016 | 0.001 | 402 | 11.1 |
| 17.8 | 0.345 | 0.001 | 0.000 | 0.000 | 0.001 | 0.002 | 0.004 | 0.001 | 0.002 | 0.025 | 0.004 | 0.009 | 0.021 | 0.002 | 493 | 13.7 |
| 18.0 | 0.286 | 0.001 | 0.000 | 0.000 | 0.001 | 0.002 | 0.003 | 0.002 | 0.002 | 0.025 | 0.005 | 0.008 | 0.018 | 0.002 | 496 | 14 |
| 18.2 | 0.209 | 0.001 | 0.000 | 0.000 | 0.001 | 0.001 | 0.001 | 0.001 | 0.001 | 0.030 | 0.005 | 0.006 | 0.012 | 0.001 | 452 | 13.1 |
| 18.4 | 0.225 | 0.001 | 0.000 | 0.000 | 0.001 | 0.001 | 0.001 | 0.001 | 0.001 | 0.035 | 0.010 | 0.007 | 0.009 | 0.001 | 408 | 12 |
| 18.6 | 0.206 | 0.001 | 0.000 | 0.000 | 0.001 | 0.001 | 0.001 | 0.001 | 0.001 | 0.025 | 0.012 | 0.006 | 0.006 | 0.001 | 336 | 9.85 |
| 18.8 | 0.119 | 0.001 | 0.000 | 0.000 | 0.001 | 0.001 | 0.001 | 0.002 | 0.001 | 0.011 | 0.009 | 0.003 | 0.003 | 0.000 | 233 | 6.8 |
| 19.0 | 0.076 | 0.000 | 0.000 | 0.000 | 0.001 | 0.000 | 0.000 | 0.002 | 0.000 | 0.003 | 0.008 | 0.001 | 0.002 | 0.000 | 152 | 4.43 |
| 19.2 | 0.074 | 0.001 | 0.000 | 0.000 | 0.000 | 0.000 | 0.000 | 0.001 | 0.000 | 0.001 | 0.013 | 0.001 | 0.002 | 0.000 | 113 | 3.31 |
| 19.4 | 0.073 | 0.001 | 0.000 | 0.000 | 0.001 | 0.000 | 0.000 | 0.001 | 0.000 | 0.001 | 0.014 | 0.001 | 0.002 | 0.000 | 83.7 | 2.48 |
| 19.6 | 0.020 | 0.000 | 0.000 | 0.000 | 0.000 | 0.000 | 0.000 | 0.000 | 0.000 | 0.000 | 0.004 | 0.000 | 0.001 | 0.000 | 45.2 | 1.35 |
| 19.8 | 0.001 | 0.000 | 0.000 | 0.000 | 0.000 | 0.000 | 0.000 | 0.000 | 0.000 | 0.000 | 0.000 | 0.000 | 0.000 | 0.000 | 14.9 | 0.444 |
| 21.6 | 0.000 | 0.000 | 0.000 | 0.000 | 0.000 | 0.000 | 0.000 | 0.000 | 0.000 | 0.000 | 0.000 | 0.000 | 0.002 | 0.000 | 252 | 10.1 |
| 21.8 | 0.000 | 0.000 | 0.008 | 0.000 | 0.000 | 0.000 | 0.000 | 0.000 | 0.000 | 0.000 | 0.000 | 0.000 | 0.068 | 0.000 | 1130 | 45.4 |
| 22.0 | 0.001 | 0.000 | 0.045 | 0.000 | 0.000 | 0.000 | 0.000 | 0.000 | 0.000 | 0.000 | 0.000 | 0.000 | 0.515 | 0.000 | 3260 | 131 |
| 22.2 | 0.007 | 0.001 | 0.112 | 0.000 | 0.000 | 0.000 | 0.001 | 0.000 | 0.000 | 0.000 | 0.000 | 0.000 | 1.535 | 0.000 | 6260 | 252 |
| 22.4 | 0.023 | 0.003 | 0.158 | 0.000 | 0.000 | 0.001 | 0.001 | 0.000 | 0.000 | 0.000 | 0.000 | 0.000 | 2.380 | 0.000 | 8150 | 327 |
| 22.6 | 0.028 | 0.003 | 0.154 | 0.000 | 0.000 | 0.001 | 0.001 | 0.000 | 0.000 | 0.000 | 0.001 | 0.000 | 1.941 | 0.000 | 7280 | 291 |
| 22.8 | 0.012 | 0.001 | 0.188 | 0.000 | 0.001 | 0.001 | 0.001 | 0.000 | 0.000 | 0.000 | 0.000 | 0.000 | 0.795 | 0.000 | 4640 | 183 |
| 23.0 | 0.010 | 0.001 | 0.213 | 0.000 | 0.001 | 0.001 | 0.001 | 0.000 | 0.000 | 0.000 | 0.000 | 0.000 | 0.270 | 0.000 | 2480 | 94.9 |
| 23.2 | 0.019 | 0.002 | 0.177 | 0.000 | 0.001 | 0.001 | 0.001 | 0.000 | 0.000 | 0.000 | 0.000 | 0.000 | 0.296 | 0.000 | 1470 | 54.1 |
| 23.4 | 0.008 | 0.001 | 0.174 | 0.000 | 0.001 | 0.001 | 0.001 | 0.000 | 0.000 | 0.000 | 0.000 | 0.000 | 0.138 | 0.000 | 914 | 32.4 |
| 23.6 | 0.001 | 0.000 | 0.113 | 0.000 | 0.000 | 0.000 | 0.000 | 0.000 | 0.000 | 0.000 | 0.000 | 0.000 | 0.038 | 0.000 | 459 | 15.5 |
| 23.8 | 0.000 | 0.000 | 0.022 | 0.000 | 0.000 | 0.000 | 0.000 | 0.000 | 0.000 | 0.000 | 0.000 | 0.000 | 0.007 | 0.000 | 167 | 5.36 |
| 24.0 | 0.000 | 0.000 | 0.001 | 0.000 | 0.000 | 0.000 | 0.000 | 0.000 | 0.000 | 0.000 | 0.000 | 0.000 | 0.000 | 0.000 | 41.2 | 1.28 |
| 26.8 | 0.008 | 0.002 | 0.000 | 0.000 | 0.000 | 0.000 | 0.000 | 0.000 | 0.000 | 0.000 | 0.000 | 0.000 | 0.000 | 0.000 | 24.2 | 0.465 |
| 27.0 | 0.053 | 0.015 | 0.000 | 0.000 | 0.000 | 0.000 | 0.000 | 0.000 | 0.000 | 0.000 | 0.000 | 0.000 | 0.000 | 0.000 | 52.9 | 1.02 |
| 27.2 | 0.090 | 0.025 | 0.000 | 0.000 | 0.000 | 0.000 | 0.000 | 0.000 | 0.000 | 0.000 | 0.000 | 0.000 | 0.000 | 0.000 | 67.9 | 1.31 |
| 27.4 | 0.050 | 0.014 | 0.000 | 0.000 | 0.000 | 0.000 | 0.000 | 0.000 | 0.000 | 0.000 | 0.000 | 0.000 | 0.000 | 0.000 | 51.4 | 0.989 |
| 27.6 | 0.007 | 0.002 | 0.000 | 0.000 | 0.000 | 0.000 | 0.000 | 0.000 | 0.000 | 0.000 | 0.000 | 0.000 | 0.000 | 0.000 | 22.9 | 0.44 |
| 28.2 | 0.011 | 0.003 | 0.000 | 0.000 | 0.000 | 0.000 | 0.000 | 0.000 | 0.000 | 0.000 | 0.000 | 0.000 | 0.000 | 0.000 | 28.8 | 0.556 |
| 28.4 | 0.064 | 0.015 | 0.000 | 0.000 | 0.000 | 0.000 | 0.000 | 0.000 | 0.000 | 0.000 | 0.000 | 0.000 | 0.000 | 0.000 | 59 | 1.14 |
| 28.6 | 0.094 | 0.022 | 0.000 | 0.000 | 0.000 | 0.000 | 0.000 | 0.000 | 0.000 | 0.000 | 0.000 | 0.000 | 0.000 | 0.000 | 70.2 | 1.35 |
| 28.8 | 0.041 | 0.010 | 0.000 | 0.000 | 0.000 | 0.000 | 0.000 | 0.000 | 0.000 | 0.000 | 0.000 | 0.000 | 0.000 | 0.000 | 48.7 | 0.94 |
| 29.0 | 0.004 | 0.001 | 0.000 | 0.000 | 0.000 | 0.000 | 0.000 | 0.000 | 0.000 | 0.000 | 0.000 | 0.000 | 0.000 | 0.000 | 19.6 | 0.378 |

The peaks at 1.5 keV are below. A peak's place in LAK is the energy that has the same share of the electrons above it.

| Phase | Binding energy (eV) | In LAK (eV) | Height (b/eV per atom) | Made of |
| --- | --- | --- | --- | --- |
| F1-6 | 3.5 ± <0.1 | 3.5 | 260 | Cd d 45%, Bi p 13%, F p 12% |
| F1-6 | 6.4 ± 0.1 | 6.5 | 3060 | Cd d 98% |
| F1-6 | 9.6 ± <0.1 | 9.6 | 143 | Bi s 80% |
| F1-6 | 15.8 ± 0.2 | 16.0 | 929 | Pb d 95% |
| F1-6 | 17.9 ± 0.5 | 18.4 | 505 | O s 62%, Pb d 19%, Bi d 15% |
| F1-6 | 22.4 ± 0.3 | 22.7 | 8150 | Bi d 97% |

### BiOF, a competing phase

In r²SCAN, on a 5×5×5 mesh, the highest filled level is at 2.4961 eV. The settings and the last cycles are below, and then, as a sample of VASP's projections, those of the highest filled band at the first k-point. The atoms are 4 O, 4 F, 4 Bi, in that order.

```
ENCUT = 500
ISMEAR = 0
SIGMA = 0.03
METAGGA = R2SCAN
LORBIT = 1
RWIGS = 0.85 0.85 1.45

       N       E                     dE             d eps       ncg     rms          rms(c)
DAV:   6    -0.293395631211E+03   -0.57656E-05   -0.13169E-04  3352   0.158E-01    0.200E-02
DAV:   7    -0.293395642912E+03   -0.11700E-04   -0.10103E-04  3106   0.101E-01
   1 F= -.29339564E+03 E0= -.29339564E+03  d E =-.561490E-15

band    60 # energy    2.13576017 # occ.  2.00000000
ion      s     py     pz     px    dxy    dyz    dz2    dxz  x2-y2  fy3x2   fxyz   fyz2    fz3   fxz2   fzx2    fx3    tot
    1  0.000  0.000  0.128  0.000  0.000  0.000  0.000  0.000  0.000  0.000  0.000  0.000  0.000  0.000  0.000  0.000  0.128
    2  0.000  0.000  0.128  0.000  0.000  0.000  0.000  0.000  0.000  0.000  0.000  0.000  0.000  0.000  0.000  0.000  0.128
    3  0.000  0.000  0.115  0.000  0.000  0.000  0.000  0.000  0.000  0.000  0.000  0.000  0.000  0.000  0.000  0.000  0.115
    4  0.000  0.000  0.115  0.000  0.000  0.000  0.000  0.000  0.000  0.000  0.000  0.000  0.000  0.000  0.000  0.000  0.115
    5  0.000  0.001  0.002  0.001  0.000  0.000  0.000  0.000  0.000  0.000  0.000  0.000  0.000  0.000  0.000  0.000  0.004
    6  0.000  0.001  0.002  0.001  0.000  0.000  0.000  0.000  0.000  0.000  0.000  0.000  0.000  0.000  0.000  0.000  0.004
    7  0.000  0.001  0.002  0.001  0.000  0.000  0.000  0.000  0.000  0.000  0.000  0.000  0.000  0.000  0.000  0.000  0.004
    8  0.000  0.001  0.002  0.001  0.000  0.000  0.000  0.000  0.000  0.000  0.000  0.000  0.000  0.000  0.000  0.000  0.004
    9  0.036  0.001  0.015  0.001  0.000  0.000  0.004  0.000  0.000  0.000  0.000  0.000  0.003  0.000  0.000  0.000  0.060
   10  0.036  0.001  0.015  0.001  0.000  0.000  0.004  0.000  0.000  0.000  0.000  0.000  0.003  0.000  0.000  0.000  0.060
   11  0.036  0.001  0.015  0.001  0.000  0.000  0.004  0.000  0.000  0.000  0.000  0.000  0.003  0.000  0.000  0.000  0.060
   12  0.036  0.001  0.015  0.001  0.000  0.000  0.004  0.000  0.000  0.000  0.000  0.000  0.003  0.000  0.000  0.000  0.060
tot    0.146  0.005  0.556  0.005  0.000  0.000  0.015  0.000  0.000  0.000  0.000  0.000  0.014  0.000  0.000  0.000  0.743
```

In LAK, on a 5×5×5 mesh, the highest filled level is at 2.7068 eV. The settings and the last cycles are below, and then, as a sample of VASP's projections, those of the highest filled band at the first k-point. The atoms are 4 O, 4 F, 4 Bi, in that order.

```
ENCUT = 500
ISMEAR = 0
SIGMA = 0.03
METAGGA = LAK
LORBIT = 1
RWIGS = 0.85 0.85 1.45

       N       E                     dE             d eps       ncg     rms          rms(c)
DAV:   7     0.166113831628E+03   -0.44861E-04   -0.13911E-04  3100   0.180E-01    0.230E-02
DAV:   8     0.166113838285E+03    0.66570E-05   -0.28996E-05  2248   0.106E-01
   1 F= 0.16611384E+03 E0= 0.16611384E+03  d E =-.228411E-17

band    60 # energy    2.37035305 # occ.  2.00000000
ion      s     py     pz     px    dxy    dyz    dz2    dxz  x2-y2  fy3x2   fxyz   fyz2    fz3   fxz2   fzx2    fx3    tot
    1  0.000  0.000  0.128  0.000  0.000  0.000  0.000  0.000  0.000  0.000  0.000  0.000  0.000  0.000  0.000  0.000  0.128
    2  0.000  0.000  0.128  0.000  0.000  0.000  0.000  0.000  0.000  0.000  0.000  0.000  0.000  0.000  0.000  0.000  0.128
    3  0.000  0.000  0.115  0.000  0.000  0.000  0.000  0.000  0.000  0.000  0.000  0.000  0.000  0.000  0.000  0.000  0.116
    4  0.000  0.000  0.115  0.000  0.000  0.000  0.000  0.000  0.000  0.000  0.000  0.000  0.000  0.000  0.000  0.000  0.116
    5  0.000  0.001  0.002  0.001  0.000  0.000  0.000  0.000  0.000  0.000  0.000  0.000  0.000  0.000  0.000  0.000  0.004
    6  0.000  0.001  0.002  0.001  0.000  0.000  0.000  0.000  0.000  0.000  0.000  0.000  0.000  0.000  0.000  0.000  0.004
    7  0.000  0.001  0.002  0.001  0.000  0.000  0.000  0.000  0.000  0.000  0.000  0.000  0.000  0.000  0.000  0.000  0.004
    8  0.000  0.001  0.002  0.001  0.000  0.000  0.000  0.000  0.000  0.000  0.000  0.000  0.000  0.000  0.000  0.000  0.004
    9  0.036  0.001  0.016  0.001  0.000  0.000  0.003  0.000  0.000  0.000  0.000  0.000  0.003  0.000  0.000  0.000  0.060
   10  0.036  0.001  0.016  0.001  0.000  0.000  0.003  0.000  0.000  0.000  0.000  0.000  0.003  0.000  0.000  0.000  0.060
   11  0.036  0.001  0.016  0.001  0.000  0.000  0.003  0.000  0.000  0.000  0.000  0.000  0.003  0.000  0.000  0.000  0.060
   12  0.036  0.001  0.016  0.001  0.000  0.000  0.003  0.000  0.000  0.000  0.000  0.000  0.003  0.000  0.000  0.000  0.060
tot    0.146  0.005  0.557  0.005  0.000  0.000  0.015  0.000  0.000  0.000  0.000  0.000  0.014  0.000  0.000  0.000  0.742
```

The filled states of r²SCAN, per eV and atom, summed from VASP's projections with a Gaussian of standard deviation 0.15 eV, and the two spectra in barns per eV and atom, are below. Rows with next to no filled states are left out.

| Binding energy (eV) | O s | O p | F s | F p | Bi s | Bi p | Bi d | Bi f | At 1.5 keV | At 6 keV |
| --- | --- | --- | --- | --- | --- | --- | --- | --- | --- | --- |
| -0.4 | 0.000 | 0.001 | 0.000 | 0.000 | 0.000 | 0.000 | 0.000 | 0.000 | 5.2 | 0.294 |
| -0.2 | 0.000 | 0.012 | 0.000 | 0.005 | 0.003 | 0.002 | 0.000 | 0.000 | 22.1 | 1.25 |
| 0.0 | 0.000 | 0.075 | 0.000 | 0.028 | 0.024 | 0.011 | 0.001 | 0.002 | 59.7 | 3.37 |
| 0.2 | 0.000 | 0.201 | 0.001 | 0.069 | 0.064 | 0.028 | 0.003 | 0.006 | 109 | 6.08 |
| 0.4 | 0.000 | 0.290 | 0.000 | 0.098 | 0.075 | 0.034 | 0.005 | 0.008 | 151 | 8.11 |
| 0.6 | 0.000 | 0.360 | 0.000 | 0.133 | 0.077 | 0.041 | 0.007 | 0.010 | 176 | 9.03 |
| 0.8 | 0.001 | 0.416 | 0.000 | 0.140 | 0.066 | 0.043 | 0.009 | 0.012 | 181 | 8.9 |
| 1.0 | 0.001 | 0.343 | 0.000 | 0.137 | 0.053 | 0.037 | 0.009 | 0.009 | 166 | 7.95 |
| 1.2 | 0.001 | 0.255 | 0.001 | 0.119 | 0.043 | 0.031 | 0.007 | 0.007 | 142 | 6.6 |
| 1.4 | 0.001 | 0.215 | 0.000 | 0.079 | 0.024 | 0.025 | 0.007 | 0.005 | 128 | 5.48 |
| 1.6 | 0.002 | 0.247 | 0.000 | 0.128 | 0.011 | 0.021 | 0.012 | 0.006 | 143 | 5.24 |
| 1.8 | 0.002 | 0.339 | 0.000 | 0.338 | 0.008 | 0.028 | 0.018 | 0.009 | 182 | 5.82 |
| 2.0 | 0.001 | 0.333 | 0.001 | 0.560 | 0.009 | 0.036 | 0.018 | 0.009 | 216 | 6.4 |
| 2.2 | 0.001 | 0.262 | 0.001 | 0.705 | 0.010 | 0.037 | 0.017 | 0.007 | 227 | 6.36 |
| 2.4 | 0.001 | 0.174 | 0.001 | 0.742 | 0.008 | 0.031 | 0.014 | 0.005 | 215 | 5.79 |
| 2.6 | 0.001 | 0.108 | 0.000 | 0.664 | 0.007 | 0.028 | 0.010 | 0.004 | 192 | 5.23 |
| 2.8 | 0.002 | 0.102 | 0.001 | 0.554 | 0.006 | 0.037 | 0.008 | 0.003 | 174 | 5.11 |
| 3.0 | 0.003 | 0.110 | 0.001 | 0.477 | 0.006 | 0.049 | 0.007 | 0.003 | 164 | 5.33 |
| 3.2 | 0.004 | 0.111 | 0.001 | 0.402 | 0.006 | 0.054 | 0.006 | 0.003 | 160 | 5.67 |
| 3.4 | 0.004 | 0.125 | 0.001 | 0.356 | 0.006 | 0.061 | 0.007 | 0.003 | 160 | 6.07 |
| 3.6 | 0.005 | 0.145 | 0.001 | 0.323 | 0.005 | 0.068 | 0.008 | 0.004 | 158 | 6.29 |
| 3.8 | 0.006 | 0.141 | 0.001 | 0.290 | 0.006 | 0.066 | 0.008 | 0.004 | 145 | 5.94 |
| 4.0 | 0.004 | 0.101 | 0.000 | 0.163 | 0.003 | 0.046 | 0.005 | 0.002 | 125 | 5.33 |
| 4.2 | 0.003 | 0.123 | 0.001 | 0.111 | 0.002 | 0.049 | 0.007 | 0.002 | 121 | 5.43 |
| 4.4 | 0.003 | 0.182 | 0.001 | 0.122 | 0.001 | 0.071 | 0.010 | 0.003 | 132 | 6.17 |
| 4.6 | 0.002 | 0.188 | 0.001 | 0.091 | 0.001 | 0.072 | 0.010 | 0.002 | 138 | 6.64 |
| 4.8 | 0.001 | 0.186 | 0.002 | 0.088 | 0.002 | 0.078 | 0.009 | 0.002 | 127 | 6.27 |
| 5.0 | 0.001 | 0.136 | 0.001 | 0.074 | 0.002 | 0.063 | 0.006 | 0.001 | 94.8 | 4.75 |
| 5.2 | 0.000 | 0.046 | 0.000 | 0.025 | 0.001 | 0.022 | 0.002 | 0.000 | 50.6 | 2.57 |
| 5.4 | 0.000 | 0.005 | 0.000 | 0.003 | 0.000 | 0.003 | 0.000 | 0.000 | 17.7 | 0.906 |
| 6.6 | 0.000 | 0.000 | 0.000 | 0.000 | 0.002 | 0.000 | 0.000 | 0.000 | 7.83 | 0.51 |
| 6.8 | 0.002 | 0.000 | 0.000 | 0.001 | 0.013 | 0.001 | 0.000 | 0.000 | 21.5 | 1.4 |
| 7.0 | 0.007 | 0.001 | 0.001 | 0.002 | 0.036 | 0.001 | 0.000 | 0.000 | 41 | 2.68 |
| 7.2 | 0.010 | 0.002 | 0.001 | 0.004 | 0.056 | 0.002 | 0.000 | 0.000 | 56.6 | 3.7 |
| 7.4 | 0.009 | 0.002 | 0.001 | 0.004 | 0.053 | 0.002 | 0.000 | 0.000 | 62.9 | 4.13 |
| 7.6 | 0.008 | 0.003 | 0.001 | 0.003 | 0.047 | 0.001 | 0.000 | 0.000 | 70.1 | 4.63 |
| 7.8 | 0.013 | 0.007 | 0.001 | 0.006 | 0.081 | 0.002 | 0.000 | 0.000 | 81.8 | 5.43 |
| 8.0 | 0.014 | 0.007 | 0.001 | 0.006 | 0.088 | 0.002 | 0.000 | 0.000 | 81.7 | 5.45 |
| 8.2 | 0.006 | 0.004 | 0.000 | 0.003 | 0.038 | 0.001 | 0.000 | 0.000 | 75.2 | 5.07 |
| 8.4 | 0.009 | 0.009 | 0.000 | 0.004 | 0.070 | 0.001 | 0.000 | 0.000 | 89.5 | 6.11 |
| 8.6 | 0.015 | 0.019 | 0.001 | 0.006 | 0.131 | 0.001 | 0.001 | 0.000 | 113 | 7.76 |
| 8.8 | 0.011 | 0.015 | 0.000 | 0.005 | 0.106 | 0.001 | 0.001 | 0.000 | 119 | 8.27 |
| 9.0 | 0.008 | 0.014 | 0.000 | 0.005 | 0.098 | 0.001 | 0.000 | 0.000 | 127 | 9.02 |
| 9.2 | 0.008 | 0.022 | 0.000 | 0.005 | 0.131 | 0.001 | 0.001 | 0.000 | 173 | 12.5 |
| 9.4 | 0.009 | 0.048 | 0.001 | 0.007 | 0.265 | 0.002 | 0.001 | 0.001 | 252 | 18.5 |
| 9.6 | 0.007 | 0.068 | 0.003 | 0.010 | 0.388 | 0.002 | 0.001 | 0.001 | 295 | 21.8 |
| 9.8 | 0.002 | 0.053 | 0.003 | 0.008 | 0.300 | 0.001 | 0.001 | 0.001 | 237 | 17.6 |
| 10.0 | 0.000 | 0.011 | 0.001 | 0.002 | 0.065 | 0.000 | 0.000 | 0.000 | 119 | 8.91 |
| 10.2 | 0.000 | 0.001 | 0.000 | 0.000 | 0.003 | 0.000 | 0.000 | 0.000 | 35.6 | 2.67 |
| 16.4 | 0.005 | 0.000 | 0.000 | 0.000 | 0.000 | 0.000 | 0.001 | 0.000 | 35.4 | 0.945 |
| 16.6 | 0.047 | 0.000 | 0.000 | 0.000 | 0.000 | 0.000 | 0.006 | 0.001 | 100 | 2.69 |
| 16.8 | 0.126 | 0.000 | 0.000 | 0.000 | 0.000 | 0.001 | 0.016 | 0.002 | 190 | 5.13 |
| 17.0 | 0.168 | 0.000 | 0.000 | 0.000 | 0.001 | 0.003 | 0.022 | 0.002 | 271 | 7.42 |
| 17.2 | 0.191 | 0.000 | 0.000 | 0.000 | 0.002 | 0.005 | 0.026 | 0.002 | 339 | 9.42 |
| 17.4 | 0.238 | 0.000 | 0.000 | 0.000 | 0.003 | 0.008 | 0.034 | 0.002 | 397 | 11.2 |
| 17.6 | 0.265 | 0.001 | 0.001 | 0.000 | 0.005 | 0.010 | 0.038 | 0.002 | 416 | 11.9 |
| 17.8 | 0.220 | 0.001 | 0.001 | 0.000 | 0.007 | 0.009 | 0.032 | 0.001 | 373 | 10.7 |
| 18.0 | 0.147 | 0.001 | 0.001 | 0.000 | 0.008 | 0.006 | 0.021 | 0.001 | 304 | 8.88 |
| 18.2 | 0.144 | 0.001 | 0.001 | 0.000 | 0.011 | 0.006 | 0.019 | 0.001 | 256 | 7.56 |
| 18.4 | 0.133 | 0.001 | 0.002 | 0.000 | 0.011 | 0.005 | 0.017 | 0.001 | 218 | 6.46 |
| 18.6 | 0.076 | 0.000 | 0.001 | 0.000 | 0.008 | 0.003 | 0.009 | 0.000 | 184 | 5.46 |
| 18.8 | 0.115 | 0.000 | 0.003 | 0.000 | 0.014 | 0.004 | 0.012 | 0.001 | 167 | 4.97 |
| 19.0 | 0.087 | 0.000 | 0.002 | 0.000 | 0.011 | 0.003 | 0.008 | 0.000 | 148 | 4.37 |
| 19.2 | 0.074 | 0.000 | 0.003 | 0.000 | 0.010 | 0.003 | 0.004 | 0.000 | 119 | 3.47 |
| 19.4 | 0.067 | 0.000 | 0.003 | 0.000 | 0.010 | 0.003 | 0.003 | 0.000 | 85.5 | 2.45 |
| 19.6 | 0.024 | 0.000 | 0.001 | 0.000 | 0.004 | 0.001 | 0.001 | 0.000 | 46.5 | 1.32 |
| 19.8 | 0.003 | 0.000 | 0.000 | 0.000 | 0.000 | 0.000 | 0.000 | 0.000 | 16.7 | 0.469 |
| 21.4 | 0.000 | 0.000 | 0.013 | 0.000 | 0.000 | 0.000 | 0.020 | 0.000 | 851 | 32.6 |
| 21.6 | 0.001 | 0.000 | 0.158 | 0.000 | 0.000 | 0.000 | 0.274 | 0.000 | 3290 | 129 |
| 21.8 | 0.003 | 0.001 | 0.420 | 0.000 | 0.001 | 0.001 | 1.260 | 0.000 | 8780 | 349 |
| 22.0 | 0.008 | 0.005 | 0.307 | 0.000 | 0.001 | 0.001 | 4.286 | 0.000 | 15600 | 627 |
| 22.2 | 0.031 | 0.008 | 0.207 | 0.000 | 0.002 | 0.001 | 5.645 | 0.000 | 18100 | 725 |
| 22.4 | 0.069 | 0.003 | 0.602 | 0.000 | 0.004 | 0.002 | 2.830 | 0.000 | 14000 | 556 |
| 22.6 | 0.047 | 0.000 | 0.768 | 0.000 | 0.003 | 0.002 | 1.397 | 0.000 | 7970 | 308 |
| 22.8 | 0.008 | 0.000 | 0.232 | 0.000 | 0.000 | 0.000 | 0.322 | 0.000 | 3370 | 127 |
| 23.0 | 0.000 | 0.000 | 0.015 | 0.000 | 0.000 | 0.000 | 0.018 | 0.000 | 967 | 35.9 |

The peaks at 1.5 keV are below. A peak's place in LAK is the energy that has the same share of the electrons above it.

| Phase | Binding energy (eV) | In LAK (eV) | Height (b/eV per atom) | Made of |
| --- | --- | --- | --- | --- |
| BiOF | 0.7 ± <0.1 | 0.7 | 181 | Bi s 35%, Bi p 20%, Bi d 18%, O p 16%, F p 11% |
| BiOF | 2.2 ± <0.1 | 2.2 | 227 | F p 43%, Bi d 30%, Bi p 14% |
| BiOF | 4.6 ± 0.1 | 4.5 | 138 | Bi p 46%, Bi d 28%, F p 11%, O p 10% |
| BiOF | 9.6 ± 0.1 | 9.5 | 295 | Bi s 93% |
| BiOF | 17.6 ± 0.5 | 18.1 | 416 | O s 62%, Bi d 35% |
| BiOF | 22.2 ± 0.3 | 22.5 | 18100 | Bi d 97% |

### Cd4Bi2O9, a competing phase

In r²SCAN, on a 8×8×3 mesh, the Fermi level is at 3.1586 eV. The settings and the last cycles are below, and then, as a sample of VASP's projections, those of the highest filled band at the first k-point. The atoms are 18 O, 8 Cd, 4 Bi, in that order.

```
ENCUT = 500
ISMEAR = 0
SIGMA = 0.1
METAGGA = R2SCAN
LORBIT = 1
RWIGS = 0.85 1.44 1.45

       N       E                     dE             d eps       ncg     rms          rms(c)
DAV:   5    -0.536729648620E+03   -0.25382E-04   -0.10467E-03 10908   0.217E-01    0.718E-02
DAV:   6    -0.536729643920E+03    0.46996E-05   -0.27301E-04 10012   0.761E-02
   1 F= -.53672964E+03 E0= -.53672878E+03  d E =-.172904E-02

band   137 # energy    3.11426200 # occ.  1.46978045
ion      s     py     pz     px    dxy    dyz    dz2    dxz  x2-y2  fy3x2   fxyz   fyz2    fz3   fxz2   fzx2    fx3    tot
    1  0.007  0.005  0.000  0.002  0.000  0.000  0.000  0.000  0.000  0.000  0.000  0.000  0.000  0.000  0.000  0.000  0.014
    2  0.007  0.000  0.000  0.007  0.000  0.000  0.000  0.000  0.000  0.000  0.000  0.000  0.000  0.000  0.000  0.000  0.014
    3  0.007  0.005  0.000  0.002  0.000  0.000  0.000  0.000  0.000  0.000  0.000  0.000  0.000  0.000  0.000  0.000  0.014
    4  0.007  0.005  0.000  0.002  0.000  0.000  0.000  0.000  0.000  0.000  0.000  0.000  0.000  0.000  0.000  0.000  0.014
    5  0.007  0.000  0.000  0.007  0.000  0.000  0.000  0.000  0.000  0.000  0.000  0.000  0.000  0.000  0.000  0.000  0.014
    6  0.007  0.005  0.000  0.002  0.000  0.000  0.000  0.000  0.000  0.000  0.000  0.000  0.000  0.000  0.000  0.000  0.014
    7  0.008  0.009  0.001  0.003  0.000  0.000  0.000  0.000  0.000  0.000  0.000  0.000  0.000  0.000  0.000  0.000  0.020
    8  0.008  0.009  0.001  0.003  0.000  0.000  0.000  0.000  0.000  0.000  0.000  0.000  0.000  0.000  0.000  0.000  0.020
    9  0.008  0.000  0.001  0.011  0.000  0.000  0.000  0.000  0.000  0.000  0.000  0.000  0.000  0.000  0.000  0.000  0.020
   10  0.008  0.009  0.001  0.003  0.000  0.000  0.000  0.000  0.000  0.000  0.000  0.000  0.000  0.000  0.000  0.000  0.020
   11  0.008  0.000  0.001  0.011  0.000  0.000  0.000  0.000  0.000  0.000  0.000  0.000  0.000  0.000  0.000  0.000  0.020
   12  0.008  0.009  0.001  0.003  0.000  0.000  0.000  0.000  0.000  0.000  0.000  0.000  0.000  0.000  0.000  0.000  0.020
   13  0.008  0.009  0.001  0.003  0.000  0.000  0.000  0.000  0.000  0.000  0.000  0.000  0.000  0.000  0.000  0.000  0.020
   14  0.008  0.009  0.001  0.003  0.000  0.000  0.000  0.000  0.000  0.000  0.000  0.000  0.000  0.000  0.000  0.000  0.020
   15  0.008  0.000  0.001  0.011  0.000  0.000  0.000  0.000  0.000  0.000  0.000  0.000  0.000  0.000  0.000  0.000  0.020
   16  0.008  0.009  0.001  0.003  0.000  0.000  0.000  0.000  0.000  0.000  0.000  0.000  0.000  0.000  0.000  0.000  0.020
   17  0.008  0.000  0.001  0.011  0.000  0.000  0.000  0.000  0.000  0.000  0.000  0.000  0.000  0.000  0.000  0.000  0.020
   18  0.008  0.009  0.001  0.003  0.000  0.000  0.000  0.000  0.000  0.000  0.000  0.000  0.000  0.000  0.000  0.000  0.020
   19  0.031  0.000  0.000  0.000  0.000  0.000  0.000  0.000  0.000  0.000  0.000  0.000  0.000  0.000  0.000  0.000  0.031
   20  0.031  0.000  0.000  0.000  0.000  0.000  0.000  0.000  0.000  0.000  0.000  0.000  0.000  0.000  0.000  0.000  0.031
   21  0.031  0.000  0.000  0.000  0.000  0.000  0.000  0.000  0.000  0.000  0.000  0.000  0.000  0.000  0.000  0.000  0.031
   22  0.019  0.000  0.000  0.000  0.000  0.000  0.000  0.000  0.000  0.000  0.000  0.000  0.000  0.000  0.000  0.000  0.019
   23  0.031  0.000  0.000  0.000  0.000  0.000  0.000  0.000  0.000  0.000  0.000  0.000  0.000  0.000  0.000  0.000  0.031
   24  0.019  0.000  0.000  0.000  0.000  0.000  0.000  0.000  0.000  0.000  0.000  0.000  0.000  0.000  0.000  0.000  0.019
   25  0.019  0.000  0.000  0.000  0.000  0.000  0.000  0.000  0.000  0.000  0.000  0.000  0.000  0.000  0.000  0.000  0.019
   26  0.019  0.000  0.000  0.000  0.000  0.000  0.000  0.000  0.000  0.000  0.000  0.000  0.000  0.000  0.000  0.000  0.019
   27  0.039  0.000  0.000  0.000  0.000  0.000  0.000  0.000  0.000  0.000  0.000  0.000  0.001  0.000  0.000  0.002  0.042
   28  0.039  0.000  0.000  0.000  0.000  0.000  0.000  0.000  0.000  0.000  0.000  0.000  0.001  0.000  0.000  0.002  0.042
   29  0.039  0.000  0.000  0.000  0.000  0.000  0.000  0.000  0.000  0.000  0.000  0.000  0.001  0.000  0.000  0.002  0.042
   30  0.039  0.000  0.000  0.000  0.000  0.000  0.000  0.000  0.000  0.000  0.000  0.000  0.001  0.000  0.000  0.002  0.042
tot    0.490  0.090  0.007  0.090  0.000  0.000  0.002  0.000  0.000  0.003  0.000  0.000  0.006  0.000  0.000  0.008  0.696
```

In LAK, on a 8×8×3 mesh, the Fermi level is at 3.4082 eV. The settings and the last cycles are below, and then, as a sample of VASP's projections, those of the highest filled band at the first k-point. The atoms are 18 O, 8 Cd, 4 Bi, in that order.

```
ENCUT = 500
ISMEAR = 0
SIGMA = 0.1
METAGGA = LAK
LORBIT = 1
RWIGS = 0.85 1.44 1.45

       N       E                     dE             d eps       ncg     rms          rms(c)
DAV:   7     0.331826423689E+03    0.85135E-04   -0.35700E-04 11236   0.126E-01    0.440E-02
DAV:   8     0.331826448043E+03    0.24354E-04   -0.89935E-05  6700   0.537E-02
   1 F= 0.33182645E+03 E0= 0.33182660E+03  d E =-.305100E-03

band   136 # energy    3.08633996 # occ.  1.99999468
ion      s     py     pz     px    dxy    dyz    dz2    dxz  x2-y2  fy3x2   fxyz   fyz2    fz3   fxz2   fzx2    fx3    tot
    1  0.000  0.036  0.000  0.016  0.000  0.000  0.000  0.000  0.000  0.000  0.000  0.000  0.000  0.000  0.000  0.000  0.052
    2  0.000  0.044  0.000  0.009  0.000  0.000  0.000  0.000  0.000  0.000  0.000  0.000  0.000  0.000  0.000  0.000  0.053
    3  0.000  0.029  0.000  0.009  0.000  0.000  0.000  0.000  0.000  0.000  0.000  0.000  0.000  0.000  0.000  0.000  0.038
    4  0.000  0.036  0.000  0.016  0.000  0.000  0.000  0.000  0.000  0.000  0.000  0.000  0.000  0.000  0.000  0.000  0.052
    5  0.000  0.044  0.000  0.009  0.000  0.000  0.000  0.000  0.000  0.000  0.000  0.000  0.000  0.000  0.000  0.000  0.053
    6  0.000  0.029  0.000  0.009  0.000  0.000  0.000  0.000  0.000  0.000  0.000  0.000  0.000  0.000  0.000  0.000  0.038
    7  0.000  0.008  0.019  0.003  0.000  0.000  0.000  0.000  0.000  0.000  0.000  0.000  0.000  0.000  0.000  0.000  0.030
    8  0.000  0.007  0.000  0.009  0.000  0.000  0.000  0.000  0.000  0.000  0.000  0.000  0.000  0.000  0.000  0.000  0.016
    9  0.000  0.014  0.020  0.007  0.000  0.000  0.000  0.000  0.000  0.000  0.000  0.000  0.000  0.000  0.000  0.000  0.040
   10  0.000  0.009  0.018  0.002  0.000  0.000  0.000  0.000  0.000  0.000  0.000  0.000  0.000  0.000  0.000  0.000  0.028
   11  0.000  0.016  0.000  0.000  0.000  0.000  0.000  0.000  0.000  0.000  0.000  0.000  0.000  0.000  0.000  0.000  0.017
   12  0.000  0.017  0.021  0.003  0.000  0.000  0.000  0.000  0.000  0.000  0.000  0.000  0.000  0.000  0.000  0.000  0.041
   13  0.000  0.008  0.019  0.003  0.000  0.000  0.000  0.000  0.000  0.000  0.000  0.000  0.000  0.000  0.000  0.000  0.030
   14  0.000  0.007  0.000  0.009  0.000  0.000  0.000  0.000  0.000  0.000  0.000  0.000  0.000  0.000  0.000  0.000  0.016
   15  0.000  0.014  0.020  0.007  0.000  0.000  0.000  0.000  0.000  0.000  0.000  0.000  0.000  0.000  0.000  0.000  0.040
   16  0.000  0.009  0.018  0.002  0.000  0.000  0.000  0.000  0.000  0.000  0.000  0.000  0.000  0.000  0.000  0.000  0.028
   17  0.000  0.016  0.000  0.000  0.000  0.000  0.000  0.000  0.000  0.000  0.000  0.000  0.000  0.000  0.000  0.000  0.017
   18  0.000  0.017  0.021  0.003  0.000  0.000  0.000  0.000  0.000  0.000  0.000  0.000  0.000  0.000  0.000  0.000  0.041
   19  0.000  0.000  0.000  0.000  0.001  0.000  0.000  0.001  0.004  0.000  0.000  0.000  0.000  0.000  0.000  0.000  0.007
   20  0.000  0.000  0.000  0.000  0.004  0.002  0.000  0.000  0.000  0.000  0.000  0.000  0.000  0.000  0.000  0.000  0.007
   21  0.000  0.000  0.000  0.000  0.001  0.000  0.000  0.001  0.004  0.000  0.000  0.000  0.000  0.000  0.000  0.000  0.007
   22  0.000  0.000  0.000  0.000  0.016  0.007  0.000  0.003  0.002  0.000  0.000  0.000  0.000  0.000  0.000  0.000  0.028
   23  0.000  0.000  0.000  0.000  0.004  0.002  0.000  0.000  0.000  0.000  0.000  0.000  0.000  0.000  0.000  0.000  0.007
   24  0.000  0.000  0.000  0.000  0.010  0.009  0.000  0.002  0.007  0.000  0.000  0.000  0.000  0.000  0.000  0.000  0.028
   25  0.000  0.000  0.000  0.000  0.010  0.009  0.000  0.002  0.007  0.000  0.000  0.000  0.000  0.000  0.000  0.000  0.028
   26  0.000  0.000  0.000  0.000  0.016  0.007  0.000  0.003  0.002  0.000  0.000  0.000  0.000  0.000  0.000  0.000  0.028
   27  0.000  0.000  0.000  0.000  0.001  0.000  0.000  0.000  0.000  0.000  0.000  0.000  0.000  0.000  0.000  0.000  0.003
   28  0.000  0.001  0.000  0.000  0.001  0.001  0.000  0.000  0.000  0.000  0.000  0.000  0.000  0.000  0.000  0.000  0.003
   29  0.000  0.000  0.000  0.000  0.001  0.000  0.000  0.000  0.000  0.000  0.000  0.000  0.000  0.000  0.000  0.000  0.003
   30  0.000  0.001  0.000  0.000  0.001  0.001  0.000  0.000  0.000  0.000  0.000  0.000  0.000  0.000  0.000  0.000  0.003
tot    0.000  0.363  0.154  0.118  0.065  0.037  0.000  0.013  0.026  0.000  0.002  0.001  0.000  0.001  0.002  0.000  0.783
```

The filled states of r²SCAN, per eV and atom, summed from VASP's projections with a Gaussian of standard deviation 0.15 eV, and the two spectra in barns per eV and atom, are below. Rows with next to no filled states are left out.

| Binding energy (eV) | O s | O p | Cd s | Cd p | Cd d | Cd f | Bi s | Bi p | Bi d | Bi f | At 1.5 keV | At 6 keV |
| --- | --- | --- | --- | --- | --- | --- | --- | --- | --- | --- | --- | --- |
| -0.2 | 0.000 | 0.004 | 0.000 | 0.000 | 0.001 | 0.000 | 0.000 | 0.000 | 0.000 | 0.000 | 32.2 | 0.452 |
| 0.0 | 0.000 | 0.081 | 0.000 | 0.001 | 0.016 | 0.000 | 0.000 | 0.000 | 0.001 | 0.001 | 114 | 1.62 |
| 0.2 | 0.001 | 0.398 | 0.001 | 0.003 | 0.079 | 0.002 | 0.000 | 0.001 | 0.005 | 0.003 | 249 | 3.64 |
| 0.4 | 0.002 | 0.676 | 0.001 | 0.006 | 0.129 | 0.004 | 0.000 | 0.003 | 0.010 | 0.007 | 358 | 5.48 |
| 0.6 | 0.003 | 0.611 | 0.002 | 0.007 | 0.109 | 0.003 | 0.000 | 0.004 | 0.012 | 0.007 | 379 | 6.2 |
| 0.8 | 0.004 | 0.528 | 0.002 | 0.010 | 0.083 | 0.003 | 0.001 | 0.006 | 0.013 | 0.006 | 346 | 6.22 |
| 1.0 | 0.004 | 0.552 | 0.003 | 0.015 | 0.063 | 0.005 | 0.001 | 0.006 | 0.015 | 0.006 | 314 | 6.3 |
| 1.2 | 0.004 | 0.642 | 0.004 | 0.022 | 0.050 | 0.007 | 0.001 | 0.007 | 0.019 | 0.007 | 299 | 6.57 |
| 1.4 | 0.003 | 0.650 | 0.005 | 0.027 | 0.048 | 0.007 | 0.001 | 0.008 | 0.019 | 0.008 | 292 | 6.72 |
| 1.6 | 0.004 | 0.567 | 0.006 | 0.029 | 0.048 | 0.005 | 0.001 | 0.009 | 0.016 | 0.008 | 279 | 6.58 |
| 1.8 | 0.004 | 0.494 | 0.008 | 0.030 | 0.045 | 0.004 | 0.001 | 0.010 | 0.013 | 0.008 | 259 | 6.28 |
| 2.0 | 0.005 | 0.428 | 0.010 | 0.029 | 0.039 | 0.004 | 0.001 | 0.012 | 0.011 | 0.007 | 239 | 6.01 |
| 2.2 | 0.005 | 0.394 | 0.013 | 0.028 | 0.035 | 0.003 | 0.001 | 0.014 | 0.010 | 0.006 | 222 | 5.8 |
| 2.4 | 0.006 | 0.332 | 0.017 | 0.022 | 0.035 | 0.003 | 0.001 | 0.013 | 0.009 | 0.005 | 205 | 5.48 |
| 2.6 | 0.006 | 0.247 | 0.018 | 0.016 | 0.032 | 0.002 | 0.001 | 0.010 | 0.008 | 0.003 | 186 | 5.05 |
| 2.8 | 0.005 | 0.173 | 0.018 | 0.010 | 0.027 | 0.001 | 0.001 | 0.010 | 0.006 | 0.003 | 185 | 5.11 |
| 3.0 | 0.008 | 0.232 | 0.030 | 0.011 | 0.043 | 0.002 | 0.001 | 0.023 | 0.004 | 0.004 | 224 | 6.22 |
| 3.2 | 0.010 | 0.309 | 0.035 | 0.014 | 0.064 | 0.002 | 0.001 | 0.043 | 0.005 | 0.005 | 280 | 7.74 |
| 3.4 | 0.010 | 0.293 | 0.027 | 0.013 | 0.074 | 0.002 | 0.001 | 0.052 | 0.005 | 0.004 | 325 | 8.78 |
| 3.6 | 0.010 | 0.279 | 0.025 | 0.013 | 0.085 | 0.002 | 0.001 | 0.056 | 0.005 | 0.003 | 356 | 9.39 |
| 3.8 | 0.008 | 0.259 | 0.028 | 0.013 | 0.093 | 0.002 | 0.001 | 0.056 | 0.005 | 0.003 | 385 | 9.94 |
| 4.0 | 0.007 | 0.264 | 0.035 | 0.013 | 0.111 | 0.002 | 0.001 | 0.060 | 0.005 | 0.003 | 407 | 10.3 |
| 4.2 | 0.007 | 0.253 | 0.037 | 0.012 | 0.113 | 0.002 | 0.002 | 0.059 | 0.004 | 0.002 | 386 | 9.75 |
| 4.4 | 0.005 | 0.191 | 0.030 | 0.009 | 0.087 | 0.001 | 0.001 | 0.047 | 0.003 | 0.002 | 295 | 7.48 |
| 4.6 | 0.002 | 0.076 | 0.012 | 0.003 | 0.035 | 0.001 | 0.001 | 0.020 | 0.001 | 0.001 | 164 | 4.19 |
| 4.8 | 0.000 | 0.009 | 0.001 | 0.000 | 0.004 | 0.000 | 0.000 | 0.002 | 0.000 | 0.000 | 60.8 | 1.56 |
| 5.4 | 0.000 | 0.001 | 0.000 | 0.000 | 0.017 | 0.000 | 0.001 | 0.000 | 0.000 | 0.000 | 455 | 5.71 |
| 5.6 | 0.004 | 0.008 | 0.000 | 0.000 | 0.292 | 0.000 | 0.005 | 0.001 | 0.000 | 0.000 | 1590 | 19.8 |
| 5.8 | 0.012 | 0.035 | 0.002 | 0.001 | 1.378 | 0.000 | 0.014 | 0.003 | 0.001 | 0.001 | 3480 | 43.2 |
| 6.0 | 0.014 | 0.071 | 0.004 | 0.002 | 2.347 | 0.000 | 0.016 | 0.006 | 0.003 | 0.001 | 5100 | 63.3 |
| 6.2 | 0.011 | 0.107 | 0.007 | 0.003 | 2.283 | 0.000 | 0.013 | 0.008 | 0.004 | 0.001 | 5540 | 68.9 |
| 6.4 | 0.006 | 0.146 | 0.008 | 0.004 | 1.889 | 0.000 | 0.008 | 0.014 | 0.004 | 0.001 | 5060 | 63.2 |
| 6.6 | 0.003 | 0.188 | 0.007 | 0.005 | 1.746 | 0.000 | 0.004 | 0.026 | 0.003 | 0.001 | 4110 | 51.7 |
| 6.8 | 0.001 | 0.143 | 0.005 | 0.003 | 1.063 | 0.000 | 0.002 | 0.025 | 0.002 | 0.000 | 2700 | 34.2 |
| 7.0 | 0.000 | 0.037 | 0.001 | 0.001 | 0.243 | 0.000 | 0.000 | 0.007 | 0.000 | 0.000 | 1240 | 15.9 |
| 7.2 | 0.000 | 0.002 | 0.000 | 0.000 | 0.014 | 0.000 | 0.000 | 0.000 | 0.000 | 0.000 | 364 | 4.67 |
| 8.4 | 0.000 | 0.000 | 0.000 | 0.000 | 0.000 | 0.000 | 0.001 | 0.000 | 0.000 | 0.000 | 21 | 1.02 |
| 8.6 | 0.005 | 0.008 | 0.001 | 0.000 | 0.003 | 0.000 | 0.019 | 0.000 | 0.000 | 0.000 | 73.4 | 3.54 |
| 8.8 | 0.029 | 0.048 | 0.003 | 0.002 | 0.020 | 0.001 | 0.110 | 0.000 | 0.000 | 0.000 | 144 | 6.94 |
| 9.0 | 0.032 | 0.053 | 0.003 | 0.002 | 0.024 | 0.001 | 0.122 | 0.000 | 0.000 | 0.000 | 173 | 8.5 |
| 9.2 | 0.013 | 0.026 | 0.001 | 0.001 | 0.010 | 0.000 | 0.067 | 0.000 | 0.000 | 0.000 | 169 | 8.66 |
| 9.4 | 0.024 | 0.056 | 0.002 | 0.002 | 0.019 | 0.000 | 0.155 | 0.000 | 0.000 | 0.000 | 164 | 8.8 |
| 9.6 | 0.015 | 0.037 | 0.001 | 0.001 | 0.013 | 0.000 | 0.103 | 0.000 | 0.000 | 0.000 | 125 | 6.79 |
| 9.8 | 0.002 | 0.005 | 0.000 | 0.000 | 0.002 | 0.000 | 0.013 | 0.000 | 0.000 | 0.000 | 57.5 | 3.13 |
| 16.4 | 0.001 | 0.000 | 0.000 | 0.000 | 0.000 | 0.000 | 0.000 | 0.000 | 0.000 | 0.000 | 64 | 1.73 |
| 16.6 | 0.050 | 0.000 | 0.000 | 0.001 | 0.001 | 0.000 | 0.000 | 0.000 | 0.007 | 0.000 | 237 | 6.41 |
| 16.8 | 0.343 | 0.000 | 0.002 | 0.004 | 0.007 | 0.001 | 0.000 | 0.001 | 0.051 | 0.001 | 503 | 13.6 |
| 17.0 | 0.462 | 0.000 | 0.002 | 0.005 | 0.010 | 0.001 | 0.000 | 0.003 | 0.066 | 0.001 | 670 | 17.9 |
| 17.2 | 0.389 | 0.000 | 0.002 | 0.004 | 0.007 | 0.001 | 0.000 | 0.010 | 0.041 | 0.001 | 670 | 17.7 |
| 17.4 | 0.420 | 0.001 | 0.003 | 0.005 | 0.007 | 0.001 | 0.000 | 0.014 | 0.039 | 0.002 | 590 | 15.2 |
| 17.6 | 0.248 | 0.001 | 0.002 | 0.002 | 0.004 | 0.001 | 0.002 | 0.009 | 0.016 | 0.002 | 525 | 13 |
| 17.8 | 0.416 | 0.001 | 0.002 | 0.004 | 0.007 | 0.001 | 0.004 | 0.017 | 0.011 | 0.004 | 560 | 13.3 |
| 18.0 | 0.592 | 0.002 | 0.004 | 0.006 | 0.009 | 0.001 | 0.007 | 0.025 | 0.010 | 0.006 | 601 | 14.1 |
| 18.2 | 0.425 | 0.002 | 0.005 | 0.004 | 0.005 | 0.001 | 0.020 | 0.015 | 0.008 | 0.004 | 506 | 12.2 |
| 18.4 | 0.213 | 0.002 | 0.003 | 0.002 | 0.002 | 0.000 | 0.023 | 0.004 | 0.005 | 0.002 | 315 | 7.86 |
| 18.6 | 0.065 | 0.001 | 0.001 | 0.001 | 0.000 | 0.000 | 0.008 | 0.001 | 0.002 | 0.001 | 145 | 3.76 |
| 18.8 | 0.008 | 0.000 | 0.000 | 0.000 | 0.000 | 0.000 | 0.001 | 0.000 | 0.000 | 0.000 | 56.4 | 1.52 |
| 19.0 | 0.007 | 0.000 | 0.000 | 0.000 | 0.000 | 0.000 | 0.001 | 0.000 | 0.000 | 0.000 | 56.5 | 1.6 |
| 19.2 | 0.080 | 0.001 | 0.001 | 0.001 | 0.001 | 0.000 | 0.016 | 0.001 | 0.001 | 0.000 | 120 | 3.43 |
| 19.4 | 0.196 | 0.003 | 0.002 | 0.002 | 0.002 | 0.000 | 0.040 | 0.002 | 0.002 | 0.000 | 166 | 4.77 |
| 19.6 | 0.100 | 0.001 | 0.001 | 0.001 | 0.001 | 0.000 | 0.021 | 0.001 | 0.001 | 0.000 | 129 | 3.7 |
| 19.8 | 0.011 | 0.000 | 0.000 | 0.000 | 0.000 | 0.000 | 0.002 | 0.000 | 0.000 | 0.000 | 55.5 | 1.6 |
| 22.0 | 0.000 | 0.000 | 0.000 | 0.000 | 0.000 | 0.000 | 0.000 | 0.000 | 0.002 | 0.000 | 433 | 17.6 |
| 22.2 | 0.000 | 0.000 | 0.000 | 0.000 | 0.000 | 0.000 | 0.000 | 0.000 | 0.117 | 0.000 | 1770 | 72.1 |
| 22.4 | 0.004 | 0.001 | 0.000 | 0.000 | 0.000 | 0.000 | 0.000 | 0.000 | 1.041 | 0.000 | 4120 | 168 |
| 22.6 | 0.012 | 0.003 | 0.000 | 0.000 | 0.000 | 0.000 | 0.000 | 0.000 | 1.816 | 0.000 | 5860 | 238 |
| 22.8 | 0.034 | 0.006 | 0.000 | 0.000 | 0.000 | 0.000 | 0.000 | 0.001 | 1.339 | 0.000 | 5840 | 237 |
| 23.0 | 0.062 | 0.009 | 0.000 | 0.000 | 0.000 | 0.000 | 0.000 | 0.001 | 1.213 | 0.000 | 4640 | 188 |
| 23.2 | 0.042 | 0.005 | 0.000 | 0.000 | 0.000 | 0.000 | 0.000 | 0.000 | 0.648 | 0.000 | 2860 | 116 |
| 23.4 | 0.007 | 0.001 | 0.000 | 0.000 | 0.000 | 0.000 | 0.000 | 0.000 | 0.101 | 0.000 | 1200 | 48.6 |
| 23.6 | 0.000 | 0.000 | 0.000 | 0.000 | 0.000 | 0.000 | 0.000 | 0.000 | 0.003 | 0.000 | 309 | 12.5 |

The peaks at 1.5 keV are below. A peak's place in LAK is the energy that has the same share of the electrons above it.

| Phase | Binding energy (eV) | In LAK (eV) | Height (b/eV per atom) | Made of |
| --- | --- | --- | --- | --- |
| Cd4Bi2O9 | 4.0 ± <0.1 | 4.0 | 407 | Cd d 66%, Bi p 13% |
| Cd4Bi2O9 | 6.2 ± 0.1 | 6.3 | 5540 | Cd d 99% |
| Cd4Bi2O9 | 17.1 ± 0.5 | 17.6 | 686 | O s 64%, Bi d 31% |
| Cd4Bi2O9 | 22.7 ± 0.3 | 23.0 | 6050 | Bi d 100% |

### Cd2PbO4, a competing phase

In r²SCAN, on a 8×5×3 mesh, the highest filled level is at 3.6173 eV. The settings and the last cycles are below, and then, as a sample of VASP's projections, those of the highest filled band at the first k-point. The atoms are 8 O, 4 Cd, 2 Pb, in that order.

```
ENCUT = 500
ISMEAR = 0
SIGMA = 0.03
METAGGA = R2SCAN
LORBIT = 1
RWIGS = 0.85 1.44 1.45

       N       E                     dE             d eps       ncg     rms          rms(c)
DAV:   6    -0.257081464857E+03   -0.62090E-05   -0.28196E-04  6784   0.178E-01    0.391E-02
DAV:   7    -0.257081453689E+03    0.11168E-04   -0.17690E-05  3504   0.537E-02
   1 F= -.25708145E+03 E0= -.25708145E+03  d E =-.255364E-11

band    64 # energy    3.49468275 # occ.  2.00000000
ion      s     py     pz     px    dxy    dyz    dz2    dxz  x2-y2  fy3x2   fxyz   fyz2    fz3   fxz2   fzx2    fx3    tot
    1  0.000  0.000  0.156  0.000  0.000  0.000  0.000  0.000  0.000  0.000  0.000  0.000  0.000  0.000  0.000  0.000  0.157
    2  0.000  0.000  0.000  0.000  0.000  0.000  0.000  0.000  0.000  0.000  0.000  0.000  0.000  0.000  0.000  0.000  0.000
    3  0.000  0.000  0.000  0.000  0.000  0.000  0.000  0.000  0.000  0.000  0.000  0.000  0.000  0.000  0.000  0.000  0.000
    4  0.000  0.000  0.156  0.000  0.000  0.000  0.000  0.000  0.000  0.000  0.000  0.000  0.000  0.000  0.000  0.000  0.157
    5  0.000  0.000  0.156  0.000  0.000  0.000  0.000  0.000  0.000  0.000  0.000  0.000  0.000  0.000  0.000  0.000  0.157
    6  0.000  0.000  0.000  0.000  0.000  0.000  0.000  0.000  0.000  0.000  0.000  0.000  0.000  0.000  0.000  0.000  0.000
    7  0.000  0.000  0.000  0.000  0.000  0.000  0.000  0.000  0.000  0.000  0.000  0.000  0.000  0.000  0.000  0.000  0.000
    8  0.000  0.000  0.156  0.000  0.000  0.000  0.000  0.000  0.000  0.000  0.000  0.000  0.000  0.000  0.000  0.000  0.157
    9  0.000  0.000  0.000  0.000  0.000  0.004  0.000  0.033  0.000  0.000  0.002  0.000  0.000  0.000  0.001  0.000  0.040
   10  0.000  0.000  0.000  0.000  0.000  0.004  0.000  0.033  0.000  0.000  0.002  0.000  0.000  0.000  0.001  0.000  0.040
   11  0.000  0.000  0.000  0.000  0.000  0.004  0.000  0.033  0.000  0.000  0.002  0.000  0.000  0.000  0.001  0.000  0.040
   12  0.000  0.000  0.000  0.000  0.000  0.004  0.000  0.033  0.000  0.000  0.002  0.000  0.000  0.000  0.001  0.000  0.040
   13  0.000  0.000  0.000  0.000  0.000  0.003  0.000  0.001  0.000  0.000  0.000  0.000  0.000  0.000  0.000  0.000  0.004
   14  0.000  0.000  0.000  0.000  0.000  0.003  0.000  0.001  0.000  0.000  0.000  0.000  0.000  0.000  0.000  0.000  0.004
tot    0.000  0.000  0.628  0.000  0.000  0.023  0.000  0.134  0.000  0.000  0.006  0.000  0.000  0.000  0.004  0.000  0.795
```

In LAK, on a 8×5×3 mesh, the highest filled level is at 3.8502 eV. The settings and the last cycles are below, and then, as a sample of VASP's projections, those of the highest filled band at the first k-point. The atoms are 8 O, 4 Cd, 2 Pb, in that order.

```
ENCUT = 500
ISMEAR = 0
SIGMA = 0.03
METAGGA = LAK
LORBIT = 1
RWIGS = 0.85 1.44 1.45

       N       E                     dE             d eps       ncg     rms          rms(c)
DAV:   8     0.172571166221E+03    0.26573E-04   -0.22245E-05  3664   0.653E-02    0.707E-03
DAV:   9     0.172571169714E+03    0.34937E-05   -0.95085E-06  3056   0.426E-02
   1 F= 0.17257117E+03 E0= 0.17257117E+03  d E =-.162337E-31

band    64 # energy    3.71704281 # occ.  2.00000000
ion      s     py     pz     px    dxy    dyz    dz2    dxz  x2-y2  fy3x2   fxyz   fyz2    fz3   fxz2   fzx2    fx3    tot
    1  0.000  0.000  0.157  0.000  0.000  0.000  0.000  0.000  0.000  0.000  0.000  0.000  0.000  0.000  0.000  0.000  0.157
    2  0.000  0.000  0.000  0.000  0.000  0.000  0.000  0.000  0.000  0.000  0.000  0.000  0.000  0.000  0.000  0.000  0.000
    3  0.000  0.000  0.000  0.000  0.000  0.000  0.000  0.000  0.000  0.000  0.000  0.000  0.000  0.000  0.000  0.000  0.000
    4  0.000  0.000  0.157  0.000  0.000  0.000  0.000  0.000  0.000  0.000  0.000  0.000  0.000  0.000  0.000  0.000  0.157
    5  0.000  0.000  0.157  0.000  0.000  0.000  0.000  0.000  0.000  0.000  0.000  0.000  0.000  0.000  0.000  0.000  0.157
    6  0.000  0.000  0.000  0.000  0.000  0.000  0.000  0.000  0.000  0.000  0.000  0.000  0.000  0.000  0.000  0.000  0.000
    7  0.000  0.000  0.000  0.000  0.000  0.000  0.000  0.000  0.000  0.000  0.000  0.000  0.000  0.000  0.000  0.000  0.000
    8  0.000  0.000  0.157  0.000  0.000  0.000  0.000  0.000  0.000  0.000  0.000  0.000  0.000  0.000  0.000  0.000  0.157
    9  0.000  0.000  0.000  0.000  0.000  0.004  0.000  0.032  0.000  0.000  0.002  0.000  0.000  0.000  0.001  0.000  0.039
   10  0.000  0.000  0.000  0.000  0.000  0.004  0.000  0.032  0.000  0.000  0.002  0.000  0.000  0.000  0.001  0.000  0.039
   11  0.000  0.000  0.000  0.000  0.000  0.004  0.000  0.032  0.000  0.000  0.002  0.000  0.000  0.000  0.001  0.000  0.039
   12  0.000  0.000  0.000  0.000  0.000  0.004  0.000  0.032  0.000  0.000  0.002  0.000  0.000  0.000  0.001  0.000  0.039
   13  0.000  0.000  0.000  0.000  0.000  0.003  0.000  0.001  0.000  0.000  0.000  0.000  0.000  0.000  0.000  0.000  0.004
   14  0.000  0.000  0.000  0.000  0.000  0.003  0.000  0.001  0.000  0.000  0.000  0.000  0.000  0.000  0.000  0.000  0.004
tot    0.000  0.000  0.629  0.000  0.000  0.023  0.000  0.129  0.000  0.000  0.006  0.000  0.000  0.000  0.004  0.000  0.791
```

The filled states of r²SCAN, per eV and atom, summed from VASP's projections with a Gaussian of standard deviation 0.15 eV, and the two spectra in barns per eV and atom, are below. Rows with next to no filled states are left out.

| Binding energy (eV) | O s | O p | Cd s | Cd p | Cd d | Cd f | Pb s | Pb p | Pb d | Pb f | At 1.5 keV | At 6 keV |
| --- | --- | --- | --- | --- | --- | --- | --- | --- | --- | --- | --- | --- |
| -0.2 | 0.000 | 0.010 | 0.000 | 0.000 | 0.002 | 0.000 | 0.000 | 0.000 | 0.000 | 0.000 | 39.8 | 0.629 |
| 0.0 | 0.000 | 0.113 | 0.000 | 0.000 | 0.020 | 0.001 | 0.000 | 0.000 | 0.002 | 0.001 | 131 | 2.2 |
| 0.2 | 0.001 | 0.491 | 0.001 | 0.003 | 0.076 | 0.006 | 0.000 | 0.001 | 0.014 | 0.003 | 273 | 4.84 |
| 0.4 | 0.001 | 0.830 | 0.002 | 0.007 | 0.111 | 0.009 | 0.001 | 0.002 | 0.030 | 0.005 | 375 | 7.03 |
| 0.6 | 0.002 | 0.693 | 0.002 | 0.012 | 0.078 | 0.007 | 0.001 | 0.002 | 0.027 | 0.004 | 376 | 7.49 |
| 0.8 | 0.002 | 0.587 | 0.002 | 0.017 | 0.056 | 0.006 | 0.001 | 0.004 | 0.023 | 0.005 | 331 | 6.98 |
| 1.0 | 0.003 | 0.583 | 0.003 | 0.022 | 0.053 | 0.005 | 0.001 | 0.006 | 0.021 | 0.006 | 297 | 6.5 |
| 1.2 | 0.003 | 0.543 | 0.003 | 0.025 | 0.049 | 0.005 | 0.000 | 0.008 | 0.018 | 0.007 | 270 | 6 |
| 1.4 | 0.003 | 0.459 | 0.004 | 0.026 | 0.044 | 0.004 | 0.000 | 0.010 | 0.012 | 0.007 | 240 | 5.42 |
| 1.6 | 0.004 | 0.408 | 0.006 | 0.027 | 0.040 | 0.003 | 0.001 | 0.012 | 0.010 | 0.006 | 214 | 4.94 |
| 1.8 | 0.004 | 0.327 | 0.006 | 0.025 | 0.033 | 0.003 | 0.001 | 0.011 | 0.008 | 0.004 | 196 | 4.7 |
| 2.0 | 0.004 | 0.303 | 0.007 | 0.024 | 0.034 | 0.002 | 0.001 | 0.015 | 0.006 | 0.004 | 199 | 4.99 |
| 2.2 | 0.006 | 0.349 | 0.010 | 0.023 | 0.042 | 0.002 | 0.001 | 0.029 | 0.006 | 0.006 | 220 | 5.77 |
| 2.4 | 0.007 | 0.378 | 0.013 | 0.019 | 0.048 | 0.002 | 0.001 | 0.043 | 0.006 | 0.007 | 243 | 6.57 |
| 2.6 | 0.008 | 0.345 | 0.017 | 0.019 | 0.052 | 0.002 | 0.001 | 0.041 | 0.006 | 0.005 | 260 | 7.07 |
| 2.8 | 0.009 | 0.322 | 0.025 | 0.019 | 0.056 | 0.002 | 0.002 | 0.036 | 0.005 | 0.005 | 275 | 7.42 |
| 3.0 | 0.010 | 0.303 | 0.033 | 0.018 | 0.063 | 0.002 | 0.002 | 0.033 | 0.006 | 0.004 | 288 | 7.75 |
| 3.2 | 0.010 | 0.294 | 0.038 | 0.018 | 0.064 | 0.002 | 0.002 | 0.032 | 0.006 | 0.003 | 297 | 8.1 |
| 3.4 | 0.008 | 0.275 | 0.045 | 0.015 | 0.062 | 0.002 | 0.002 | 0.032 | 0.006 | 0.003 | 308 | 8.55 |
| 3.6 | 0.008 | 0.291 | 0.057 | 0.014 | 0.071 | 0.002 | 0.002 | 0.034 | 0.007 | 0.003 | 325 | 9.03 |
| 3.8 | 0.006 | 0.284 | 0.057 | 0.014 | 0.082 | 0.002 | 0.002 | 0.037 | 0.007 | 0.003 | 319 | 8.74 |
| 4.0 | 0.004 | 0.216 | 0.043 | 0.012 | 0.072 | 0.001 | 0.001 | 0.030 | 0.005 | 0.001 | 256 | 6.86 |
| 4.2 | 0.002 | 0.085 | 0.015 | 0.006 | 0.029 | 0.000 | 0.000 | 0.013 | 0.002 | 0.000 | 147 | 3.89 |
| 4.4 | 0.000 | 0.012 | 0.002 | 0.001 | 0.004 | 0.000 | 0.000 | 0.002 | 0.000 | 0.000 | 56.1 | 1.47 |
| 4.6 | 0.000 | 0.001 | 0.000 | 0.000 | 0.000 | 0.000 | 0.000 | 0.000 | 0.000 | 0.000 | 13.4 | 0.35 |
| 5.2 | 0.000 | 0.000 | 0.000 | 0.000 | 0.002 | 0.000 | 0.001 | 0.000 | 0.000 | 0.000 | 82.9 | 1.37 |
| 5.4 | 0.003 | 0.006 | 0.001 | 0.000 | 0.042 | 0.000 | 0.010 | 0.000 | 0.000 | 0.000 | 345 | 5.41 |
| 5.6 | 0.012 | 0.028 | 0.002 | 0.001 | 0.236 | 0.000 | 0.046 | 0.001 | 0.001 | 0.000 | 1020 | 14.8 |
| 5.8 | 0.019 | 0.045 | 0.003 | 0.002 | 0.662 | 0.000 | 0.065 | 0.002 | 0.002 | 0.001 | 2330 | 31.4 |
| 6.0 | 0.016 | 0.049 | 0.002 | 0.002 | 1.595 | 0.000 | 0.041 | 0.002 | 0.003 | 0.001 | 4120 | 52.9 |
| 6.2 | 0.014 | 0.073 | 0.004 | 0.004 | 2.523 | 0.000 | 0.029 | 0.003 | 0.004 | 0.001 | 5510 | 69.3 |
| 6.4 | 0.010 | 0.099 | 0.006 | 0.005 | 2.289 | 0.000 | 0.029 | 0.005 | 0.004 | 0.001 | 5760 | 72.2 |
| 6.6 | 0.006 | 0.125 | 0.008 | 0.005 | 1.970 | 0.000 | 0.021 | 0.007 | 0.004 | 0.001 | 5180 | 64.9 |
| 6.8 | 0.004 | 0.138 | 0.010 | 0.005 | 1.792 | 0.000 | 0.011 | 0.009 | 0.003 | 0.001 | 4080 | 51.4 |
| 7.0 | 0.003 | 0.079 | 0.006 | 0.002 | 0.863 | 0.000 | 0.012 | 0.006 | 0.002 | 0.000 | 2570 | 33.6 |
| 7.2 | 0.008 | 0.053 | 0.003 | 0.001 | 0.233 | 0.000 | 0.054 | 0.001 | 0.001 | 0.000 | 1300 | 19.5 |
| 7.4 | 0.014 | 0.085 | 0.003 | 0.002 | 0.178 | 0.001 | 0.116 | 0.001 | 0.002 | 0.000 | 677 | 13.4 |
| 7.6 | 0.011 | 0.070 | 0.002 | 0.001 | 0.129 | 0.000 | 0.100 | 0.000 | 0.001 | 0.000 | 419 | 10 |
| 7.8 | 0.004 | 0.031 | 0.000 | 0.000 | 0.052 | 0.000 | 0.047 | 0.000 | 0.001 | 0.000 | 231 | 5.94 |
| 8.0 | 0.001 | 0.009 | 0.000 | 0.000 | 0.013 | 0.000 | 0.014 | 0.000 | 0.000 | 0.000 | 94.1 | 2.53 |
| 8.2 | 0.000 | 0.001 | 0.000 | 0.000 | 0.001 | 0.000 | 0.002 | 0.000 | 0.000 | 0.000 | 27.1 | 0.758 |
| 13.8 | 0.001 | 0.000 | 0.000 | 0.000 | 0.000 | 0.000 | 0.000 | 0.000 | 0.004 | 0.000 | 92.5 | 3.49 |
| 14.0 | 0.015 | 0.001 | 0.000 | 0.000 | 0.000 | 0.000 | 0.000 | 0.000 | 0.040 | 0.000 | 310 | 11.7 |
| 14.2 | 0.052 | 0.002 | 0.001 | 0.001 | 0.002 | 0.000 | 0.000 | 0.000 | 0.146 | 0.000 | 713 | 27 |
| 14.4 | 0.107 | 0.005 | 0.001 | 0.001 | 0.004 | 0.000 | 0.000 | 0.001 | 0.311 | 0.000 | 1180 | 44.6 |
| 14.6 | 0.121 | 0.007 | 0.001 | 0.002 | 0.005 | 0.000 | 0.000 | 0.001 | 0.380 | 0.000 | 1470 | 55.9 |
| 14.8 | 0.107 | 0.007 | 0.001 | 0.002 | 0.004 | 0.000 | 0.001 | 0.001 | 0.407 | 0.000 | 1460 | 55.7 |
| 15.0 | 0.064 | 0.005 | 0.000 | 0.001 | 0.002 | 0.000 | 0.001 | 0.001 | 0.272 | 0.000 | 1310 | 50.7 |
| 15.2 | 0.013 | 0.001 | 0.000 | 0.000 | 0.000 | 0.000 | 0.000 | 0.000 | 0.123 | 0.000 | 1880 | 74 |
| 15.4 | 0.015 | 0.004 | 0.000 | 0.000 | 0.000 | 0.000 | 0.000 | 0.001 | 0.852 | 0.000 | 3740 | 148 |
| 15.6 | 0.018 | 0.008 | 0.000 | 0.000 | 0.000 | 0.000 | 0.001 | 0.001 | 2.086 | 0.000 | 5250 | 209 |
| 15.8 | 0.007 | 0.005 | 0.000 | 0.000 | 0.000 | 0.000 | 0.000 | 0.000 | 1.315 | 0.000 | 4350 | 173 |
| 16.0 | 0.001 | 0.001 | 0.000 | 0.000 | 0.000 | 0.000 | 0.000 | 0.000 | 0.236 | 0.000 | 2090 | 83.1 |
| 16.2 | 0.000 | 0.000 | 0.000 | 0.000 | 0.000 | 0.000 | 0.000 | 0.000 | 0.011 | 0.000 | 583 | 23.2 |
| 17.0 | 0.001 | 0.000 | 0.000 | 0.000 | 0.000 | 0.000 | 0.000 | 0.000 | 0.000 | 0.000 | 31.1 | 0.653 |
| 17.2 | 0.031 | 0.000 | 0.000 | 0.000 | 0.001 | 0.000 | 0.000 | 0.001 | 0.000 | 0.000 | 128 | 2.71 |
| 17.4 | 0.246 | 0.001 | 0.001 | 0.003 | 0.006 | 0.001 | 0.000 | 0.007 | 0.002 | 0.002 | 315 | 6.75 |
| 17.6 | 0.502 | 0.001 | 0.003 | 0.006 | 0.010 | 0.002 | 0.000 | 0.014 | 0.006 | 0.004 | 497 | 11 |
| 17.8 | 0.440 | 0.001 | 0.004 | 0.005 | 0.006 | 0.001 | 0.001 | 0.014 | 0.013 | 0.004 | 609 | 14.6 |
| 18.0 | 0.398 | 0.002 | 0.003 | 0.003 | 0.004 | 0.001 | 0.004 | 0.013 | 0.038 | 0.003 | 763 | 20.7 |
| 18.2 | 0.464 | 0.003 | 0.003 | 0.004 | 0.006 | 0.001 | 0.012 | 0.008 | 0.124 | 0.002 | 1040 | 30.8 |
| 18.4 | 0.615 | 0.005 | 0.005 | 0.006 | 0.008 | 0.001 | 0.019 | 0.005 | 0.216 | 0.001 | 1220 | 37.8 |
| 18.6 | 0.460 | 0.003 | 0.005 | 0.004 | 0.004 | 0.001 | 0.018 | 0.003 | 0.169 | 0.001 | 1080 | 34 |
| 18.8 | 0.279 | 0.002 | 0.003 | 0.002 | 0.002 | 0.000 | 0.016 | 0.001 | 0.096 | 0.000 | 702 | 22.1 |
| 19.0 | 0.075 | 0.001 | 0.001 | 0.000 | 0.000 | 0.000 | 0.006 | 0.000 | 0.021 | 0.000 | 319 | 10 |
| 19.2 | 0.006 | 0.000 | 0.000 | 0.000 | 0.000 | 0.000 | 0.001 | 0.000 | 0.001 | 0.000 | 94.6 | 2.97 |

The peaks at 1.5 keV are below. A peak's place in LAK is the energy that has the same share of the electrons above it.

| Phase | Binding energy (eV) | In LAK (eV) | Height (b/eV per atom) | Made of |
| --- | --- | --- | --- | --- |
| Cd2PbO4 | 0.5 ± <0.1 | 0.5 | 387 | Cd d 57%, Pb d 25%, O p 14% |
| Cd2PbO4 | 6.3 ± 0.1 | 6.4 | 5780 | Cd d 99% |
| Cd2PbO4 | 15.6 ± 0.2 | 15.8 | 5250 | Pb d 100% |
| Cd2PbO4 | 18.4 ± 0.4 | 18.8 | 1220 | Pb d 51%, O s 45% |

### O2, a competing phase

In r²SCAN, on a 8×7×3 mesh, the highest filled level is at -2.1613 eV. The settings and the last cycles are below, and then, as a sample of VASP's projections, those of the highest filled band of spin up at the first k-point. The atoms are 8 O, in that order.

```
ENCUT = 500
ISMEAR = 0
SIGMA = 0.03
ISPIN = 2
METAGGA = R2SCAN
LORBIT = 1
RWIGS = 0.85

       N       E                     dE             d eps       ncg     rms          rms(c)
DAV:  15    -0.482822373862E+02    0.32711E-04   -0.22770E-05 13600   0.421E-02    0.689E-03
DAV:  16    -0.482822323077E+02    0.50785E-05   -0.39984E-06  9272   0.175E-02
   1 F= -.48282232E+02 E0= -.48282232E+02  d E =-.139278E-24  mag=     8.0000

band    28 # energy   -2.19117503 # occ.  1.00000000
ion      s     py     pz     px    dxy    dyz    dz2    dxz  x2-y2    tot
    1  0.000  0.011  0.040  0.039  0.000  0.000  0.001  0.000  0.000  0.091
    2  0.000  0.009  0.044  0.054  0.000  0.000  0.001  0.000  0.000  0.108
    3  0.000  0.009  0.044  0.055  0.000  0.000  0.001  0.000  0.000  0.109
    4  0.000  0.011  0.040  0.040  0.000  0.000  0.001  0.000  0.000  0.091
    5  0.000  0.009  0.044  0.053  0.000  0.000  0.001  0.000  0.000  0.107
    6  0.000  0.011  0.041  0.039  0.000  0.000  0.001  0.000  0.000  0.091
    7  0.000  0.011  0.039  0.040  0.000  0.000  0.001  0.000  0.000  0.091
    8  0.000  0.009  0.043  0.056  0.000  0.000  0.001  0.000  0.000  0.109
tot    0.000  0.079  0.335  0.375  0.003  0.001  0.005  0.001  0.000  0.799
```

In LAK, on a 8×7×3 mesh, the highest filled level is at -2.2422 eV. The settings and the last cycles are below, and then, as a sample of VASP's projections, those of the highest filled band of spin up at the first k-point. The atoms are 8 O, in that order.

```
ENCUT = 500
ISMEAR = 0
SIGMA = 0.03
ISPIN = 2
METAGGA = LAK
LORBIT = 1
RWIGS = 0.85

       N       E                     dE             d eps       ncg     rms          rms(c)
DAV:  17    -0.385884527787E+02    0.20362E-04   -0.37111E-06 10328   0.256E-02    0.292E-03
DAV:  18    -0.385884497816E+02    0.29970E-05   -0.16338E-06  9700   0.142E-02
   1 F= -.38588450E+02 E0= -.38588450E+02  d E =-.364268E-34  mag=     8.0000

band    28 # energy   -2.27260813 # occ.  1.00000000
ion      s     py     pz     px    dxy    dyz    dz2    dxz  x2-y2    tot
    1  0.000  0.011  0.041  0.039  0.000  0.000  0.001  0.000  0.000  0.092
    2  0.000  0.009  0.043  0.053  0.000  0.000  0.001  0.000  0.000  0.108
    3  0.000  0.009  0.044  0.054  0.000  0.000  0.001  0.000  0.000  0.108
    4  0.000  0.011  0.040  0.039  0.000  0.000  0.001  0.000  0.000  0.091
    5  0.000  0.009  0.044  0.053  0.000  0.000  0.001  0.000  0.000  0.107
    6  0.000  0.011  0.041  0.039  0.000  0.000  0.001  0.000  0.000  0.092
    7  0.000  0.011  0.040  0.040  0.000  0.000  0.001  0.000  0.000  0.091
    8  0.000  0.009  0.043  0.055  0.000  0.000  0.001  0.000  0.000  0.108
tot    0.000  0.080  0.336  0.372  0.003  0.001  0.005  0.001  0.000  0.798
```

The filled states of r²SCAN, per eV and atom, summed from VASP's projections with a Gaussian of standard deviation 0.15 eV, and the two spectra in barns per eV and atom, are below. Rows with next to no filled states are left out.

| Binding energy (eV) | O s | O p | O d | At 1.5 keV | At 6 keV |
| --- | --- | --- | --- | --- | --- |
| -0.4 | 0.000 | 0.004 | 0.000 | 5.72 | 0.0282 |
| -0.2 | 0.000 | 0.099 | 0.001 | 22.2 | 0.11 |
| 0.0 | 0.000 | 0.632 | 0.008 | 52.2 | 0.258 |
| 0.2 | 0.000 | 1.245 | 0.016 | 76.7 | 0.38 |
| 0.4 | 0.001 | 1.077 | 0.014 | 74.2 | 0.368 |
| 0.6 | 0.000 | 0.569 | 0.008 | 49.1 | 0.245 |
| 0.8 | 0.000 | 0.157 | 0.002 | 22.5 | 0.113 |
| 1.0 | 0.000 | 0.017 | 0.000 | 6.96 | 0.0351 |
| 1.2 | 0.000 | 0.001 | 0.000 | 1.4 | 0.00706 |
| 3.8 | 0.000 | 0.015 | 0.000 | 6.87 | 0.0357 |
| 4.0 | 0.000 | 0.159 | 0.004 | 21.3 | 0.113 |
| 4.2 | 0.001 | 0.566 | 0.013 | 42.3 | 0.231 |
| 4.4 | 0.003 | 0.822 | 0.019 | 56.2 | 0.321 |
| 4.6 | 0.004 | 0.634 | 0.015 | 56.1 | 0.343 |
| 4.8 | 0.006 | 0.498 | 0.011 | 49.5 | 0.329 |
| 5.0 | 0.007 | 0.496 | 0.011 | 41.1 | 0.294 |
| 5.2 | 0.004 | 0.257 | 0.006 | 32.3 | 0.275 |
| 5.4 | 0.006 | 0.106 | 0.002 | 36.5 | 0.43 |
| 5.6 | 0.034 | 0.292 | 0.005 | 59.8 | 0.806 |
| 5.8 | 0.058 | 0.492 | 0.008 | 80.9 | 1.11 |
| 6.0 | 0.048 | 0.426 | 0.007 | 80.3 | 1.1 |
| 6.2 | 0.032 | 0.303 | 0.005 | 69.3 | 0.917 |
| 6.4 | 0.023 | 0.263 | 0.004 | 75.8 | 0.923 |
| 6.6 | 0.044 | 0.726 | 0.013 | 110 | 1.22 |
| 6.8 | 0.064 | 1.391 | 0.025 | 138 | 1.43 |
| 7.0 | 0.036 | 1.172 | 0.021 | 125 | 1.2 |
| 7.2 | 0.014 | 0.715 | 0.013 | 91.8 | 0.79 |
| 7.4 | 0.010 | 0.636 | 0.012 | 68.2 | 0.539 |
| 7.6 | 0.011 | 0.633 | 0.011 | 51.5 | 0.396 |
| 7.8 | 0.005 | 0.252 | 0.005 | 30.2 | 0.233 |
| 8.0 | 0.000 | 0.026 | 0.000 | 11.3 | 0.0877 |
| 8.2 | 0.000 | 0.001 | 0.000 | 2.52 | 0.0195 |
| 11.8 | 0.002 | 0.000 | 0.000 | 45.1 | 0.875 |
| 12.0 | 0.057 | 0.008 | 0.000 | 175 | 3.39 |
| 12.2 | 0.374 | 0.056 | 0.003 | 399 | 7.73 |
| 12.4 | 0.717 | 0.108 | 0.005 | 538 | 10.4 |
| 12.6 | 0.444 | 0.067 | 0.003 | 433 | 8.38 |
| 12.8 | 0.087 | 0.013 | 0.001 | 207 | 4.01 |
| 13.0 | 0.004 | 0.001 | 0.000 | 58.8 | 1.14 |
| 14.2 | 0.001 | 0.000 | 0.000 | 39.9 | 0.774 |
| 14.4 | 0.040 | 0.005 | 0.000 | 170 | 3.29 |
| 14.6 | 0.360 | 0.045 | 0.004 | 413 | 8.01 |
| 14.8 | 0.802 | 0.100 | 0.009 | 576 | 11.2 |
| 15.0 | 0.473 | 0.059 | 0.005 | 462 | 8.97 |
| 15.2 | 0.073 | 0.009 | 0.001 | 214 | 4.14 |
| 15.4 | 0.003 | 0.000 | 0.000 | 56.6 | 1.1 |
| 25.4 | 0.003 | 0.001 | 0.000 | 81.4 | 1.57 |
| 25.6 | 0.105 | 0.030 | 0.004 | 294 | 5.66 |
| 25.8 | 0.701 | 0.198 | 0.027 | 579 | 11.1 |
| 26.0 | 0.856 | 0.242 | 0.033 | 623 | 12 |
| 26.2 | 0.196 | 0.055 | 0.008 | 367 | 7.05 |
| 26.4 | 0.009 | 0.002 | 0.000 | 119 | 2.29 |
| 26.8 | 0.003 | 0.001 | 0.000 | 83.3 | 1.61 |
| 27.0 | 0.102 | 0.024 | 0.003 | 298 | 5.75 |
| 27.2 | 0.712 | 0.168 | 0.022 | 595 | 11.5 |
| 27.4 | 0.901 | 0.213 | 0.027 | 648 | 12.5 |
| 27.6 | 0.211 | 0.050 | 0.006 | 385 | 7.43 |
| 27.8 | 0.009 | 0.002 | 0.000 | 125 | 2.41 |

The peaks at 1.5 keV are below. A peak's place in LAK is the energy that has the same share of the electrons above it.

| Phase | Binding energy (eV) | In LAK (eV) | Height (b/eV per atom) | Made of |
| --- | --- | --- | --- | --- |
| O2 | 0.3 ± <0.1 | 0.3 | 79.3 | O p 99% |
| O2 | 4.5 ± <0.1 | 4.5 | 57.6 | O p 93% |
| O2 | 5.9 ± 0.1 | 5.8 | 83.3 | O s 60%, O p 40% |
| O2 | 6.8 ± 0.1 | 6.9 | 138 | O p 63%, O s 37% |
| O2 | 12.4 ± 0.3 | 12.7 | 538 | O s 99% |
| O2 | 14.8 ± 0.5 | 15.3 | 576 | O s 99% |
| O2 | 25.9 ± 0.3 | 26.2 | 648 | O s 98% |
| O2 | 27.3 ± 0.4 | 27.7 | 670 | O s 98% |

### CdF2, a competing phase

In r²SCAN, on a 9×9×9 mesh, the highest filled level is at 0.3651 eV. The settings and the last cycles are below, and then, as a sample of VASP's projections, those of the highest filled band at the first k-point. The atoms are 2 F, 1 Cd, in that order.

```
ENCUT = 500
ISMEAR = 0
SIGMA = 0.03
METAGGA = R2SCAN
LORBIT = 1
RWIGS = 0.85 1.44

       N       E                     dE             d eps       ncg     rms          rms(c)
DAV:   5    -0.337993755703E+02   -0.46177E-04   -0.11493E-04  2136   0.138E-01    0.172E-02
DAV:   6    -0.337993760899E+02   -0.51962E-06   -0.47781E-06  2200   0.336E-02
   1 F= -.33799376E+02 E0= -.33799376E+02  d E =-.446600E-39

band    13 # energy   -0.08066193 # occ.  2.00000000
ion      s     py     pz     px    dxy    dyz    dz2    dxz  x2-y2  fy3x2   fxyz   fyz2    fz3   fxz2   fzx2    fx3    tot
    1  0.000  0.136  0.000  0.137  0.000  0.000  0.000  0.000  0.000  0.000  0.000  0.000  0.000  0.000  0.000  0.000  0.273
    2  0.000  0.136  0.000  0.137  0.000  0.000  0.000  0.000  0.000  0.000  0.000  0.000  0.000  0.000  0.000  0.000  0.273
    3  0.000  0.000  0.000  0.000  0.000  0.162  0.000  0.162  0.000  0.000  0.000  0.000  0.000  0.000  0.000  0.000  0.324
tot    0.000  0.273  0.000  0.273  0.000  0.162  0.000  0.162  0.000  0.000  0.000  0.000  0.000  0.000  0.000  0.000  0.870
```

In LAK, on a 9×9×9 mesh, the highest filled level is at 0.4436 eV. The settings and the last cycles are below, and then, as a sample of VASP's projections, those of the highest filled band at the first k-point. The atoms are 2 F, 1 Cd, in that order.

```
ENCUT = 500
ISMEAR = 0
SIGMA = 0.03
METAGGA = LAK
LORBIT = 1
RWIGS = 0.85 1.44

       N       E                     dE             d eps       ncg     rms          rms(c)
DAV:   7     0.189463678690E+02    0.18262E-04   -0.18442E-06  1680   0.271E-02    0.335E-03
DAV:   8     0.189463693780E+02    0.15091E-05   -0.42293E-07  1400   0.112E-02
   1 F= 0.18946369E+02 E0= 0.18946369E+02  d E =-.227928E-21

band    13 # energy   -0.01301433 # occ.  2.00000000
ion      s     py     pz     px    dxy    dyz    dz2    dxz  x2-y2  fy3x2   fxyz   fyz2    fz3   fxz2   fzx2    fx3    tot
    1  0.000  0.045  0.183  0.045  0.000  0.000  0.000  0.000  0.000  0.000  0.000  0.000  0.000  0.000  0.000  0.000  0.274
    2  0.000  0.045  0.183  0.045  0.000  0.000  0.000  0.000  0.000  0.000  0.000  0.000  0.000  0.000  0.000  0.000  0.274
    3  0.000  0.000  0.000  0.000  0.214  0.053  0.000  0.053  0.000  0.000  0.000  0.000  0.000  0.000  0.000  0.000  0.321
tot    0.000  0.091  0.366  0.091  0.214  0.053  0.000  0.053  0.000  0.000  0.000  0.000  0.000  0.000  0.000  0.000  0.868
```

The filled states of r²SCAN, per eV and atom, summed from VASP's projections with a Gaussian of standard deviation 0.15 eV, and the two spectra in barns per eV and atom, are below. Rows with next to no filled states are left out.

| Binding energy (eV) | F s | F p | Cd s | Cd p | Cd d | Cd f | At 1.5 keV | At 6 keV |
| --- | --- | --- | --- | --- | --- | --- | --- | --- |
| -0.4 | 0.000 | 0.003 | 0.000 | 0.000 | 0.001 | 0.000 | 41.1 | 0.438 |
| -0.2 | 0.000 | 0.084 | 0.000 | 0.000 | 0.016 | 0.000 | 179 | 1.92 |
| 0.0 | 0.000 | 0.531 | 0.000 | 0.000 | 0.109 | 0.001 | 501 | 5.41 |
| 0.2 | 0.000 | 1.335 | 0.000 | 0.002 | 0.324 | 0.005 | 916 | 9.95 |
| 0.4 | 0.001 | 1.896 | 0.001 | 0.003 | 0.476 | 0.014 | 1080 | 11.8 |
| 0.6 | 0.001 | 1.165 | 0.001 | 0.003 | 0.249 | 0.012 | 836 | 9.16 |
| 0.8 | 0.002 | 0.441 | 0.001 | 0.006 | 0.075 | 0.005 | 482 | 5.39 |
| 1.0 | 0.003 | 0.407 | 0.002 | 0.011 | 0.071 | 0.003 | 314 | 3.72 |
| 1.2 | 0.003 | 0.454 | 0.002 | 0.016 | 0.072 | 0.004 | 308 | 3.82 |
| 1.4 | 0.004 | 0.651 | 0.003 | 0.028 | 0.095 | 0.005 | 359 | 4.58 |
| 1.6 | 0.004 | 0.684 | 0.004 | 0.033 | 0.102 | 0.006 | 419 | 5.47 |
| 1.8 | 0.004 | 0.842 | 0.005 | 0.046 | 0.119 | 0.008 | 484 | 6.44 |
| 2.0 | 0.005 | 0.888 | 0.007 | 0.052 | 0.143 | 0.008 | 543 | 7.33 |
| 2.2 | 0.005 | 0.763 | 0.008 | 0.049 | 0.168 | 0.006 | 563 | 7.75 |
| 2.4 | 0.003 | 0.598 | 0.018 | 0.038 | 0.160 | 0.004 | 522 | 7.46 |
| 2.6 | 0.003 | 0.454 | 0.024 | 0.027 | 0.123 | 0.003 | 433 | 6.67 |
| 2.8 | 0.003 | 0.349 | 0.040 | 0.013 | 0.072 | 0.002 | 363 | 6.26 |
| 3.0 | 0.003 | 0.366 | 0.062 | 0.007 | 0.084 | 0.002 | 364 | 6.77 |
| 3.2 | 0.003 | 0.391 | 0.079 | 0.003 | 0.133 | 0.003 | 385 | 7.17 |
| 3.4 | 0.002 | 0.277 | 0.059 | 0.002 | 0.117 | 0.002 | 333 | 5.96 |
| 3.6 | 0.000 | 0.058 | 0.013 | 0.000 | 0.030 | 0.000 | 354 | 5.24 |
| 3.8 | 0.000 | 0.005 | 0.001 | 0.000 | 0.055 | 0.000 | 1040 | 12.9 |
| 4.0 | 0.004 | 0.024 | 0.001 | 0.001 | 0.748 | 0.000 | 2980 | 36.1 |
| 4.2 | 0.010 | 0.099 | 0.004 | 0.003 | 2.681 | 0.001 | 5340 | 64.7 |
| 4.4 | 0.009 | 0.167 | 0.008 | 0.004 | 2.906 | 0.002 | 6090 | 73.8 |
| 4.6 | 0.005 | 0.183 | 0.008 | 0.003 | 1.745 | 0.001 | 5040 | 61.2 |
| 4.8 | 0.003 | 0.188 | 0.005 | 0.003 | 1.176 | 0.001 | 3960 | 48 |
| 5.0 | 0.002 | 0.300 | 0.006 | 0.008 | 1.382 | 0.001 | 3690 | 44.7 |
| 5.2 | 0.001 | 0.400 | 0.009 | 0.009 | 1.647 | 0.001 | 3390 | 41.1 |
| 5.4 | 0.000 | 0.225 | 0.004 | 0.003 | 0.883 | 0.000 | 2350 | 28.5 |
| 5.6 | 0.000 | 0.063 | 0.000 | 0.001 | 0.235 | 0.000 | 1100 | 13.3 |
| 5.8 | 0.000 | 0.008 | 0.000 | 0.000 | 0.028 | 0.000 | 342 | 4.13 |
| 6.0 | 0.000 | 0.000 | 0.000 | 0.000 | 0.001 | 0.000 | 69.2 | 0.832 |
| 20.6 | 0.008 | 0.000 | 0.000 | 0.000 | 0.000 | 0.000 | 108 | 2.29 |
| 20.8 | 0.110 | 0.000 | 0.000 | 0.000 | 0.001 | 0.001 | 411 | 8.68 |
| 21.0 | 0.537 | 0.000 | 0.000 | 0.001 | 0.005 | 0.003 | 1040 | 21.9 |
| 21.2 | 1.314 | 0.000 | 0.001 | 0.006 | 0.014 | 0.004 | 1770 | 37.6 |
| 21.4 | 1.698 | 0.000 | 0.004 | 0.012 | 0.014 | 0.003 | 2080 | 44.1 |
| 21.6 | 1.169 | 0.000 | 0.007 | 0.010 | 0.006 | 0.002 | 1680 | 35.9 |
| 21.8 | 0.492 | 0.000 | 0.006 | 0.004 | 0.001 | 0.001 | 959 | 20.6 |
| 22.0 | 0.126 | 0.000 | 0.002 | 0.001 | 0.000 | 0.000 | 390 | 8.4 |
| 22.2 | 0.012 | 0.000 | 0.000 | 0.000 | 0.000 | 0.000 | 111 | 2.4 |

The peaks at 1.5 keV are below. A peak's place in LAK is the energy that has the same share of the electrons above it.

| Phase | Binding energy (eV) | In LAK (eV) | Height (b/eV per atom) | Made of |
| --- | --- | --- | --- | --- |
| CdF2 | 0.4 ± <0.1 | 0.4 | 1080 | Cd d 80%, F p 19% |
| CdF2 | 4.4 ± <0.1 | 4.4 | 6090 | Cd d 99% |
| CdF2 | 21.4 ± 0.6 | 22.0 | 2080 | F s 98% |

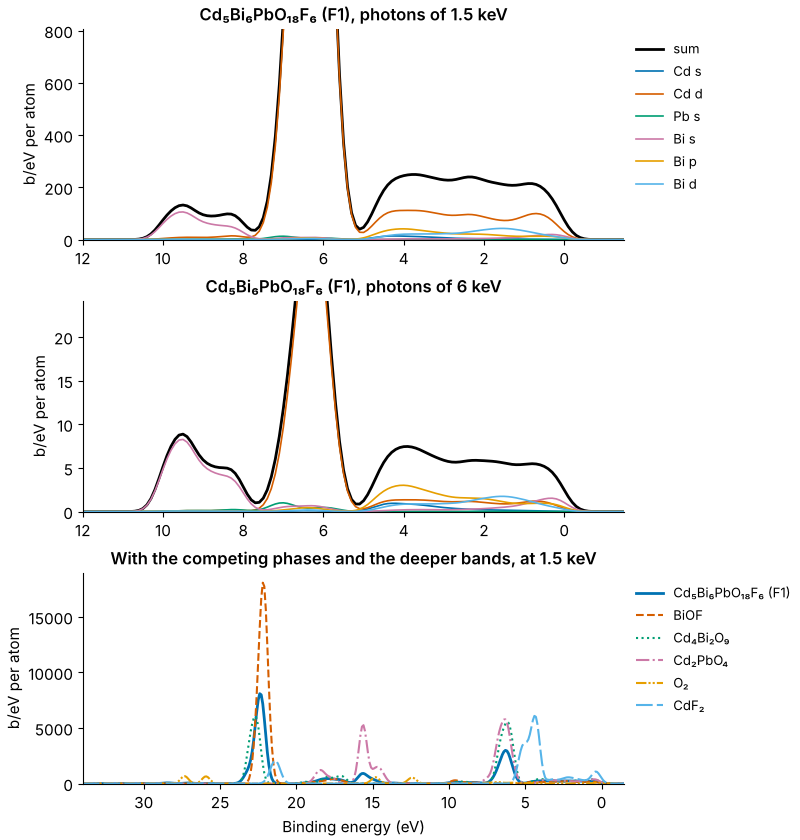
The valence photoemission of Cd5Bi6PbO18F6 (F1) in r²SCAN without spin–orbit coupling, by orbital at two photon energies, and beside its competing phases. Each crystal's energies are counted from its own valence top, or Fermi level if it has no gap, and lines are drawn 0.6 eV wide. The first two panels are scaled to the upper band, so a deeper peak may run off them.

### Wall times

Each is the whole time from the start to the converged result. Like runs can differ several times over from one machine to another.

```
VASP, r²SCAN, valence states, Cd5Bi6PbO18F6 (F1-1), 36 atoms, 500 eV, 5×4×3 k-points: 45.7 min on 16 virtual CPU cores (AMD EPYC)
VASP, LAK, valence states, Cd5Bi6PbO18F6 (F1-1), 36 atoms, 500 eV, 5×4×3 k-points: 36.0 min on 16 virtual CPU cores (AMD EPYC)
VASP, r²SCAN, valence states, Cd5Bi6PbO18F6 (F1-6), 36 atoms, 500 eV, 5×4×3 k-points: 40.1 min on 16 virtual CPU cores (AMD EPYC)
VASP, LAK, valence states, Cd5Bi6PbO18F6 (F1-6), 36 atoms, 500 eV, 5×4×3 k-points: 41.9 min on 16 virtual CPU cores (AMD EPYC)
VASP, r²SCAN, valence states, BiOF, 12 atoms, 500 eV, 5×5×5 k-points: 0.82 min on 16 virtual CPU cores (AMD EPYC)
VASP, LAK, valence states, BiOF, 12 atoms, 500 eV, 5×5×5 k-points: 0.95 min on 16 virtual CPU cores (AMD EPYC)
VASP, r²SCAN, valence states, Cd4Bi2O9, 30 atoms, 500 eV, 8×8×3 k-points: 7.3 min on 16 virtual CPU cores (AMD EPYC)
VASP, LAK, valence states, Cd4Bi2O9, 30 atoms, 500 eV, 8×8×3 k-points: 6.6 min on 16 virtual CPU cores (AMD EPYC)
VASP, r²SCAN, valence states, Cd2PbO4, 14 atoms, 500 eV, 8×5×3 k-points: 1.6 min on 16 virtual CPU cores (AMD EPYC)
VASP, LAK, valence states, Cd2PbO4, 14 atoms, 500 eV, 8×5×3 k-points: 1.5 min on 16 virtual CPU cores (AMD EPYC)
VASP, r²SCAN, valence states, O2, 8 atoms, 500 eV, 8×7×3 k-points: 1.4 min on 16 virtual CPU cores (AMD EPYC)
VASP, LAK, valence states, O2, 8 atoms, 500 eV, 8×7×3 k-points: 2.1 min on 16 virtual CPU cores (AMD EPYC)
VASP, r²SCAN, valence states, CdF2, 3 atoms, 500 eV, 9×9×9 k-points: 0.25 min on 16 virtual CPU cores (AMD EPYC)
VASP, LAK, valence states, CdF2, 3 atoms, 500 eV, 9×9×9 k-points: 0.15 min on 16 virtual CPU cores (AMD EPYC)
```

## X-ray absorption at the K edges of Cd5Bi6PbO18F6, polymorph F1

At a K edge an X-ray lifts a 1s electron into the empty states that have p character at the same atom. The edge's place follows the atom's charge, and its shape the neighbours' arrangement, so it is a fingerprint of the site that needs no long-range order. An electron-loss spectrum at small angles has the same shape.

The hole pulls those states down, so it is put in. For each absorbing site a supercell is converged in r²SCAN at a cutoff of 450 eV, with the atoms held and one electron taken from that atom's 1s shell. With that density held, many more bands are found on a mesh at least as fine, and VASP sums the dipole transitions into the imaginary permittivity ε₂. It prints that multiplied by the factor CH_AMPLIFICATION, and the cross-section is σ = ωε₂V/c, with V the supercell's volume.

A transition's energy is the cost of making the hole, plus the empty level's own energy, which in a metal is counted from the Fermi level. That holds a constant of the absorber's PAW file, so only differences between crystals have meaning. The absorbing atom can have a fuller PAW file than the others, with its hole or without, so one supercell's energy and count of electrons can differ from one absorbing element to the next. The holes are made on sites that are picked to differ in the ground state's core levels and in neighbours, and each stands for the sites that are most like it in both. Quadrupole transitions, spin–orbit coupling, vibrations, multiplets and the hole's lifetime are left out.

Orderings of polymorph F1: F1-1, P1, 36 atoms, standing for orderings with 60% of the polymorph's weight at 300 K; F1-6, P1, 36 atoms, standing for orderings with 40% of the polymorph's weight at 300 K. Taken as metals: Cd4Bi2O9. Cd4Bi2O9 is taken as a metal, but on this k-mesh has 0.42 eV between its filled and empty levels. Its zero, and any shift between it and another phase, is unsure by about that much, which ± leaves out.

Spins in F1-1 are parallel (ferromagnetic), as relaxed, which need not be the lowest order; in F1-6 are parallel (ferromagnetic), as relaxed, which need not be the lowest order; in O2 are parallel (ferromagnetic), as relaxed, which need not be the lowest order. No phase here has a Hubbard U.

For reference, BiOF, Cd4Bi2O9, Cd2PbO4, O2 and CdF2 are relaxed in the same way and put through the same calculation. They made up the lowest mixture of competing phases at 0 K in the learned potential of the structure search. DFT may favour another mixture, so a sample that split could hold other phases, with other spectra.

### Cd5Bi6PbO18F6, polymorph F1, ordering F1-1

Within 0.02 Å its space group is P1, and its cell of 36 atoms has these vectors in Å, which fix x, y and z: a₁ = (5.6112, -0.0062, -0.0021); a₂ = (-0.3876, 7.9831, -0.0452); a₃ = (-2.4313, -0.7056, 12.2091). Each atom's number in VASP's tables for this cell (a supercell has its own), its site and its fractional coordinates are:

(This output is printed above, under “Field gradients and hyperfine fields at the nuclei of Cd5Bi6PbO18F6, polymorph F1”.)

(This table is printed above, under “Field gradients and hyperfine fields at the nuclei of Cd5Bi6PbO18F6, polymorph F1”.)

Its holes are made in a supercell of 72 atoms, in which a hole's images lie at least 9.5 Å away. The electron leaves the cell, whose charge a uniform background cancels.

With this electronic permittivity, from r²SCAN for independent particles, the images' energy is 0.445 eV.

```
  frequency dependent      REAL DIELECTRIC FUNCTION (independent particle, no local field effects) density-density
     E(ev)        X           Y           Z
  ------------------------------------------------
    0.000000    4.399036    4.462121    4.221945
```

Only the diagonal is shown and used.

A hole in O4's 1s shell, on a 3×3×2 mesh, with a net moment of 8 μB before it. The net moment is held, since making a hole flips no spin. The settings with the hole are below, and then the last cycles without it and with it.

(This output is printed above, under “Core-level photoemission of Cd5Bi6PbO18F6, polymorph F1”.)

The transitions use 900 bands on a 3×3×2 mesh, and are amplified 10000 times. These are VASP's rows round the strongest, with the energy in eV on its own scale and ε₂ along xx, yy and zz, cut of the off-diagonal columns, which aren't used:

```
    517.669169835626      0.007926903046      0.019527976241      0.005044384794
    517.690987713024      0.045892682237      0.112578097685      0.029099575078
    517.712805590422      0.188196139247      0.459591584185      0.118842346025
    517.734623467819      0.552796996290      1.344117299316      0.347511437785
    517.756441345217      1.176484901118      2.850093912200      0.736147029881
    517.778259222615      1.830281748979      4.422943596871      1.140128088803
    517.800077100012      2.088089841036      5.040812198730      1.295589879638
    517.821894977410      1.740491083468      4.203071714189      1.076397141527
    517.843712854808      1.050364669268      2.539726525950      0.647905824142
    517.865530732205      0.453760608389      1.099079811620      0.279314102027
    517.887348609603      0.138811701841      0.336844723002      0.085296953012
    517.909166487001      0.029804184664      0.072449501574      0.018285743560
    517.930984364398      0.004461529202      0.010861988901      0.002733348938
```

In the strongest row the mean of xx, yy and zz is 2.81, so before any further broadening σ = 517.8 eV × (2.81/10000) × 1093 Å³/(ħc = 1973.3 eV Å) = 8.06 Mb, as 1 Å² is 100 Mb. The table's scale differs from the bands' by a constant, and on theirs that row is at 3.10 eV.

With the PAW file's arbitrary constant, the hole changes the energy by (-1496.981) − (-1366.648) = -130.333 eV, and the lowest empty level is at 3.069 eV. So on the scale with that constant, which isn't the photon's energy, the transitions begin at -127.264 eV. This site stands for O1, O2, O3, O4, O5, O6, O7, O9, O11, O13, O14, O15, O16, O17.

A hole in O12's 1s shell, on a 3×3×2 mesh, with a net moment of 8 μB before it. The atom's own moment goes from 0.58 to 0.14 μB. The net moment is held, since making a hole flips no spin. The hole pulls an empty level down to the valence top or below it, and the gap, which is negative if an empty level of one spin lies under a filled one of the other, goes from 1.67 to 0.01 eV. Electrons flow into that level, and the charge may spread. The settings with the hole are below, and then the last cycles without it and with it.

(This output is printed above, under “Core-level photoemission of Cd5Bi6PbO18F6, polymorph F1”.)

The transitions use 900 bands on a 3×3×2 mesh, and are amplified 10000 times. These are VASP's rows round the strongest, with the energy in eV on its own scale and ε₂ along xx, yy and zz, cut of the off-diagonal columns, which aren't used:

```
    517.186919820879      0.000300555305      0.008776079055      0.001760720720
    517.209004697707      0.002759947658      0.080535259048      0.016154370258
    517.231089574536      0.017190039749      0.501259902236      0.100526172984
    517.253174451365      0.072626930308      2.116296680089      0.424329495279
    517.275259328193      0.208165744861      6.061401259930      1.215090376006
    517.297344205022      0.404816328524     11.778748823173      2.360707176054
    517.319429081851      0.534183323219     15.531083166118      3.112080590767
    517.341513958679      0.478356827503     13.897195487497      2.784077479234
    517.363598835508      0.290728518612      8.439579207000      1.690359907049
    517.385683712337      0.119933414850      3.478775209275      0.696607995291
    517.407768589165      0.033585371466      0.973386559126      0.194872655309
    517.429853465994      0.006384911986      0.184899711868      0.037008831463
    517.451938342823      0.000824115625      0.023845910721      0.004771853548
```

In the strongest row the mean of xx, yy and zz is 6.39, so before any further broadening σ = 517.3 eV × (6.39/10000) × 1093 Å³/(ħc = 1973.3 eV Å) = 18.3 Mb, as 1 Å² is 100 Mb. The table's scale differs from the bands' by a constant, and on theirs that row is at 2.62 eV.

With the PAW file's arbitrary constant, the hole changes the energy by (-1493.253) − (-1366.730) = -126.523 eV, and the lowest empty level is at 1.578 eV. So on the scale with that constant, which isn't the photon's energy, the transitions begin at -124.945 eV. This site stands for O8, O10, O12, O18.

A hole in F1's 1s shell, on a 3×3×2 mesh, with a net moment of 8 μB before it. The net moment is held, since making a hole flips no spin. The settings with the hole are below, and then the last cycles without it and with it.

(This output is printed above, under “Core-level photoemission of Cd5Bi6PbO18F6, polymorph F1”.)

The transitions use 900 bands on a 3×3×2 mesh, and are amplified 20000 times. These are VASP's rows round the strongest, with the energy in eV on its own scale and ε₂ along xx, yy and zz, cut of the off-diagonal columns, which aren't used:

```
    673.829687516033      0.204709602698      0.642676459802      0.694398909729
    673.852622109083      0.200163672583      0.622868728325      0.645023009548
    673.875556702134      0.214732949003      0.677081244881      0.591710420438
    673.898491295184      0.229839158519      0.790022704686      0.563775293137
    673.921425888234      0.243033199681      0.918881676879      0.611145994767
    673.944360481285      0.257493302356      1.018740161429      0.713937647147
    673.967295074335      0.274297738160      1.027207088593      0.758643477152
    673.990229667385      0.302812594567      0.922089090476      0.699798276667
    674.013164260435      0.358281693572      0.773416557337      0.629448285385
    674.036098853486      0.437178244289      0.677068477489      0.640986245235
    674.059033446536      0.496578780650      0.648503048568      0.707607922088
    674.081968039586      0.487649589856      0.636002698644      0.724671981937
    674.104902632636      0.417061998588      0.609159215634      0.645075025097
```

In the strongest row the mean of xx, yy and zz is 0.687, so before any further broadening σ = 674.0 eV × (0.687/20000) × 1093 Å³/(ħc = 1973.3 eV Å) = 1.28 Mb, as 1 Å² is 100 Mb. The table's scale differs from the bands' by a constant, and on theirs that row is at 10.58 eV.

With the PAW file's arbitrary constant, the hole changes the energy by (-1546.264) − (-1366.628) = -179.636 eV, and the lowest empty level is at 3.162 eV. So on the scale with that constant, which isn't the photon's energy, the transitions begin at -176.475 eV. This site stands for F1, F2, F4.

A hole in F6's 1s shell, on a 3×3×2 mesh, with a net moment of 8 μB before it. The net moment is held, since making a hole flips no spin. The settings with the hole are below, and then the last cycles without it and with it.

(This output is printed above, under “Core-level photoemission of Cd5Bi6PbO18F6, polymorph F1”.)

The transitions use 900 bands on a 3×3×2 mesh, and are amplified 20000 times. These are VASP's rows round the strongest, with the energy in eV on its own scale and ε₂ along xx, yy and zz, cut of the off-diagonal columns, which aren't used:

```
    669.068416215655      0.255618375215      0.125205654064      0.801892650391
    669.091346411845      0.283414244139      0.105002840889      0.802646287239
    669.114276608035      0.326932350434      0.078633649455      0.825500537290
    669.137206804224      0.426979706088      0.062224845232      0.920531689455
    669.160137000414      0.596416419541      0.066626649294      1.051388788491
    669.183067196604      0.783200169583      0.086628135127      1.124610458352
    669.205997392794      0.887478512021      0.106207109026      1.073076146829
    669.228927588983      0.839510414802      0.115994995408      0.901863408900
    669.251857785173      0.666821713872      0.120151217259      0.680101376046
    669.274787981363      0.479132224604      0.128609357034      0.495392970314
    669.297718177553      0.391381822641      0.148786264563      0.408940854626
    669.320648373742      0.456608655269      0.183238687722      0.437450714922
    669.343578569932      0.649356241339      0.230639132274      0.538457081666
```

In the strongest row the mean of xx, yy and zz is 0.689, so before any further broadening σ = 669.2 eV × (0.689/20000) × 1093 Å³/(ħc = 1973.3 eV Å) = 1.28 Mb, as 1 Å² is 100 Mb. The table's scale differs from the bands' by a constant, and on theirs that row is at 5.82 eV.

With the PAW file's arbitrary constant, the hole changes the energy by (-1546.128) − (-1366.626) = -179.502 eV, and the lowest empty level is at 3.213 eV. So on the scale with that constant, which isn't the photon's energy, the transitions begin at -176.289 eV. This site stands for F3, F5, F6.

A hole in Cd1's 1s shell, on a 3×3×2 mesh, with a net moment of 8 μB before it. The net moment is held, since making a hole flips no spin. The settings with the hole are below, and then the last cycles without it and with it.

```
ENCUT = 450
LREAL = Auto
NBANDS = 259
ISMEAR = 0
SIGMA = 0.03
ISPIN = 2
METAGGA = R2SCAN
ICORELEVEL = 2
CLNT = 3
CLN = 1
CLL = 0
CLZ = 1
NELECT = 488.0
NUPDOWN = 8

       N       E                     dE             d eps       ncg     rms          rms(c)
DAV:  17    -0.136673485576E+04   -0.22459E-03   -0.25809E-03 12810   0.129E-01    0.132E-01
DAV:  18    -0.136673484990E+04    0.58694E-05   -0.66498E-04 10180   0.696E-02
   1 F= -.13667348E+04 E0= -.13667348E+04  d E =-.213831E-22  mag=     8.0000
the core state eigenenergies are
  49-  1s -26623.8879  2s  -3969.4805  2p  -3566.8902  3s   -743.7475  3p   -610.4467
       3d   -401.7989  4s   -104.7693  4p    -65.1994

       N       E                     dE             d eps       ncg     rms          rms(c)
DAV:  14    -0.106770827172E+04    0.97946E-04   -0.36798E-04  9640   0.100E-01    0.420E-02
DAV:  15    -0.106770825466E+04    0.17060E-04   -0.16336E-04  6080   0.412E-02
   1 F= -.10677083E+04 E0= -.10677083E+04  d E =-.497628E-11  mag=     8.0000
```

The transitions use 900 bands on a 3×3×2 mesh, and are amplified 3e+07 times. These are VASP's rows round the strongest, with the energy in eV on its own scale and ε₂ along xx, yy and zz, cut of the off-diagonal columns, which aren't used:

```
  26530.171956924583      1.252109541139      0.861972583572      0.599933126880
  26530.196688727425      1.278526045850      0.945528055830      0.596636269817
  26530.221420530266      1.250475421214      1.036513352972      0.548352075355
  26530.246152333108      1.314210129488      1.282763272430      0.527917782888
  26530.270884135949      1.428539340246      1.712284588992      0.535001233348
  26530.295615938790      1.417607289508      2.173047141120      0.520989941356
  26530.320347741632      1.237246656753      2.496213039713      0.485937898516
  26530.345079544473      1.018918466280      2.613130614889      0.485130565002
  26530.369811347315      0.856129278334      2.498191499986      0.523912615976
  26530.394543150156      0.741179123756      2.195416739732      0.539993148409
  26530.419274952998      0.638086751656      1.858782171509      0.492122213388
  26530.444006755839      0.534230342090      1.664846045119      0.408144022639
  26530.468738558680      0.459761207293      1.715298945778      0.341636095616
```

In the strongest row the mean of xx, yy and zz is 1.41, so before any further broadening σ = 26530.3 eV × (1.41/3e+07) × 1093 Å³/(ħc = 1973.3 eV Å) = 0.0689 Mb, as 1 Å² is 100 Mb. The table's scale differs from the bands' by a constant, and on theirs that row is at 10.33 eV.

With the PAW file's arbitrary constant, the hole changes the energy by (-1067.708) − (-1366.735) = 299.027 eV, and the lowest empty level is at 3.597 eV. So on the scale with that constant, which isn't the photon's energy, the transitions begin at 302.623 eV. This site stands for Cd1, Cd2.

A hole in Cd3's 1s shell, on a 3×3×2 mesh, with a net moment of 8 μB before it. The net moment is held, since making a hole flips no spin. The settings with the hole are below, and then the last cycles without it and with it.

```
ENCUT = 450
LREAL = Auto
NBANDS = 259
ISMEAR = 0
SIGMA = 0.03
ISPIN = 2
METAGGA = R2SCAN
ICORELEVEL = 2
CLNT = 3
CLN = 1
CLL = 0
CLZ = 1
NELECT = 488.0
NUPDOWN = 8

       N       E                     dE             d eps       ncg     rms          rms(c)
DAV:  17    -0.136674828128E+04   -0.20232E-03   -0.24053E-03 12780   0.122E-01    0.131E-01
DAV:  18    -0.136674825439E+04    0.26894E-04   -0.61055E-04 10460   0.705E-02
   1 F= -.13667483E+04 E0= -.13667483E+04  d E =-.146382E-24  mag=     8.0000
the core state eigenenergies are
  49-  1s -26623.9187  2s  -3969.5123  2p  -3566.9210  3s   -743.7978  3p   -610.4969
       3d   -401.8472  4s   -104.8583  4p    -65.2950

       N       E                     dE             d eps       ncg     rms          rms(c)
DAV:  13    -0.106737277579E+04    0.51934E-04   -0.82329E-04 12570   0.860E-02    0.764E-02
DAV:  14    -0.106737274039E+04    0.35402E-04   -0.10024E-04  6580   0.523E-02
   1 F= -.10673727E+04 E0= -.10673727E+04  d E =-.113519E-17  mag=     8.0000
```

The transitions use 900 bands on a 3×3×2 mesh, and are amplified 3e+07 times. These are VASP's rows round the strongest, with the energy in eV on its own scale and ε₂ along xx, yy and zz, cut of the off-diagonal columns, which aren't used:

```
  26529.270650469989      0.673237388677      0.303885270584      0.897153023696
  26529.295385618978      0.877808346172      0.390754100059      0.985826623368
  26529.320120767967      1.146077104690      0.497526121621      1.250639659757
  26529.344855916959      1.335706927281      0.555282741497      1.671517184718
  26529.369591065948      1.404938709358      0.554996521815      2.217884434959
  26529.394326214937      1.450625922108      0.546176041162      2.666989113717
  26529.419061363929      1.525707287050      0.550170027931      2.746300630848
  26529.443796512918      1.534607776726      0.539626138371      2.428183269066
  26529.468531661911      1.377950199579      0.518833734261      1.937676490676
  26529.493266810900      1.115893737640      0.521146718551      1.583531880371
  26529.518001959888      0.876162546485      0.524097458302      1.447760472682
  26529.542737108881      0.741155164327      0.481822437969      1.348451413155
  26529.567472257870      0.747202996019      0.408342123496      1.176839344234
```

In the strongest row the mean of xx, yy and zz is 1.61, so before any further broadening σ = 26529.4 eV × (1.61/3e+07) × 1093 Å³/(ħc = 1973.3 eV Å) = 0.0788 Mb, as 1 Å² is 100 Mb. The table's scale differs from the bands' by a constant, and on theirs that row is at 9.43 eV.

With the PAW file's arbitrary constant, the hole changes the energy by (-1067.373) − (-1366.748) = 299.376 eV, and the lowest empty level is at 3.256 eV. So on the scale with that constant, which isn't the photon's energy, the transitions begin at 302.631 eV. This site stands for Cd3, Cd4, Cd5.

### Cd5Bi6PbO18F6, polymorph F1, ordering F1-6

Within 0.02 Å its space group is P1, and its cell of 36 atoms has these vectors in Å, which fix x, y and z: a₁ = (5.5875, 0.0190, 0.0141); a₂ = (-0.1495, 7.9932, -0.0608); a₃ = (-2.6174, -1.5673, 12.1505). Each atom's number in VASP's tables for this cell (a supercell has its own), its site and its fractional coordinates are:

(This output is printed above, under “Field gradients and hyperfine fields at the nuclei of Cd5Bi6PbO18F6, polymorph F1”.)

(This table is printed above, under “Field gradients and hyperfine fields at the nuclei of Cd5Bi6PbO18F6, polymorph F1”.)

Its holes are made in a supercell of 72 atoms, in which a hole's images lie at least 9.7 Å away. The electron leaves the cell, whose charge a uniform background cancels.

With this electronic permittivity, from r²SCAN for independent particles, the images' energy is 0.431 eV.

```
  frequency dependent      REAL DIELECTRIC FUNCTION (independent particle, no local field effects) density-density
     E(ev)        X           Y           Z
  ------------------------------------------------
    0.000000    4.625898    4.536437    4.426072
```

Only the diagonal is shown and used.

A hole in O8's 1s shell, on a 3×3×2 mesh, with a net moment of 8 μB before it. The atom's own moment goes from 0.57 to 0.13 μB. The net moment is held, since making a hole flips no spin. The hole pulls an empty level down to the valence top or below it, and the gap, which is negative if an empty level of one spin lies under a filled one of the other, goes from 1.45 to 0.02 eV. Electrons flow into that level, and the charge may spread. The settings with the hole are below, and then the last cycles without it and with it.

(This output is printed above, under “Core-level photoemission of Cd5Bi6PbO18F6, polymorph F1”.)

The transitions use 900 bands on a 3×3×2 mesh, and are amplified 10000 times. These are VASP's rows round the strongest, with the energy in eV on its own scale and ε₂ along xx, yy and zz, cut of the off-diagonal columns, which aren't used:

```
    517.321569422701      0.001807936108      0.005398576115      0.000072562706
    517.343664195452      0.017092881844      0.051048430561      0.000684591675
    517.365758968203      0.110532356559      0.330165060581      0.004417309544
    517.387853740954      0.489037566369      1.461034084673      0.019500596931
    517.409948513705      1.480517285648      4.423927467966      0.058906358808
    517.432043286456      3.066497911891      9.164559909306      0.121747601565
    517.454138059207      4.343840431068     12.984150026896      0.172109585869
    517.476232831958      4.205989972906     12.574000376211      0.166330684810
    517.498327604709      2.781775360392      8.317382298373      0.109816997551
    517.520422377460      1.255704461869      3.754953560957      0.049494306845
    517.542517150211      0.386538804043      1.155994206521      0.015214598214
    517.564611922962      0.081070533687      0.242473343070      0.003187191062
    517.586706695713      0.011575284012      0.034622973076      0.000454599135
```

In the strongest row the mean of xx, yy and zz is 5.83, so before any further broadening σ = 517.5 eV × (5.83/10000) × 1085 Å³/(ħc = 1973.3 eV Å) = 16.6 Mb, as 1 Å² is 100 Mb. The table's scale differs from the bands' by a constant, and on theirs that row is at 2.75 eV.

With the PAW file's arbitrary constant, the hole changes the energy by (-1493.477) − (-1366.669) = -126.808 eV, and the lowest empty level is at 1.771 eV. So on the scale with that constant, which isn't the photon's energy, the transitions begin at -125.037 eV. This site stands for O8, O10, O12, O18.

A hole in O15's 1s shell, on a 3×3×2 mesh, with a net moment of 8 μB before it. The net moment is held, since making a hole flips no spin. The settings with the hole are below, and then the last cycles without it and with it.

(This output is printed above, under “Core-level photoemission of Cd5Bi6PbO18F6, polymorph F1”.)

The transitions use 900 bands on a 3×3×2 mesh, and are amplified 10000 times. These are VASP's rows round the strongest, with the energy in eV on its own scale and ε₂ along xx, yy and zz, cut of the off-diagonal columns, which aren't used:

```
    519.974761286949      0.106155330972      0.028326026377      0.033403479248
    519.996635302199      0.348441074634      0.089085602261      0.114257807806
    520.018509317449      0.866604677912      0.208778363103      0.301386068991
    520.040383332699      1.684116210667      0.375941500888      0.629750153213
    520.062257347949      2.615124834864      0.534907004138      1.055568269808
    520.084131363199      3.267977863551      0.611112114277      1.415598962220
    520.106005378449      3.267727576634      0.561330180667      1.502678118822
    520.127879393699      2.583830002622      0.411384834138      1.246070052921
    520.149753408949      1.591873692082      0.237901490579      0.795025013561
    520.171627424199      0.750345469085      0.106982107882      0.383292841516
    520.193501439449      0.264935846960      0.036676753986      0.136904306215
    520.215375454699      0.068609155606      0.009372822802      0.035655659823
    520.237249469949      0.012929335033      0.001817232226      0.007679075733
```

In the strongest row the mean of xx, yy and zz is 1.78, so before any further broadening σ = 520.1 eV × (1.78/10000) × 1085 Å³/(ħc = 1973.3 eV Å) = 5.08 Mb, as 1 Å² is 100 Mb. The table's scale differs from the bands' by a constant, and on theirs that row is at 5.40 eV.

With the PAW file's arbitrary constant, the hole changes the energy by (-1497.057) − (-1366.586) = -130.471 eV, and the lowest empty level is at 3.433 eV. So on the scale with that constant, which isn't the photon's energy, the transitions begin at -127.038 eV. This site stands for O1, O2, O3, O4, O5, O6, O7, O9, O11, O13, O14, O15, O16, O17.

A hole in F2's 1s shell, on a 3×3×2 mesh, with a net moment of 8 μB before it. The net moment is held, since making a hole flips no spin. The settings with the hole are below, and then the last cycles without it and with it.

(This output is printed above, under “Core-level photoemission of Cd5Bi6PbO18F6, polymorph F1”.)

The transitions use 900 bands on a 3×3×2 mesh, and are amplified 20000 times. These are VASP's rows round the strongest, with the energy in eV on its own scale and ε₂ along xx, yy and zz, cut of the off-diagonal columns, which aren't used:

```
    669.030129286324      0.026516943292      0.008943633287      0.016136872549
    669.053061895213      0.085258763456      0.013632820015      0.058071613454
    669.075994504102      0.196508655981      0.032584074479      0.154219671425
    669.098927112991      0.346792675471      0.064342984022      0.314349362358
    669.121859721880      0.511218683075      0.104237283128      0.514977695385
    669.144792330769      0.658586493493      0.141315657947      0.703582826646
    669.167724939658      0.732408233935      0.161205049761      0.817112220699
    669.190657548547      0.700146834093      0.158650037095      0.814587566844
    669.213590157436      0.599401173885      0.142563336742      0.722189874375
    669.236522766325      0.486264208018      0.125472065403      0.622258355288
    669.259455375214      0.388333070678      0.114086014589      0.559997921769
    669.282387984103      0.311596502472      0.109965673208      0.508540088640
    669.305320592992      0.259895643752      0.114599588389      0.448326053799
```

In the strongest row the mean of xx, yy and zz is 0.57, so before any further broadening σ = 669.2 eV × (0.57/20000) × 1085 Å³/(ħc = 1973.3 eV Å) = 1.05 Mb, as 1 Å² is 100 Mb. The table's scale differs from the bands' by a constant, and on theirs that row is at 5.78 eV.

With the PAW file's arbitrary constant, the hole changes the energy by (-1546.459) − (-1366.568) = -179.891 eV, and the lowest empty level is at 3.022 eV. So on the scale with that constant, which isn't the photon's energy, the transitions begin at -176.869 eV. This site stands for F2, F4, F5.

A hole in F6's 1s shell, on a 3×3×2 mesh, with a net moment of 8 μB before it. The net moment is held, since making a hole flips no spin. The settings with the hole are below, and then the last cycles without it and with it.

(This output is printed above, under “Core-level photoemission of Cd5Bi6PbO18F6, polymorph F1”.)

The transitions use 900 bands on a 3×3×2 mesh, and are amplified 20000 times. These are VASP's rows round the strongest, with the energy in eV on its own scale and ε₂ along xx, yy and zz, cut of the off-diagonal columns, which aren't used:

```
    669.039484241420      0.038805131549      0.010230660875      0.005998837864
    669.062471091439      0.124813766840      0.033201519693      0.018538497494
    669.085457941457      0.304343096145      0.081826641016      0.043626462044
    669.108444791475      0.593909272465      0.161500225439      0.084916789447
    669.131431641494      0.952612746395      0.262368833802      0.142242856593
    669.154418491512      1.260569724806      0.352762491813      0.201533070172
    669.177405341531      1.389721829158      0.395270614299      0.237802463120
    669.200392191549      1.299202940235      0.372240122498      0.236626694211
    669.223379041568      1.027946082561      0.291967591680      0.198660977536
    669.246365891586      0.674745922040      0.187089264209      0.136504407180
    669.269352741605      0.376140529732      0.100775971981      0.078330835564
    669.292339591623      0.214804329774      0.057612084901      0.050547528164
    669.315326441641      0.170428904670      0.052092313172      0.056043995261
```

In the strongest row the mean of xx, yy and zz is 0.674, so before any further broadening σ = 669.2 eV × (0.674/20000) × 1085 Å³/(ħc = 1973.3 eV Å) = 1.24 Mb, as 1 Å² is 100 Mb. The table's scale differs from the bands' by a constant, and on theirs that row is at 5.79 eV.

With the PAW file's arbitrary constant, the hole changes the energy by (-1546.182) − (-1366.566) = -179.615 eV, and the lowest empty level is at 3.064 eV. So on the scale with that constant, which isn't the photon's energy, the transitions begin at -176.551 eV. This site stands for F1, F3, F6.

A hole in Cd2's 1s shell, on a 3×3×2 mesh, with a net moment of 8 μB before it. The net moment is held, since making a hole flips no spin. The settings with the hole are below, and then the last cycles without it and with it.

```
ENCUT = 450
LREAL = Auto
NBANDS = 259
ISMEAR = 0
SIGMA = 0.03
ISPIN = 2
METAGGA = R2SCAN
ICORELEVEL = 2
CLNT = 3
CLN = 1
CLL = 0
CLZ = 1
NELECT = 488.0
NUPDOWN = 8

       N       E                     dE             d eps       ncg     rms          rms(c)
DAV:  17    -0.136667501346E+04   -0.18856E-03   -0.24890E-03 12850   0.130E-01    0.121E-01
DAV:  18    -0.136667505834E+04   -0.44875E-04   -0.59147E-04 10310   0.635E-02
   1 F= -.13666751E+04 E0= -.13666751E+04  d E =-.129081E-25  mag=     8.0000
the core state eigenenergies are
  49-  1s -26623.7495  2s  -3969.3372  2p  -3566.7472  3s   -743.6026  3p   -610.3018
       3d   -401.6539  4s   -104.6224  4p    -65.0522

       N       E                     dE             d eps       ncg     rms          rms(c)
DAV:  13    -0.106777850202E+04    0.13846E-04   -0.19727E-03 12930   0.136E-01    0.589E-02
DAV:  14    -0.106777849930E+04    0.27169E-05   -0.17252E-04  6570   0.478E-02
   1 F= -.10677785E+04 E0= -.10677785E+04  d E =-.442388E-20  mag=     8.0000
```

The transitions use 900 bands on a 3×3×2 mesh, and are amplified 3e+07 times. These are VASP's rows round the strongest, with the energy in eV on its own scale and ε₂ along xx, yy and zz, cut of the off-diagonal columns, which aren't used:

```
  26529.420901614270      0.139666503903      0.275239011776      0.181190264395
  26529.445635630982      0.185417577148      0.470486850573      0.357502809742
  26529.470369647694      0.231458744474      0.752249776333      0.691670108860
  26529.495103664405      0.260972393395      1.037741394842      1.197252451522
  26529.519837681117      0.270915209877      1.251229674353      1.753611876223
  26529.544571697828      0.275513224202      1.349191108609      2.152987643411
  26529.569305714540      0.286775543335      1.325930675283      2.273213957965
  26529.594039731248      0.298842623466      1.251920476445      2.183492279336
  26529.618773747959      0.297683070534      1.211889329153      2.063454186096
  26529.643507764671      0.289587924020      1.220253125546      1.995788077536
  26529.668241781383      0.280872754118      1.224205722030      1.855892665641
  26529.692975798094      0.252709916588      1.167194876828      1.529204490733
  26529.717709814806      0.203768544426      1.083949402424      1.165414156996
```

In the strongest row the mean of xx, yy and zz is 1.3, so before any further broadening σ = 26529.6 eV × (1.3/3e+07) × 1085 Å³/(ħc = 1973.3 eV Å) = 0.063 Mb, as 1 Å² is 100 Mb. The table's scale differs from the bands' by a constant, and on theirs that row is at 9.58 eV.

With the PAW file's arbitrary constant, the hole changes the energy by (-1067.778) − (-1366.675) = 298.897 eV, and the lowest empty level is at 3.609 eV. So on the scale with that constant, which isn't the photon's energy, the transitions begin at 302.506 eV. This site stands for Cd1, Cd2.

A hole in Cd3's 1s shell, on a 3×3×2 mesh, with a net moment of 8 μB before it. The net moment is held, since making a hole flips no spin. The settings with the hole are below, and then the last cycles without it and with it.

```
ENCUT = 450
LREAL = Auto
NBANDS = 259
ISMEAR = 0
SIGMA = 0.03
ISPIN = 2
METAGGA = R2SCAN
ICORELEVEL = 2
CLNT = 3
CLN = 1
CLL = 0
CLZ = 1
NELECT = 488.0
NUPDOWN = 8

       N       E                     dE             d eps       ncg     rms          rms(c)
DAV:  18    -0.136668867298E+04   -0.62131E-04   -0.74999E-04 11060   0.678E-02    0.870E-02
DAV:  19    -0.136668864396E+04    0.29028E-04   -0.10013E-04  6320   0.395E-02
   1 F= -.13666886E+04 E0= -.13666886E+04  d E =-.132797E-24  mag=     8.0000
the core state eigenenergies are
  49-  1s -26624.0898  2s  -3969.6855  2p  -3567.0942  3s   -743.9677  3p   -610.6668
       3d   -402.0175  4s   -105.0209  4p    -65.4564

       N       E                     dE             d eps       ncg     rms          rms(c)
DAV:  13    -0.106719381816E+04   -0.20515E-04   -0.17040E-03 12470   0.125E-01    0.116E-01
DAV:  14    -0.106719377146E+04    0.46694E-04   -0.18451E-04  7370   0.496E-02
   1 F= -.10671938E+04 E0= -.10671938E+04  d E =-.100818E-17  mag=     8.0000
```

The transitions use 900 bands on a 3×3×2 mesh, and are amplified 3e+07 times. These are VASP's rows round the strongest, with the energy in eV on its own scale and ε₂ along xx, yy and zz, cut of the off-diagonal columns, which aren't used:

```
  26529.448640641480      0.848289824079      0.299478353665      1.787873651715
  26529.473376295267      0.583748590612      0.211928141184      1.491044234707
  26529.498111949059      0.460674011724      0.134212967190      1.274387983980
  26529.522847602850      0.525696311258      0.084659335535      1.182442589794
  26529.547583256637      0.847180612680      0.066241118162      1.314612863571
  26529.572318910428      1.423602114507      0.070590683511      1.719487601000
  26529.597054564216      1.929590529644      0.079981571983      2.039612677933
  26529.621790218007      1.883833573085      0.073936527671      1.805515231373
  26529.646525871798      1.272146477785      0.049401478613      1.116070692888
  26529.671261525586      0.587625680525      0.024318302866      0.479196326936
  26529.695997179377      0.207166031644      0.015698944720      0.171506062204
  26529.720732833168      0.125452712921      0.026433717235      0.128856271183
  26529.745468486955      0.193951903576      0.046723146440      0.198139495117
```

In the strongest row the mean of xx, yy and zz is 1.35, so before any further broadening σ = 26529.6 eV × (1.35/3e+07) × 1085 Å³/(ħc = 1973.3 eV Å) = 0.0656 Mb, as 1 Å² is 100 Mb. The table's scale differs from the bands' by a constant, and on theirs that row is at 9.61 eV.

With the PAW file's arbitrary constant, the hole changes the energy by (-1067.194) − (-1366.689) = 299.495 eV, and the lowest empty level is at 3.397 eV. So on the scale with that constant, which isn't the photon's energy, the transitions begin at 302.892 eV. This site stands for Cd3, Cd4, Cd5.

### BiOF, a competing phase

Within 0.02 Å its space group is P-421m, and its cell of 12 atoms has these vectors in Å, which fix x, y and z: a₁ = (5.3064, 0.0000, 0.0000); a₂ = (0.0000, 5.3064, 0.0000); a₃ = (0.0000, 0.0000, 6.1720). Each atom's number in VASP's tables for this cell (a supercell has its own), its site and its fractional coordinates are:

(This output is printed above, under “Field gradients and hyperfine fields at the nuclei of Cd5Bi6PbO18F6, polymorph F1”.)

(This table is printed above, under “Field gradients and hyperfine fields at the nuclei of Cd5Bi6PbO18F6, polymorph F1”.)

Its holes are made in a supercell of 48 atoms, in which a hole's images lie at least 9.7 Å away. The electron leaves the cell, whose charge a uniform background cancels.

With this electronic permittivity, from r²SCAN for independent particles, the images' energy is 0.509 eV.

```
  frequency dependent      REAL DIELECTRIC FUNCTION (independent particle, no local field effects) density-density
     E(ev)        X           Y           Z
  ------------------------------------------------
    0.000000    4.762052    4.762052    4.330524
```

Only the diagonal is shown and used.

A hole in O1's 1s shell, on a 2×3×2 mesh. The settings with the hole are below, and then the last cycles without it and with it.

(This output is printed above, under “Core-level photoemission of Cd5Bi6PbO18F6, polymorph F1”.)

The transitions use 544 bands on a 3×4×3 mesh, and are amplified 10000 times. These are VASP's rows round the strongest, with the energy in eV on its own scale and ε₂ along xx, yy and zz, cut of the off-diagonal columns, which aren't used:

```
    522.769011912521      0.044834503728      0.044834503728      0.277306053671
    522.789428732200      0.044674836409      0.044674836409      0.681255582758
    522.809845551879      0.075721165086      0.075721165086      1.584818580840
    522.830262371558      0.141426852755      0.141426852755      3.158612132752
    522.850679191237      0.240024307359      0.240024307359      5.266643214693
    522.871096010916      0.361739161525      0.361739161525      7.242323703464
    522.891512830596      0.487123672209      0.487123672209      8.147911332386
    522.911929650275      0.594078204174      0.594078204174      7.549594010562
    522.932346469954      0.681474666716      0.681474666716      6.031743407795
    522.952763289633      0.772258603164      0.772258603164      4.641360433406
    522.973180109312      0.862406945190      0.862406945190      3.821532858746
    522.993596928991      0.904748492367      0.904748492367      3.237235256379
    523.014013748670      0.905052633278      0.905052633278      2.524970201642
```

In the strongest row the mean of xx, yy and zz is 3.04, so before any further broadening σ = 522.9 eV × (3.04/10000) × 695 Å³/(ħc = 1973.3 eV Å) = 5.6 Mb, as 1 Å² is 100 Mb. The table's scale differs from the bands' by a constant, and on theirs that row is at 8.19 eV.

With the PAW file's arbitrary constant, the hole changes the energy by (-1308.961) − (-1176.341) = -132.621 eV, and the lowest empty level is at 7.608 eV. So on the scale with that constant, which isn't the photon's energy, the transitions begin at -125.013 eV. This site stands for O1, O2.

A hole in F1's 1s shell, on a 2×3×2 mesh. The settings with the hole are below, and then the last cycles without it and with it.

(This output is printed above, under “Core-level photoemission of Cd5Bi6PbO18F6, polymorph F1”.)

The transitions use 544 bands on a 3×4×3 mesh, and are amplified 20000 times. These are VASP's rows round the strongest, with the energy in eV on its own scale and ε₂ along xx, yy and zz, cut of the off-diagonal columns, which aren't used:

```
    678.588941978966      0.162235575708      0.162235575708      0.552938319444
    678.611234016143      0.227888513578      0.227888513578      0.827725184649
    678.633526053321      0.305764816338      0.305764816338      1.479769854835
    678.655818090498      0.402818716997      0.402818716997      2.704427413213
    678.678110127676      0.487121247825      0.487121247825      4.222495041540
    678.700402164853      0.513880522311      0.513880522311      5.397106004208
    678.722694202031      0.480720940840      0.480720940840      5.876546853343
    678.744986239209      0.418527255897      0.418527255897      5.793408236646
    678.767278276386      0.345931274936      0.345931274936      5.299025763678
    678.789570313563      0.268437143025      0.268437143025      4.361537366842
    678.811862350741      0.204737547193      0.204737547193      3.107138416981
    678.834154387918      0.177456888947      0.177456888947      1.977923707152
    678.856446425096      0.174812696123      0.174812696123      1.301077441952
```

In the strongest row the mean of xx, yy and zz is 2.28, so before any further broadening σ = 678.7 eV × (2.28/20000) × 695 Å³/(ħc = 1973.3 eV Å) = 2.73 Mb, as 1 Å² is 100 Mb. The table's scale differs from the bands' by a constant, and on theirs that row is at 15.34 eV.

With the PAW file's arbitrary constant, the hole changes the energy by (-1358.829) − (-1176.330) = -182.499 eV, and the lowest empty level is at 7.564 eV. So on the scale with that constant, which isn't the photon's energy, the transitions begin at -174.935 eV. This site stands for F1.

### Cd4Bi2O9, a competing phase

Within 0.02 Å its space group is P-3c1, and its cell of 30 atoms has these vectors in Å, which fix x, y and z: a₁ = (5.6690, 0.0000, 0.0000); a₂ = (-2.8345, 4.9095, 0.0000); a₃ = (0.0000, 0.0000, 14.8022). Each atom's number in VASP's tables for this cell (a supercell has its own), its site and its fractional coordinates are:

(This output is printed above, under “Field gradients and hyperfine fields at the nuclei of Cd5Bi6PbO18F6, polymorph F1”.)

(This table is printed above, under “Field gradients and hyperfine fields at the nuclei of Cd5Bi6PbO18F6, polymorph F1”.)

Its holes are made in a supercell of 90 atoms, in which a hole's images lie at least 9.8 Å away. It is taken as a metal, so the electron stays in the cell.

A hole in O1's 1s shell, on a 4×4×2 mesh. The settings with the hole are below, and then the last cycles without it and with it.

(This output is printed above, under “Core-level photoemission of Cd5Bi6PbO18F6, polymorph F1”.)

The transitions use 1080 bands on a 5×5×3 mesh, and are amplified 10000 times. These are VASP's rows round the strongest, with the energy in eV on its own scale and ε₂ along xx, yy and zz, cut of the off-diagonal columns, which aren't used:

```
    518.486429463521      0.084872729734      0.216505934340      0.600199208910
    518.507374445983      0.089845026323      0.222500135126      0.683931929192
    518.528319428445      0.084790048801      0.203320865123      0.791071987967
    518.549264410908      0.075468155066      0.179459186047      1.038007431252
    518.570209393370      0.070754227734      0.173141475966      1.565189874639
    518.591154375832      0.077685739070      0.198061874827      2.280783676978
    518.612099358294      0.094030724369      0.247084701241      2.767845823927
    518.633044340756      0.108549816526      0.291533918961      2.659987340904
    518.653989323218      0.112488593738      0.307909584555      2.057366545519
    518.674934305680      0.107870366398      0.300721045264      1.400967548607
    518.695879288142      0.101583094435      0.287164855088      1.028856029837
    518.716824270605      0.096371872407      0.272621949895      0.954306769575
    518.737769253067      0.091512388245      0.253992876962      0.965975881331
```

In the strongest row the mean of xx, yy and zz is 1.04, so before any further broadening σ = 518.6 eV × (1.04/10000) × 1236 Å³/(ħc = 1973.3 eV Å) = 3.37 Mb, as 1 Å² is 100 Mb. The table's scale differs from the bands' by a constant, and on theirs that row is at 3.91 eV.

With the PAW file's arbitrary constant, the hole changes the energy by (-1736.535) − (-1608.708) = -127.827 eV, and the lowest empty level is at 3.181 eV, with the Fermi level at 3.246. So on the scale with that constant, which isn't the photon's energy, the transitions begin at -127.892 eV. This site stands for O1.

A hole in O2's 1s shell, on a 4×4×2 mesh. The settings with the hole are below, and then the last cycles without it and with it.

(This output is printed above, under “Core-level photoemission of Cd5Bi6PbO18F6, polymorph F1”.)

The transitions use 1080 bands on a 5×5×3 mesh, and are amplified 10000 times. These are VASP's rows round the strongest, with the energy in eV on its own scale and ε₂ along xx, yy and zz, cut of the off-diagonal columns, which aren't used:

```
    521.658211995204      0.105093312126      0.069717412163      0.033924494429
    521.679055607858      0.157417971407      0.110621355719      0.054507902260
    521.699899220511      0.310382399578      0.198510283351      0.086495483755
    521.720742833164      0.563402674843      0.330892635594      0.131262410510
    521.741586445817      0.900142512092      0.494930733835      0.182194928825
    521.762430058470      1.251891001543      0.647569622989      0.221191939480
    521.783273671123      1.499941522462      0.727413797292      0.236595988612
    521.804117283777      1.526927911029      0.694571166718      0.240060989057
    521.824960896430      1.299110924768      0.563051048648      0.259162122054
    521.845804509083      0.928291952703      0.402807104341      0.313937094117
    521.866648121736      0.598774099633      0.294387470029      0.399472543463
    521.887491734389      0.407207490570      0.264693693646      0.486247149398
    521.908335347042      0.329016826616      0.278023348719      0.538431811271
```

In the strongest row the mean of xx, yy and zz is 0.821, so before any further broadening σ = 521.8 eV × (0.821/10000) × 1236 Å³/(ħc = 1973.3 eV Å) = 2.68 Mb, as 1 Å² is 100 Mb. The table's scale differs from the bands' by a constant, and on theirs that row is at 7.08 eV.

With the PAW file's arbitrary constant, the hole changes the energy by (-1736.759) − (-1608.712) = -128.047 eV, and the lowest empty level is at 3.132 eV, with the Fermi level at 3.152. So on the scale with that constant, which isn't the photon's energy, the transitions begin at -128.067 eV. This site stands for O2.

A hole in Cd2's 1s shell, on a 4×4×2 mesh. The settings with the hole are below, and then the last cycles without it and with it.

```
ENCUT = 450
LREAL = Auto
NBANDS = 377
ISMEAR = 0
SIGMA = 0.1
METAGGA = R2SCAN
ICORELEVEL = 2
CLNT = 2
CLN = 1
CLL = 0
CLZ = 1
NELECT = 673.0

       N       E                     dE             d eps       ncg     rms          rms(c)
DAV:   6    -0.160881489964E+04    0.18224E-03   -0.25007E-03 11175   0.912E-02    0.461E-02
DAV:   7    -0.160881492583E+04   -0.26192E-04   -0.15483E-04  5340   0.361E-02
   1 F= -.16088149E+04 E0= -.16088099E+04  d E =-.101486E-01
the core state eigenenergies are
  55-  1s -26623.3601  2s  -3968.9654  2p  -3566.3735  3s   -743.2512  3p   -609.9504
       3d   -401.3011  4s   -104.3083  4p    -64.7434

       N       E                     dE             d eps       ncg     rms          rms(c)
DAV:  14    -0.130743169831E+04    0.13163E-03   -0.11273E-03  9555   0.148E-01    0.695E-02
DAV:  15    -0.130743169452E+04    0.37856E-05   -0.37831E-04  8550   0.548E-02
   1 F= -.13074317E+04 E0= -.13074279E+04  d E =-.752055E-02
```

The transitions use 1080 bands on a 5×5×3 mesh, and are amplified 3e+07 times. These are VASP's rows round the strongest, with the energy in eV on its own scale and ε₂ along xx, yy and zz, cut of the off-diagonal columns, which aren't used:

```
  26530.971000826594      0.802791725247      0.802791725241      1.571875858663
  26530.995641619451      1.070251530746      1.070251530739      2.019776916567
  26531.020282412304      1.229160705334      1.229160705326      2.156649380616
  26531.044923205158      1.302023929952      1.302023929943      1.958267323973
  26531.069563998011      1.424712098995      1.424712098986      1.685340148039
  26531.094204790868      1.608854778874      1.608854778863      1.502985382213
  26531.118845583722      1.746730428306      1.746730428295      1.328894083873
  26531.143486376575      1.801382894415      1.801382894403      1.107301743572
  26531.168127169429      1.802994289898      1.802994289886      0.929196165527
  26531.192767962286      1.734970876687      1.734970876675      0.864279002452
  26531.217408755139      1.624385214387      1.624385214377      0.898555756504
  26531.242049547993      1.556473919530      1.556473919520      0.967161913530
  26531.266690340846      1.496862176860      1.496862176850      0.968724539175
```

In the strongest row the mean of xx, yy and zz is 1.61, so before any further broadening σ = 26531.1 eV × (1.61/3e+07) × 1236 Å³/(ħc = 1973.3 eV Å) = 0.089 Mb, as 1 Å² is 100 Mb. The table's scale differs from the bands' by a constant, and on theirs that row is at 11.13 eV.

With the PAW file's arbitrary constant, the hole changes the energy by (-1307.428) − (-1608.810) = 301.382 eV, and the lowest empty level is at 3.286 eV, with the Fermi level at 3.361. So on the scale with that constant, which isn't the photon's energy, the transitions begin at 301.307 eV. This site stands for Cd1, Cd2.

### Cd2PbO4, a competing phase

Within 0.02 Å its space group is Pbam, and its cell of 14 atoms has these vectors in Å, which fix x, y and z: a₁ = (0.0000, 0.0000, 3.3076); a₂ = (5.6806, 0.0000, 0.0000); a₃ = (0.0000, 9.8877, 0.0000). Each atom's number in VASP's tables for this cell (a supercell has its own), its site and its fractional coordinates are:

(This output is printed above, under “Field gradients and hyperfine fields at the nuclei of Cd5Bi6PbO18F6, polymorph F1”.)

(This table is printed above, under “Field gradients and hyperfine fields at the nuclei of Cd5Bi6PbO18F6, polymorph F1”.)

Its holes are made in a supercell of 56 atoms, in which a hole's images lie at least 8.7 Å away. The electron leaves the cell, whose charge a uniform background cancels.

With this electronic permittivity, from r²SCAN for independent particles, the images' energy is 0.386 eV.

(This output is printed above, under “Core-level photoemission of Cd5Bi6PbO18F6, polymorph F1”.)

A hole in O1's 1s shell, on a 3×3×2 mesh. The settings with the hole are below, and then the last cycles without it and with it.

(This output is printed above, under “Core-level photoemission of Cd5Bi6PbO18F6, polymorph F1”.)

The transitions use 640 bands on a 3×3×3 mesh, and are amplified 10000 times. These are VASP's rows round the strongest, with the energy in eV on its own scale and ε₂ along xx, yy and zz, cut of the off-diagonal columns, which aren't used:

```
    521.993301529145      1.218815225528      0.277958425050      0.357956952816
    522.013825362817      0.832782783897      0.178151754128      0.594100250864
    522.034349196488      0.640220977387      0.138548658864      1.117200614112
    522.054873030159      0.727865632917      0.170277997455      1.726855743133
    522.075396863830      1.087781432652      0.266679671101      2.209557496704
    522.095920697501      1.588651899846      0.400463395890      2.514932768623
    522.116444531173      1.951651586874      0.507864399886      2.644658104373
    522.136968364844      1.928498004988      0.525901492952      2.497592670785
    522.157492198515      1.524318623791      0.451454622209      2.010030851996
    522.178016032186      0.969011050575      0.336334348473      1.329998068541
    522.198539865858      0.500308155821      0.229080978068      0.716947969935
    522.219063699529      0.215290124376      0.144054575148      0.321812924032
    522.239587533200      0.084153065437      0.081076763599      0.130702379718
```

In the strongest row the mean of xx, yy and zz is 1.7, so before any further broadening σ = 522.1 eV × (1.7/10000) × 743 Å³/(ħc = 1973.3 eV Å) = 3.35 Mb, as 1 Å² is 100 Mb. The table's scale differs from the bands' by a constant, and on theirs that row is at 7.41 eV.

With the PAW file's arbitrary constant, the hole changes the energy by (-1161.416) − (-1030.367) = -131.049 eV, and the lowest empty level is at 2.358 eV. So on the scale with that constant, which isn't the photon's energy, the transitions begin at -128.691 eV. This site stands for O1.

A hole in O2's 1s shell, on a 3×3×2 mesh. The settings with the hole are below, and then the last cycles without it and with it.

(This output is printed above, under “Core-level photoemission of Cd5Bi6PbO18F6, polymorph F1”.)

The transitions use 640 bands on a 3×3×3 mesh, and are amplified 10000 times. These are VASP's rows round the strongest, with the energy in eV on its own scale and ε₂ along xx, yy and zz, cut of the off-diagonal columns, which aren't used:

```
    519.191193432814      0.588484156645      0.048162645936      0.509466712282
    519.211766090058      0.776016529882      0.043639668629      0.809349346471
    519.232338747302      0.920496461733      0.057409774885      1.144143717691
    519.252911404546      1.035761010293      0.084552496677      1.496130111802
    519.273484061791      1.129662812685      0.110932169684      1.796225140207
    519.294056719035      1.162559466221      0.121122058648      1.964853290599
    519.314629376279      1.087841656723      0.110942458885      2.068822244253
    519.335202033524      0.896932401078      0.088496800568      2.273453578778
    519.355774690768      0.644694398037      0.066178499540      2.525168335084
    519.376347348012      0.440634332158      0.054695568489      2.489699353045
    519.396920005256      0.371500876351      0.057666840941      1.987288994794
    519.417492662501      0.419981545256      0.067285575435      1.267083491144
    519.438065319745      0.478518978155      0.070515470704      0.696145103059
```

In the strongest row the mean of xx, yy and zz is 1.09, so before any further broadening σ = 519.3 eV × (1.09/10000) × 743 Å³/(ħc = 1973.3 eV Å) = 2.13 Mb, as 1 Å² is 100 Mb. The table's scale differs from the bands' by a constant, and on theirs that row is at 4.61 eV.

With the PAW file's arbitrary constant, the hole changes the energy by (-1161.317) − (-1030.366) = -130.950 eV, and the lowest empty level is at 2.365 eV. So on the scale with that constant, which isn't the photon's energy, the transitions begin at -128.586 eV. This site stands for O2.

A hole in Cd1's 1s shell, on a 3×3×2 mesh. The settings with the hole are below, and then the last cycles without it and with it.

```
ENCUT = 450
LREAL = Auto
NBANDS = 217
ISMEAR = 0
SIGMA = 0.03
METAGGA = R2SCAN
ICORELEVEL = 2
CLNT = 2
CLN = 1
CLL = 0
CLZ = 1
NELECT = 416.0

       N       E                     dE             d eps       ncg     rms          rms(c)
DAV:   7    -0.103045900329E+04   -0.52279E-04   -0.73079E-04  4142   0.702E-02    0.560E-02
DAV:   8    -0.103045901019E+04   -0.69024E-05   -0.38695E-05  2474   0.336E-02
   1 F= -.10304590E+04 E0= -.10304590E+04  d E =-.228699E-10
the core state eigenenergies are
  33-  1s -26623.6738  2s  -3969.2695  2p  -3566.6792  3s   -743.5339  3p   -610.2332
       3d   -401.5858  4s   -104.5501  4p    -64.9795

       N       E                     dE             d eps       ncg     rms          rms(c)
DAV:  11    -0.731801542825E+03   -0.36889E-04   -0.16641E-03  5368   0.115E-01    0.147E-01
DAV:  12    -0.731801487424E+03    0.55400E-04   -0.37965E-04  4160   0.859E-02
   1 F= -.73180149E+03 E0= -.73180113E+03  d E =-.720248E-03
```

The transitions use 640 bands on a 3×3×3 mesh, and are amplified 3e+07 times. These are VASP's rows round the strongest, with the energy in eV on its own scale and ε₂ along xx, yy and zz, cut of the off-diagonal columns, which aren't used:

```
  26529.559383018146      0.658503216047      1.588153553255      1.114327336004
  26529.584001409527      0.620806219794      1.595736120751      1.229432147441
  26529.608619800911      0.536951324823      1.434288331605      1.293359975667
  26529.633238192295      0.544392285516      1.420988520537      1.376578535727
  26529.657856583675      0.709163993924      1.658696275170      1.554671949699
  26529.682474975059      0.972599921199      1.949413661298      1.721865616960
  26529.707093366440      1.160071281105      1.938381859903      1.652937757646
  26529.731711757824      1.114771650353      1.451162587112      1.295756473508
  26529.756330149208      0.893757640965      0.796847594558      0.871005649620
  26529.780948540589      0.684122506879      0.386145950020      0.585317468867
  26529.805566931973      0.573098937852      0.284756764632      0.440578083024
  26529.830185323353      0.524029844853      0.334640919163      0.386230282065
  26529.854803714737      0.496922614259      0.390353483349      0.374774702952
```

In the strongest row the mean of xx, yy and zz is 1.58, so before any further broadening σ = 26529.7 eV × (1.58/3e+07) × 743 Å³/(ħc = 1973.3 eV Å) = 0.0527 Mb, as 1 Å² is 100 Mb. The table's scale differs from the bands' by a constant, and on theirs that row is at 9.72 eV.

With the PAW file's arbitrary constant, the hole changes the energy by (-731.801) − (-1030.459) = 298.658 eV, and the lowest empty level is at 2.426 eV. So on the scale with that constant, which isn't the photon's energy, the transitions begin at 301.084 eV. This site stands for Cd1.

### O2, a competing phase

Within 0.02 Å its space group is P1, and its cell of 8 atoms has these vectors in Å, which fix x, y and z: a₁ = (3.2393, 0.0049, -0.0920); a₂ = (0.0003, 3.9113, 0.0053); a₃ = (-0.3060, 0.0046, 10.4189). Each atom's number in VASP's tables for this cell (a supercell has its own), its site and its fractional coordinates are:

```
  1 O1    0.55947 0.49409 0.46711
  2 O2    0.55204 0.50830 0.96817
  3 O3    0.04746 0.78121 0.21540
  4 O4    0.04748 0.21506 0.71511
  5 O5    0.46170 0.28188 0.04033
  6 O6    0.46257 0.71513 0.54042
  7 O7    0.95502 0.99273 0.78875
  8 O8    0.95690 0.00753 0.28746
```

(This table is printed above, under “Field gradients and hyperfine fields at the nuclei of Cd5Bi6PbO18F6, polymorph F1”.)

Its holes are made in a supercell of 48 atoms, in which a hole's images lie at least 8.5 Å away. The electron leaves the cell, whose charge a uniform background cancels.

With this electronic permittivity, from r²SCAN for independent particles, the images' energy is 1.118 eV.

```
  frequency dependent      REAL DIELECTRIC FUNCTION (independent particle, no local field effects) density-density
     E(ev)        X           Y           Z
  ------------------------------------------------
    0.000000    1.666018    2.192720    2.051807
```

Only the diagonal is shown and used.

A hole in O2's 1s shell, on a 3×2×2 mesh, with a net moment of 48 μB before it. The atom's own moment goes from 0.58 to 0.31 μB. The net moment is held, since making a hole flips no spin. The hole pulls an empty level down to the valence top or below it, and the gap, which is negative if an empty level of one spin lies under a filled one of the other, goes from 2.28 to -3.98 eV. Electrons flow into that level, and the charge may spread. The settings with the hole are below, and then the last cycles without it and with it.

(This output is printed above, under “Core-level photoemission of Cd5Bi6PbO18F6, polymorph F1”.)

The transitions use 660 bands on a 4×3×3 mesh, and are amplified 10000 times. These are VASP's rows round the strongest, with the energy in eV on its own scale and ε₂ along xx, yy and zz, cut of the off-diagonal columns, which aren't used:

```
    515.306051577576      0.006589812641      0.014422675302      0.013080738508
    515.330430082187      0.011468976269      0.057900749433      0.043286811798
    515.354808586798      0.060948746680      0.459381227217      0.336851163609
    515.379187091409      0.334739621515      2.662758113963      1.949968427521
    515.403565596020      1.216198426875      9.746204224180      7.134562190817
    515.427944100631      2.769468705005     22.224124925159     16.266932208839
    515.452322605242      3.926505370732     31.519340778248     23.069713608173
    515.476701109853      3.462480951948     27.795577684190     20.343742470998
    515.501079614464      1.898994220836     15.241333390600     11.154833505909
    515.525458119075      0.648317432234      5.198155440081      3.804374743483
    515.549836623686      0.138624748232      1.104656051223      0.808962503388
    515.574215128297      0.019603230504      0.148229853837      0.109426657114
    515.598593632908      0.002813078837      0.014190739567      0.011336076823
```

In the strongest row the mean of xx, yy and zz is 19.5, so before any further broadening σ = 515.5 eV × (19.5/10000) × 791 Å³/(ħc = 1973.3 eV Å) = 40.3 Mb, as 1 Å² is 100 Mb. The table's scale differs from the bands' by a constant, and on theirs that row is at 0.75 eV.

With the PAW file's arbitrary constant, the hole changes the energy by (-405.119) − (-285.386) = -119.733 eV, and the lowest empty level is at -6.593 eV. So on the scale with that constant, which isn't the photon's energy, the transitions begin at -126.326 eV. This site stands for O1, O2, O3, O4, O5, O6, O7, O8.

### CdF2, a competing phase

Within 0.02 Å its space group is Fm-3m, and its cell of 3 atoms has these vectors in Å, which fix x, y and z: a₁ = (0.0000, 2.6837, 2.6837); a₂ = (2.6837, 0.0000, 2.6837); a₃ = (2.6837, 2.6837, 0.0000). Each atom's number in VASP's tables for this cell (a supercell has its own), its site and its fractional coordinates are:

```
  1 F1    0.25000 0.25000 0.25000
  2 F1    0.75000 0.75000 0.75000
  3 Cd1   0.00000 0.00000 0.00000
```

| Site | Atoms in the cell | Neighbours (within 1.2 times either atom's nearest, as they are or scaled by covalent radii, with no atom but hydrogen between; a cation among anions lists only those) |
| --- | --- | --- |
| F1 | 2 | 4 Cd at 2.32 Å; 6 F at 2.68 Å |
| Cd1 | 1 | 8 F at 2.32 Å |

Its holes are made in a supercell of 39 atoms, in which a hole's images lie at least 8.5 Å away. The electron leaves the cell, whose charge a uniform background cancels.

With this electronic permittivity, from r²SCAN for independent particles, the images' energy is 1.012 eV.

(This output is printed above, under “Core-level photoemission of Cd5Bi6PbO18F6, polymorph F1”.)

A hole in F1's 1s shell, on a 3×3×3 mesh. The settings with the hole are below, and then the last cycles without it and with it.

(This output is printed above, under “Core-level photoemission of Cd5Bi6PbO18F6, polymorph F1”.)

The transitions use 464 bands on a 4×4×4 mesh, and are amplified 20000 times. These are VASP's rows round the strongest, with the energy in eV on its own scale and ε₂ along xx, yy and zz, cut of the off-diagonal columns, which aren't used:

```
    684.076838121201      1.430473828436      1.430473828436      1.430473828436
    684.100265353539      1.303000467286      1.303000467286      1.303000467286
    684.123692585878      1.192525978488      1.192525978488      1.192525978488
    684.147119818216      1.293526007322      1.293526007322      1.293526007322
    684.170547050555      1.606356120290      1.606356120290      1.606356120290
    684.193974282893      1.916233414326      1.916233414326      1.916233414326
    684.217401515232      2.037263046184      2.037263046184      2.037263046184
    684.240828747570      1.896751743996      1.896751743996      1.896751743996
    684.264255979909      1.534854818829      1.534854818829      1.534854818829
    684.287683212247      1.123625348448      1.123625348448      1.123625348448
    684.311110444586      0.855280323886      0.855280323886      0.855280323886
    684.334537676924      0.786555268606      0.786555268606      0.786555268606
    684.357964909263      0.843732177056      0.843732177056      0.843732177056
```

In the strongest row the mean of xx, yy and zz is 2.04, so before any further broadening σ = 684.2 eV × (2.04/20000) × 503 Å³/(ħc = 1973.3 eV Å) = 1.78 Mb, as 1 Å² is 100 Mb. The table's scale differs from the bands' by a constant, and on theirs that row is at 20.83 eV.

With the PAW file's arbitrary constant, the hole changes the energy by (-616.019) − (-438.378) = -177.641 eV, and the lowest empty level is at 1.905 eV. So on the scale with that constant, which isn't the photon's energy, the transitions begin at -175.736 eV. This site stands for F1.

A hole in Cd1's 1s shell, on a 3×3×3 mesh. The settings with the hole are below, and then the last cycles without it and with it.

```
ENCUT = 450
LREAL = Auto
NBANDS = 177
ISMEAR = 0
SIGMA = 0.03
METAGGA = R2SCAN
ICORELEVEL = 2
CLNT = 2
CLN = 1
CLL = 0
CLZ = 1
NELECT = 338.0

       N       E                     dE             d eps       ncg     rms          rms(c)
DAV:   6    -0.438489929595E+03    0.26980E-04   -0.13046E-03  2310   0.125E-01    0.457E-02
DAV:   7    -0.438489938079E+03   -0.84845E-05   -0.57875E-05  1262   0.340E-02
   1 F= -.43848994E+03 E0= -.43848994E+03  d E =-.620970E-12
the core state eigenenergies are
  27-  1s -26625.4952  2s  -3971.0649  2p  -3568.4733  3s   -745.3742  3p   -612.0731
       3d   -403.4196  4s   -106.4913  4p    -66.9377

       N       E                     dE             d eps       ncg     rms          rms(c)
DAV:  12    -0.137272537244E+03    0.18101E-03   -0.38789E-04  2200   0.131E-01    0.115E-01
DAV:  13    -0.137272523521E+03    0.13722E-04   -0.13857E-04  1600   0.402E-02
   1 F= -.13727252E+03 E0= -.13727252E+03  d E =-.149843E-24
```

The transitions use 464 bands on a 4×4×4 mesh, and are amplified 3e+07 times. These are VASP's rows round the strongest, with the energy in eV on its own scale and ε₂ along xx, yy and zz, cut of the off-diagonal columns, which aren't used:

```
  26528.143470259314     10.639649099508     10.639649099508     10.639649099508
  26528.168182987822     10.687114225099     10.687114225099     10.687114225099
  26528.192895716329     10.810814286217     10.810814286217     10.810814286217
  26528.217608444837     11.669029777839     11.669029777839     11.669029777839
  26528.242321173348     12.705046142834     12.705046142834     12.705046142834
  26528.267033901855     13.751538827466     13.751538827466     13.751538827466
  26528.291746630362     14.421039286371     14.421039286371     14.421039286371
  26528.316459358870     13.654910355038     13.654910355038     13.654910355038
  26528.341172087377     10.745848522989     10.745848522989     10.745848522989
  26528.365884815885      6.534300693491      6.534300693491      6.534300693491
  26528.390597544396      2.952350437354      2.952350437354      2.952350437354
  26528.415310272903      0.983752977652      0.983752977652      0.983752977652
  26528.440023001411      0.240720061439      0.240720061439      0.240720061439
```

In the strongest row the mean of xx, yy and zz is 14.4, so before any further broadening σ = 26528.3 eV × (14.4/3e+07) × 503 Å³/(ħc = 1973.3 eV Å) = 0.325 Mb, as 1 Å² is 100 Mb. The table's scale differs from the bands' by a constant, and on theirs that row is at 8.30 eV.

With the PAW file's arbitrary constant, the hole changes the energy by (-137.273) − (-438.490) = 301.217 eV, and the lowest empty level is at 1.613 eV. So on the scale with that constant, which isn't the photon's energy, the transitions begin at 302.831 eV. This site stands for Cd1.

### The spectra

Each is the mean over directions and sites, broadened by a Gaussian of 0.7 eV and a Lorentzian of 0.4 eV. Energies are counted from where the reference's curve first reaches half its greatest height. Two crystals' maxima need not be the same features. So the reference's whole curve is moved, in steps of 0.01 eV up to 4 either way, and scaled, until it fits the other best by least squares, leaving out the last 4 eV. The misfit is the root mean square of what is left, as a share of the curve's own, and the shift is given only where that is under 15%. Transitions are kept up to 20 eV above the lowest empty level, or until bands run out, so an edge with weak low states ends soon after its main peak. A charged cell's images would raise a tightly bound final state by their energy and lower a free one by as much, so they aren't corrected for. The error bar is the largest of the difference between two crystals' image energies, the fit's own uncertainty, taken as half the range of shifts whose misfit is within a tenth of the best, and the spectra's step of 0.05 eV. Pb's edge in Cd5Bi6PbO18F6 wasn't calculated. Bi's edge in Cd5Bi6PbO18F6 wasn't calculated. In F1-1 these sites' edges stand in for their element's other sites: O4 and O12 (of 18 sites); F1 and F6 (of 6 sites); Cd1 and Cd3 (of 5 sites). In F1-6 these sites' edges stand in for their element's other sites: O8 and O15 (of 18 sites); F2 and F6 (of 6 sites); Cd2 and Cd3 (of 5 sites). A hole on O closes or all but closes the gap in Cd5Bi6PbO18F6, O2, so its charge may spread there. Transitions were kept up to at most 20 eV above the lowest empty level, and these curves end within 1 eV of their highest point: F's in CdF2. So their main peak may be missing from the maxima, and a zero that one of them sets is only at half the height that it had reached.

#### O

The curves' zero, the half height of BiOF's, lies at -124.77 eV on the scale with the file's constant. The cross-sections are in Mb per atom.

| Energy (eV) | Cd5Bi6PbO18F6 (F1) | BiOF | Cd4Bi2O9 | Cd2PbO4 | O2 |
| --- | --- | --- | --- | --- | --- |
| -6.90 | 0.00184 | 0 | 0.00365 | 0.00214 | 0.00489 |
| -6.65 | 0.00208 | 0 | 0.00415 | 0.00261 | 0.00849 |
| -6.40 | 0.00235 | 0 | 0.00477 | 0.00303 | 0.01 |
| -6.15 | 0.00295 | 0 | 0.00554 | 0.00345 | 0.0113 |
| -5.90 | 0.00364 | 0 | 0.00652 | 0.00393 | 0.0126 |
| -5.65 | 0.00452 | 0 | 0.00782 | 0.00463 | 0.0141 |
| -5.40 | 0.0055 | 0.00188 | 0.00993 | 0.00573 | 0.0158 |
| -5.15 | 0.00696 | 0.00288 | 0.0131 | 0.00695 | 0.018 |
| -4.90 | 0.00885 | 0.00388 | 0.0172 | 0.00857 | 0.0206 |
| -4.65 | 0.0112 | 0.00473 | 0.0239 | 0.0106 | 0.0239 |
| -4.40 | 0.0141 | 0.00568 | 0.0361 | 0.0132 | 0.028 |
| -4.15 | 0.0181 | 0.0069 | 0.0594 | 0.0165 | 0.0334 |
| -3.90 | 0.0242 | 0.00845 | 0.104 | 0.021 | 0.0405 |
| -3.65 | 0.0349 | 0.0107 | 0.185 | 0.0283 | 0.0502 |
| -3.40 | 0.0575 | 0.0128 | 0.304 | 0.0415 | 0.0641 |
| -3.15 | 0.111 | 0.0149 | 0.429 | 0.0642 | 0.0853 |
| -2.90 | 0.222 | 0.0173 | 0.518 | 0.0989 | 0.121 |
| -2.65 | 0.371 | 0.0201 | 0.547 | 0.149 | 0.189 |
| -2.40 | 0.459 | 0.0235 | 0.501 | 0.219 | 0.346 |
| -2.15 | 0.413 | 0.0277 | 0.393 | 0.32 | 0.712 |
| -1.90 | 0.292 | 0.0333 | 0.27 | 0.456 | 1.37 |
| -1.65 | 0.188 | 0.0408 | 0.173 | 0.584 | 2.06 |
| -1.40 | 0.136 | 0.0515 | 0.112 | 0.636 | 2.37 |
| -1.15 | 0.127 | 0.0681 | 0.0813 | 0.598 | 2.4 |
| -0.90 | 0.159 | 0.097 | 0.072 | 0.504 | 2.27 |
| -0.65 | 0.245 | 0.155 | 0.0802 | 0.398 | 1.77 |
| -0.40 | 0.375 | 0.282 | 0.112 | 0.33 | 1.05 |
| -0.15 | 0.506 | 0.546 | 0.192 | 0.343 | 0.52 |
| +0.10 | 0.615 | 0.955 | 0.349 | 0.446 | 0.266 |
| +0.35 | 0.723 | 1.33 | 0.559 | 0.594 | 0.161 |
| +0.60 | 0.848 | 1.45 | 0.721 | 0.709 | 0.111 |
| +0.85 | 0.942 | 1.35 | 0.756 | 0.753 | 0.0846 |
| +1.10 | 0.944 | 1.21 | 0.721 | 0.73 | 0.0683 |
| +1.35 | 0.865 | 1.17 | 0.714 | 0.668 | 0.0618 |
| +1.60 | 0.753 | 1.26 | 0.751 | 0.621 | 0.0571 |
| +1.85 | 0.654 | 1.42 | 0.791 | 0.614 | 0.054 |
| +2.10 | 0.595 | 1.52 | 0.797 | 0.621 | 0.0524 |
| +2.35 | 0.571 | 1.41 | 0.765 | 0.611 | 0.0524 |
| +2.60 | 0.556 | 1.12 | 0.723 | 0.584 | 0.054 |
| +2.85 | 0.536 | 0.822 | 0.704 | 0.566 | 0.0573 |
| +3.10 | 0.515 | 0.606 | 0.718 | 0.586 | 0.0626 |
| +3.35 | 0.501 | 0.453 | 0.75 | 0.628 | 0.0707 |
| +3.60 | 0.497 | 0.336 | 0.784 | 0.666 | 0.0826 |
| +3.85 | 0.503 | 0.249 | 0.817 | 0.713 | 0.101 |
| +4.10 | 0.518 | 0.182 | 0.857 | 0.783 | 0.129 |
| +4.35 | 0.538 | 0.129 | 0.921 | 0.859 | 0.178 |
| +4.60 | 0.545 | 0.0896 | 0.996 | 0.903 | 0.267 |
| +4.85 | 0.534 | 0.0649 | 1.04 | 0.895 | 0.461 |
| +5.10 | 0.518 | 0.0524 | 1.04 | 0.841 | 0.915 |
| +5.35 | 0.503 | 0.0471 | 0.989 | 0.77 | 1.82 |
| +5.60 | 0.49 | 0.0458 | 0.89 | 0.703 | 2.89 |
| +5.85 | 0.477 | 0.0478 | 0.754 | 0.661 | 3.2 |
| +6.10 | 0.466 | 0.0539 | 0.63 | 0.661 | 2.45 |
| +6.35 | 0.459 | 0.0654 | 0.548 | 0.683 | 1.55 |
| +6.60 | 0.461 | 0.0843 | 0.506 | 0.699 | 1.32 |
| +6.85 | 0.472 | 0.115 | 0.492 | 0.709 | 1.88 |
| +7.10 | 0.488 | 0.173 | 0.497 | 0.715 | 2.76 |
| +7.35 | 0.507 | 0.296 | 0.515 | 0.705 | 2.98 |
| +7.60 | 0.541 | 0.542 | 0.527 | 0.674 | 2.2 |
| +7.85 | 0.602 | 0.901 | 0.52 | 0.633 | 1.19 |
| +8.10 | 0.692 | 1.19 | 0.492 | 0.588 | 0.568 |
| +8.35 | 0.79 | 1.17 | 0.445 | 0.539 | 0.303 |
| +8.60 | 0.861 | 0.905 | 0.385 | 0.494 | 0.194 |
| +8.85 | 0.885 | 0.621 | 0.342 | 0.464 | 0.142 |
| +9.10 | 0.861 | 0.453 | 0.338 | 0.448 | 0.116 |
| +9.35 | 0.787 | 0.378 | 0.363 | 0.435 | 0.106 |
| +9.60 | 0.682 | 0.344 | 0.383 | 0.427 | 0.11 |
| +9.85 | 0.577 | 0.33 | 0.383 | 0.43 | 0.126 |
| +10.10 | 0.492 | 0.344 | 0.372 | 0.439 | 0.149 |
| +10.35 | 0.431 | 0.406 | 0.358 | 0.437 | 0.192 |
| +10.60 | 0.396 | 0.525 | 0.347 | 0.408 | 0.26 |
| +10.85 | 0.381 | 0.668 | 0.345 | 0.355 | 0.327 |
| +11.10 | 0.376 | 0.754 | 0.35 | 0.294 | 0.375 |
| +11.35 | 0.376 | 0.739 | 0.348 | 0.242 | 0.421 |
| +11.60 | 0.378 | 0.668 | 0.333 | 0.208 | 0.476 |
| +11.85 | 0.385 | 0.605 | 0.309 | 0.188 | 0.518 |
| +12.10 | 0.393 | 0.561 | 0.278 | 0.174 | 0.542 |
| +12.35 | 0.4 | 0.518 | 0.245 | 0.161 | 0.544 |
| +12.60 | 0.408 | 0.468 | 0.219 | 0.148 | 0.532 |
| +12.85 | 0.417 | 0.426 | 0.202 | 0.142 | 0.516 |
| +13.10 | 0.429 | 0.405 | 0.19 | 0.145 | 0.501 |
| +13.35 | 0.442 | 0.401 | 0.182 | 0.155 | 0.48 |
| +13.60 | 0.456 | 0.405 | 0.181 | 0.168 | 0.46 |
| +13.85 | 0.47 | 0.409 | 0.191 | 0.184 | 0.444 |
| +14.10 | 0.481 | 0.4 | 0.207 | 0.204 | 0.44 |
| +14.35 | 0.488 | 0.381 | 0.226 | 0.224 | 0.442 |
| +14.60 | 0.49 | 0.372 | 0.245 | 0.245 | 0.447 |
| +14.85 | 0.487 | 0.383 | 0.265 | 0.269 | 0.455 |
| +15.10 | 0.48 | 0.412 | 0.289 |  | 0.465 |
| +15.35 | 0.471 | 0.457 | 0.309 |  | 0.476 |
| +15.60 | 0.462 | 0.515 | 0.319 |  | 0.484 |
| +15.85 | 0.453 | 0.572 |  |  | 0.489 |
| +16.10 | 0.446 | 0.609 |  |  | 0.489 |
| +16.35 | 0.44 | 0.628 |  |  | 0.483 |
| +16.60 |  | 0.636 |  |  | 0.468 |
| +16.85 |  | 0.63 |  |  | 0.447 |
| +17.10 |  | 0.608 |  |  | 0.418 |
| +17.35 |  | 0.582 |  |  | 0.379 |
| +17.60 |  | 0.56 |  |  |  |
| +17.85 |  | 0.549 |  |  |  |
| +18.10 |  | 0.544 |  |  |  |
| +18.35 |  | 0.538 |  |  |  |
| +18.60 |  | 0.521 |  |  |  |

#### F

The curves' zero, the half height of BiOF's, lies at -174.52 eV on the scale with the file's constant. The cross-sections are in Mb per atom.

| Energy (eV) | Cd5Bi6PbO18F6 (F1) | BiOF | CdF2 |
| --- | --- | --- | --- |
| -5.35 | 0 | 0.000939 | 0 |
| -5.10 | 0.000681 | 0.00133 | 0 |
| -4.85 | 0.00102 | 0.00167 | 0 |
| -4.60 | 0.00137 | 0.00201 | 0 |
| -4.35 | 0.00172 | 0.00247 | 0 |
| -4.10 | 0.00212 | 0.00295 | 0.000927 |
| -3.85 | 0.00257 | 0.00352 | 0.00137 |
| -3.60 | 0.00312 | 0.00422 | 0.00181 |
| -3.35 | 0.00379 | 0.005 | 0.00225 |
| -3.10 | 0.00469 | 0.00586 | 0.00281 |
| -2.85 | 0.006 | 0.00681 | 0.00353 |
| -2.60 | 0.00796 | 0.00795 | 0.00421 |
| -2.35 | 0.0107 | 0.00935 | 0.00495 |
| -2.10 | 0.0143 | 0.0112 | 0.0058 |
| -1.85 | 0.0181 | 0.0136 | 0.00683 |
| -1.60 | 0.0221 | 0.017 | 0.00818 |
| -1.35 | 0.0274 | 0.022 | 0.0102 |
| -1.10 | 0.0352 | 0.0303 | 0.0133 |
| -0.85 | 0.0454 | 0.046 | 0.0178 |
| -0.60 | 0.0589 | 0.0796 | 0.0242 |
| -0.35 | 0.0808 | 0.152 | 0.0332 |
| -0.10 | 0.12 | 0.285 | 0.0455 |
| +0.15 | 0.182 | 0.448 | 0.0654 |
| +0.40 | 0.265 | 0.551 | 0.0988 |
| +0.65 | 0.354 | 0.545 | 0.148 |
| +0.90 | 0.414 | 0.484 | 0.208 |
| +1.15 | 0.425 | 0.438 | 0.278 |
| +1.40 | 0.405 | 0.426 | 0.356 |
| +1.65 | 0.38 | 0.431 | 0.437 |
| +1.90 | 0.364 | 0.438 | 0.505 |
| +2.15 | 0.358 | 0.438 | 0.539 |
| +2.40 | 0.36 | 0.411 | 0.545 |
| +2.65 | 0.364 | 0.347 | 0.55 |
| +2.90 | 0.363 | 0.266 | 0.541 |
| +3.15 | 0.353 | 0.194 | 0.487 |
| +3.40 | 0.334 | 0.143 | 0.398 |
| +3.65 | 0.311 | 0.107 | 0.309 |
| +3.90 | 0.289 | 0.0808 | 0.235 |
| +4.15 | 0.276 | 0.0592 | 0.181 |
| +4.40 | 0.282 | 0.0426 | 0.163 |
| +4.65 | 0.312 | 0.032 | 0.199 |
| +4.90 | 0.357 | 0.0271 | 0.299 |
| +5.15 | 0.404 | 0.026 | 0.43 |
| +5.40 | 0.436 | 0.0277 | 0.521 |
| +5.65 | 0.441 | 0.0321 | 0.514 |
| +5.90 | 0.425 | 0.0405 | 0.432 |
| +6.15 | 0.398 | 0.0565 | 0.339 |
| +6.40 | 0.37 | 0.0888 | 0.264 |
| +6.65 | 0.345 | 0.159 | 0.213 |
| +6.90 | 0.327 | 0.298 | 0.196 |
| +7.15 | 0.316 | 0.492 | 0.212 |
| +7.40 | 0.308 | 0.643 | 0.248 |
| +7.65 | 0.304 | 0.657 | 0.296 |
| +7.90 | 0.302 | 0.562 | 0.365 |
| +8.15 | 0.306 | 0.438 | 0.46 |
| +8.40 | 0.313 | 0.339 | 0.552 |
| +8.65 | 0.32 | 0.28 | 0.611 |
| +8.90 | 0.324 | 0.255 | 0.629 |
| +9.15 | 0.326 | 0.254 | 0.62 |
| +9.40 | 0.325 | 0.265 | 0.587 |
| +9.65 | 0.317 | 0.278 | 0.528 |
| +9.90 | 0.305 | 0.295 | 0.455 |
| +10.15 | 0.291 | 0.323 | 0.383 |
| +10.40 | 0.277 | 0.366 | 0.32 |
| +10.65 | 0.265 | 0.423 | 0.264 |
| +10.90 | 0.257 | 0.476 | 0.212 |
| +11.15 | 0.251 | 0.503 | 0.173 |
| +11.40 | 0.247 | 0.505 | 0.154 |
| +11.65 | 0.242 | 0.488 | 0.148 |
| +11.90 | 0.237 | 0.458 | 0.141 |
| +12.15 | 0.232 | 0.421 | 0.128 |
| +12.40 | 0.229 | 0.378 | 0.113 |
| +12.65 | 0.229 | 0.335 | 0.107 |
| +12.90 | 0.231 | 0.299 | 0.116 |
| +13.15 | 0.236 | 0.275 | 0.135 |
| +13.40 | 0.244 | 0.264 | 0.159 |
| +13.65 | 0.252 | 0.26 | 0.189 |
| +13.90 | 0.261 | 0.256 | 0.232 |
| +14.15 | 0.267 | 0.246 | 0.285 |
| +14.40 | 0.274 | 0.236 | 0.329 |
| +14.65 | 0.283 | 0.227 | 0.345 |
| +14.90 | 0.292 | 0.223 | 0.324 |
| +15.15 | 0.301 | 0.231 | 0.282 |
| +15.40 | 0.309 | 0.256 | 0.249 |
| +15.65 | 0.315 | 0.3 | 0.241 |
| +15.90 | 0.318 | 0.35 | 0.256 |
| +16.15 | 0.32 | 0.386 | 0.283 |
| +16.40 | 0.32 | 0.4 | 0.317 |
| +16.65 |  | 0.4 | 0.371 |
| +16.90 |  | 0.39 | 0.462 |
| +17.15 |  | 0.375 | 0.599 |
| +17.40 |  | 0.358 | 0.743 |
| +17.65 |  | 0.341 | 0.815 |
| +17.90 |  | 0.323 |  |
| +18.15 |  | 0.304 |  |
| +18.40 |  | 0.283 |  |

#### Cd

The curves' zero, the half height of Cd4Bi2O9's, lies at 308.43 eV on the scale with the file's constant. The cross-sections are in Mb per atom.

| Energy (eV) | Cd5Bi6PbO18F6 (F1) | Cd4Bi2O9 | Cd2PbO4 | CdF2 |
| --- | --- | --- | --- | --- |
| -10.35 | 0 | 0 | 0 | 0 |
| -10.10 | 0 | 0 | 0 | 0 |
| -9.85 | 0 | 0 | 0 | 0 |
| -9.60 | 0 | 0 | 0 | 0 |
| -9.35 | 0 | 0 | 0 | 0 |
| -9.10 | 0 | 0 | 0 | 0 |
| -8.85 | 0 | 0 | 0 | 0 |
| -8.60 | 0 | 0 | 0 | 0 |
| -8.35 | 0 | 0 | 0 | 0 |
| -8.10 | 0 | 0.0000486 | 0 | 0 |
| -7.85 | 0.0000343 | 0.0000691 | 0.0000325 | 0 |
| -7.60 | 0.0000449 | 0.0001 | 0.0000432 | 0 |
| -7.35 | 0.0000581 | 0.000142 | 0.0000564 | 0 |
| -7.10 | 0.0000744 | 0.000202 | 0.0000739 | 0 |
| -6.85 | 0.0000999 | 0.000292 | 0.000102 | 0 |
| -6.60 | 0.000143 | 0.000425 | 0.00014 | 0 |
| -6.35 | 0.000219 | 0.000591 | 0.000188 | 0 |
| -6.10 | 0.000348 | 0.000738 | 0.00025 | 0 |
| -5.85 | 0.000521 | 0.00078 | 0.000321 | 0 |
| -5.60 | 0.000699 | 0.000708 | 0.000411 | 0 |
| -5.35 | 0.000866 | 0.000638 | 0.000547 | 0.0000832 |
| -5.10 | 0.00102 | 0.000713 | 0.000744 | 0.000115 |
| -4.85 | 0.00112 | 0.000921 | 0.000973 | 0.000225 |
| -4.60 | 0.00114 | 0.00112 | 0.00119 | 0.000307 |
| -4.35 | 0.00115 | 0.00123 | 0.00143 | 0.000387 |
| -4.10 | 0.00126 | 0.00145 | 0.0017 | 0.000532 |
| -3.85 | 0.00161 | 0.00213 | 0.00186 | 0.000777 |
| -3.60 | 0.00232 | 0.0034 | 0.00194 | 0.0011 |
| -3.35 | 0.00334 | 0.00495 | 0.00235 | 0.0014 |
| -3.10 | 0.00443 | 0.0062 | 0.0034 | 0.00163 |
| -2.85 | 0.00539 | 0.00715 | 0.00494 | 0.00189 |
| -2.60 | 0.0064 | 0.0084 | 0.0066 | 0.00228 |
| -2.35 | 0.00772 | 0.0102 | 0.0083 | 0.00283 |
| -2.10 | 0.00927 | 0.0122 | 0.00999 | 0.0036 |
| -1.85 | 0.0108 | 0.0139 | 0.0115 | 0.00456 |
| -1.60 | 0.0122 | 0.0152 | 0.013 | 0.00556 |
| -1.35 | 0.0139 | 0.0162 | 0.0145 | 0.00634 |
| -1.10 | 0.0164 | 0.017 | 0.016 | 0.00693 |
| -0.85 | 0.0194 | 0.0175 | 0.0172 | 0.0076 |
| -0.60 | 0.0224 | 0.0178 | 0.0187 | 0.00835 |
| -0.35 | 0.0252 | 0.0184 | 0.0206 | 0.00915 |
| -0.10 | 0.028 | 0.0203 | 0.0217 | 0.0109 |
| +0.15 | 0.0306 | 0.0248 | 0.0215 | 0.0161 |
| +0.40 | 0.0324 | 0.0325 | 0.0218 | 0.0293 |
| +0.65 | 0.0332 | 0.0401 | 0.0238 | 0.052 |
| +0.90 | 0.0335 | 0.0414 | 0.026 | 0.0728 |
| +1.15 | 0.0332 | 0.0355 | 0.0267 | 0.0737 |
| +1.40 | 0.0315 | 0.0271 | 0.0256 | 0.056 |
| +1.65 | 0.029 | 0.0208 | 0.0239 | 0.0379 |
| +1.90 | 0.0264 | 0.0177 | 0.0223 | 0.0277 |
| +2.15 | 0.0243 | 0.0172 | 0.0215 | 0.0225 |
| +2.40 | 0.0224 | 0.0185 | 0.0221 | 0.0198 |
| +2.65 | 0.0208 | 0.0203 | 0.0244 | 0.0199 |
| +2.90 | 0.0196 | 0.0219 | 0.0271 | 0.0246 |
| +3.15 | 0.0187 | 0.0237 | 0.0291 | 0.0341 |
| +3.40 | 0.0178 | 0.026 | 0.0295 | 0.0442 |
| +3.65 | 0.0169 | 0.0267 | 0.0286 | 0.0486 |
| +3.90 | 0.0161 | 0.0247 | 0.0269 | 0.0451 |
| +4.15 | 0.0153 | 0.0213 | 0.0252 | 0.0378 |
| +4.40 | 0.0146 | 0.0182 | 0.0237 | 0.0308 |
| +4.65 | 0.014 | 0.0166 | 0.0224 | 0.0253 |
| +4.90 | 0.0137 | 0.0166 | 0.0212 | 0.0212 |
| +5.15 | 0.0133 | 0.0172 | 0.0203 | 0.0177 |
| +5.40 | 0.0128 | 0.0169 | 0.0199 | 0.0147 |
| +5.65 | 0.0123 | 0.0154 | 0.0202 | 0.0123 |
| +5.90 | 0.0119 | 0.0136 | 0.0205 | 0.0105 |
| +6.15 | 0.0118 | 0.0119 | 0.02 | 0.00918 |
| +6.40 | 0.0119 | 0.0108 | 0.0183 | 0.00804 |
| +6.65 | 0.0121 | 0.0104 | 0.0156 | 0.00704 |
| +6.90 | 0.0124 | 0.011 | 0.0128 | 0.00624 |
| +7.15 | 0.0124 | 0.0121 | 0.0105 | 0.00596 |
| +7.40 | 0.0122 | 0.0131 | 0.00868 | 0.00647 |
| +7.65 | 0.0117 | 0.0131 | 0.00739 | 0.00709 |
| +7.90 | 0.0112 | 0.0122 | 0.00663 | 0.007 |
| +8.15 | 0.0108 | 0.0108 | 0.00617 | 0.00607 |
| +8.40 | 0.0104 | 0.00952 | 0.00568 | 0.00473 |
| +8.65 | 0.0102 | 0.00864 | 0.00504 | 0.00356 |
| +8.90 | 0.0101 | 0.00814 | 0.00443 | 0.00288 |
| +9.15 | 0.0102 | 0.00785 | 0.00399 | 0.00261 |
| +9.40 | 0.0104 | 0.00773 | 0.00382 | 0.00249 |
| +9.65 | 0.0106 | 0.00776 | 0.00387 | 0.00246 |
| +9.90 | 0.0108 | 0.00789 | 0.0041 | 0.00257 |
| +10.15 | 0.0111 | 0.00813 | 0.00457 | 0.00291 |
| +10.40 | 0.0112 | 0.00846 | 0.00523 | 0.00344 |
| +10.65 | 0.0111 | 0.00873 | 0.00579 | 0.00397 |
| +10.90 | 0.0108 | 0.00882 | 0.00608 | 0.00432 |
| +11.15 | 0.0105 | 0.00873 | 0.0062 | 0.00451 |
| +11.40 | 0.0102 | 0.00847 | 0.00631 | 0.00475 |
| +11.65 | 0.0101 | 0.0081 |  | 0.0052 |
| +11.90 | 0.0101 |  |  | 0.00571 |
| +12.15 | 0.0102 |  |  | 0.00601 |
| +12.40 | 0.0103 |  |  | 0.00613 |
| +12.65 | 0.0102 |  |  | 0.00629 |
| +12.90 | 0.0102 |  |  | 0.00667 |
| +13.15 |  |  |  | 0.00747 |

| Element | Phase | Reference | Up to five most prominent maxima, in eV (height in Mb) | Misfit to the reference (%) | Shift that aligns them (eV) |
| --- | --- | --- | --- | --- | --- |
| O | Cd5Bi6PbO18F6 (F1) | BiOF | -2.3 (0.46), +1.0 (0.955), +4.5 (0.545), +8.8 (0.885), +14.6 (0.49) | 51.9 | shapes differ |
| O | BiOF | BiOF | +0.6 (1.45), +2.1 (1.52), +8.2 (1.22), +11.2 (0.76), +16.6 (0.636) | the reference |  |
| O | Cd4Bi2O9 | BiOF | -2.6 (0.547), +0.8 (0.758), +2.0 (0.8), +4.9 (1.05), +9.7 (0.385) | 65.5 | shapes differ |
| O | Cd2PbO4 | BiOF | -1.4 (0.636), +0.9 (0.753), +4.7 (0.907), +7.1 (0.715) | 66.9 | shapes differ |
| O | O2 | BiOF | -1.2 (2.41), +5.8 (3.23), +7.3 (3.02), +12.2 (0.546) | 65.7 | shapes differ |
| F | Cd5Bi6PbO18F6 (F1) | BiOF | +1.1 (0.426), +5.5 (0.443), +9.2 (0.326) | 54.6 | shapes differ |
| F | BiOF | BiOF | +0.5 (0.561), +7.5 (0.669), +11.3 (0.507), +16.5 (0.401) | the reference |  |
| F | CdF2 | BiOF | +2.7 (0.551), +5.5 (0.531), +8.9 (0.629), +14.6 (0.345) | 54.5 | shapes differ |
| Cd | Cd5Bi6PbO18F6 (F1) | Cd4Bi2O9 | +0.9 (0.0336), +10.4 (0.0112) | 22.9 | shapes differ |
| Cd | Cd4Bi2O9 | Cd4Bi2O9 | +0.8 (0.0419), +3.6 (0.0268), +7.5 (0.0132) | the reference |  |
| Cd | Cd2PbO4 | Cd4Bi2O9 | +1.1 (0.0267), +3.3 (0.0296) | 24.5 | shapes differ |
| Cd | CdF2 | Cd4Bi2O9 | +1.1 (0.0763), +3.6 (0.0486) | 34.9 | shapes differ |

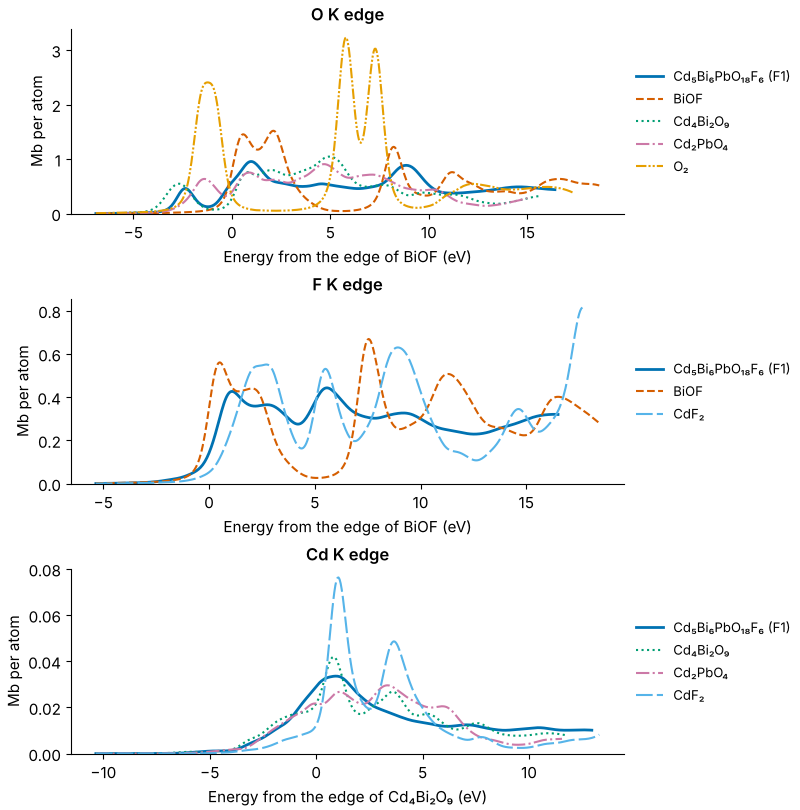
The K edges of a powder of Cd5Bi6PbO18F6 (F1) and of its competing phases, with a whole core hole, in r²SCAN. Lines are broadened by a Gaussian of 0.7 eV and a Lorentzian of 0.4 eV. The hole's lifetime isn't included, and would blur a heavy element's edge much more.

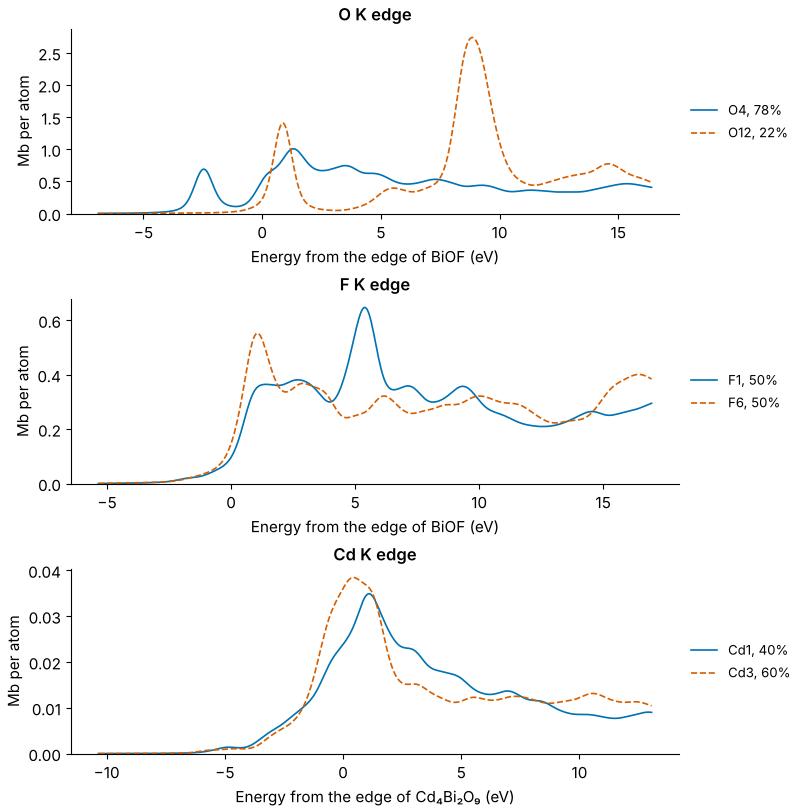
The K edges of single sites of Cd5Bi6PbO18F6 (F1-1), each with the share of the element's atoms that it stands for.

### Wall times

Each is the whole time from the start to the converged result. Like runs can differ several times over from one machine to another.

```
VASP, r²SCAN, ground state, a hole in O4's 1s and its K edge, Cd5Bi6PbO18F6 (F1-1), 72 atoms, 450 eV, 3×3×2 k-points, then 900 bands on 3×3×2: 13.5 min on 60 virtual CPU cores (AMD EPYC)
VASP, r²SCAN, ground state, a hole in O12's 1s and its K edge, Cd5Bi6PbO18F6 (F1-1), 72 atoms, 450 eV, 3×3×2 k-points, then 900 bands on 3×3×2: 23.5 min on 60 virtual CPU cores (Intel(R) Xeon(R) Processor)
VASP, r²SCAN, ground state, a hole in F1's 1s and its K edge, Cd5Bi6PbO18F6 (F1-1), 72 atoms, 450 eV, 3×3×2 k-points, then 900 bands on 3×3×2: 22.1 min on 60 virtual CPU cores (AMD EPYC)
VASP, r²SCAN, ground state, a hole in F6's 1s and its K edge, Cd5Bi6PbO18F6 (F1-1), 72 atoms, 450 eV, 3×3×2 k-points, then 900 bands on 3×3×2: 13.1 min on 60 virtual CPU cores (AMD EPYC)
VASP, r²SCAN, ground state, a hole in Cd1's 1s and its K edge, Cd5Bi6PbO18F6 (F1-1), 72 atoms, 450 eV, 3×3×2 k-points, then 900 bands on 3×3×2: 16.4 min on 60 virtual CPU cores (AMD EPYC)
VASP, r²SCAN, ground state, a hole in Cd3's 1s and its K edge, Cd5Bi6PbO18F6 (F1-1), 72 atoms, 450 eV, 3×3×2 k-points, then 900 bands on 3×3×2: 18.3 min on 60 virtual CPU cores (AMD EPYC)
VASP, r²SCAN, ground state, a hole in O8's 1s and its K edge, Cd5Bi6PbO18F6 (F1-6), 72 atoms, 450 eV, 3×3×2 k-points, then 900 bands on 3×3×2: 38.7 min on 60 virtual CPU cores (Intel(R) Xeon(R) Processor)
VASP, r²SCAN, ground state, a hole in O15's 1s and its K edge, Cd5Bi6PbO18F6 (F1-6), 72 atoms, 450 eV, 3×3×2 k-points, then 900 bands on 3×3×2: 12.1 min on 60 virtual CPU cores (AMD EPYC)
VASP, r²SCAN, ground state, a hole in F2's 1s and its K edge, Cd5Bi6PbO18F6 (F1-6), 72 atoms, 450 eV, 3×3×2 k-points, then 900 bands on 3×3×2: 13.2 min on 60 virtual CPU cores (AMD EPYC)
VASP, r²SCAN, ground state, a hole in F6's 1s and its K edge, Cd5Bi6PbO18F6 (F1-6), 72 atoms, 450 eV, 3×3×2 k-points, then 900 bands on 3×3×2: 14.7 min on 60 virtual CPU cores (AMD EPYC)
VASP, r²SCAN, ground state, a hole in Cd2's 1s and its K edge, Cd5Bi6PbO18F6 (F1-6), 72 atoms, 450 eV, 3×3×2 k-points, then 900 bands on 3×3×2: 19.7 min on 60 virtual CPU cores (AMD EPYC)
VASP, r²SCAN, ground state, a hole in Cd3's 1s and its K edge, Cd5Bi6PbO18F6 (F1-6), 72 atoms, 450 eV, 3×3×2 k-points, then 900 bands on 3×3×2: 55.7 min on 60 virtual CPU cores (AMD EPYC)
VASP, r²SCAN, ground state, a hole in O1's 1s and its K edge, BiOF, 48 atoms, 450 eV, 2×3×2 k-points, then 544 bands on 3×4×3: 9.8 min on 16 virtual CPU cores (AMD EPYC)
VASP, r²SCAN, ground state, a hole in F1's 1s and its K edge, BiOF, 48 atoms, 450 eV, 2×3×2 k-points, then 544 bands on 3×4×3: 9.3 min on 16 virtual CPU cores (AMD EPYC)
VASP, r²SCAN, ground state, a hole in O1's 1s and its K edge, Cd4Bi2O9, 90 atoms, 450 eV, 4×4×2 k-points, then 1080 bands on 5×5×3: 30.9 min on 60 virtual CPU cores (AMD EPYC)
VASP, r²SCAN, ground state, a hole in O2's 1s and its K edge, Cd4Bi2O9, 90 atoms, 450 eV, 4×4×2 k-points, then 1080 bands on 5×5×3: 32.8 min on 60 virtual CPU cores (AMD EPYC)
VASP, r²SCAN, ground state, a hole in Cd2's 1s and its K edge, Cd4Bi2O9, 90 atoms, 450 eV, 4×4×2 k-points, then 1080 bands on 5×5×3: 50.0 min on 60 virtual CPU cores (AMD EPYC)
VASP, r²SCAN, ground state, a hole in O1's 1s and its K edge, Cd2PbO4, 56 atoms, 450 eV, 3×3×2 k-points, then 640 bands on 3×3×3: 20.2 min on 16 virtual CPU cores (Intel(R) Xeon(R) Processor)
VASP, r²SCAN, ground state, a hole in O2's 1s and its K edge, Cd2PbO4, 56 atoms, 450 eV, 3×3×2 k-points, then 640 bands on 3×3×3: 8.3 min on 16 virtual CPU cores (AMD EPYC)
VASP, r²SCAN, ground state, a hole in Cd1's 1s and its K edge, Cd2PbO4, 56 atoms, 450 eV, 3×3×2 k-points, then 640 bands on 3×3×3: 19.2 min on 16 virtual CPU cores (AMD EPYC)
VASP, r²SCAN, ground state, a hole in O2's 1s and its K edge, O2, 48 atoms, 450 eV, 3×2×2 k-points, then 660 bands on 4×3×3: 8.6 min on 60 virtual CPU cores (AMD EPYC)
VASP, r²SCAN, ground state, a hole in F1's 1s and its K edge, CdF2, 39 atoms, 450 eV, 3×3×3 k-points, then 464 bands on 4×4×4: 7.9 min on 16 virtual CPU cores (AMD EPYC)
VASP, r²SCAN, ground state, a hole in Cd1's 1s and its K edge, CdF2, 39 atoms, 450 eV, 3×3×3 k-points, then 464 bands on 4×4×4: 7.0 min on 16 virtual CPU cores (AMD EPYC)
```

Further known sources of error: forms, sites, paths or phases that the search missed; a numerical error that none of the above covers.

## Surface energies, cleavage and equilibrium shape of Cd₅Bi₆PbO₁₈F₆, polymorph F1

### Set-up

The slabs are cut from F1-1, the ordering of polymorph F1 that stands for the most weight at 300 K, 60%. Some spins start up and the others down, as in the lowest order that fits the crystal's cell. No other order or filling of the orbitals was tried in the slabs. No U is applied. Miller indices refer to the conventional P1 cell with a = 5.611, b = 7.993 and c = 12.469 Å, α = 93.0°, β = 101.3° and γ = 92.8°.

A face's energy γ is what it costs to make a unit of its area, found from a slab with two faces: γ = (E_slab − N e_crystal)/2A, where the slab has N atoms and A is the area of one side. It sets which faces a crystal shows, where it cleaves, and how much small particles or thin films pay for their surface.

The many faces and cuts are ranked first in PET-OMat, an open machine-learned potential trained on PBE and PBE+U, with the D3 dispersion correction added. The faces tried are the lattice's densest planes and those whose planes of atoms lie furthest apart. Each is cut between every two planes of atoms, through a plane whose atoms can be shared between the two sides, and along the path that breaks the weakest bonds, which needn't be flat. Every slab has the crystal's own composition. The lowest cuts are relaxed with their middle held, first in their own symmetry and then after a random shake of 0.1 Å.

### The ranking in PET-OMat

| Face | Spacing of lattice planes (Å) | Widest empty space between planes of atoms (Å) | Faces of its kind, with their opposites |
| --- | --- | --- | --- |
| (001) | 12.20 | 1.43 | 2 |
| (010) | 7.97 | 1.10 | 2 |
| (0 1 −1) | 6.87 | 0.62 | 2 |
| (011) | 6.49 | 0.63 | 2 |
| (100) | 5.49 | 0.56 | 2 |
| (1 0 −1) | 5.43 | 0.66 | 2 |
| (0 1 −2) | 5.00 | 0.67 | 2 |
| (012) | 4.70 | 0.49 | 2 |
| (101) | 4.67 | 0.56 | 2 |
| (1 −1 0) | 4.66 | 0.42 | 2 |
| (111) | 3.90 | 0.71 | 2 |

For the cuts that were relaxed the program returned the following, with energies in J/m². Each relaxation has at most 90 steps, and a shake is kept only if it gains over 0.02 J/m² and 4%. A result is rejected if an atom moves over 3 Å, atoms come too close, the slab swells by 2.4 Å or its surface energy falls below −0.03 J/m², which may also drop a real reconstruction. Broken bonds are counted for one surface cell, whose area is given. A bond's cutoff is put in the widest gap among that pair's distances in the crystal, between 1.15 and 1.4 times the shortest, which gives 3.14 Å for Bi–F, 2.61 Å for Bi–O, 2.73 Å for Cd–F, 2.72 Å for Cd–O, 1.54 Å for O–O and 2.69 Å for Pb–O.

| Face | Atoms | Area (Å²) | Like sides | Broken bonds | Largest move (Å) | As cut | Relaxed | Shaken |
| --- | --- | --- | --- | --- | --- | --- | --- | --- |
| (010) | 72 | 68.6 | no | 2 Bi–O, 3 Bi–F | 1.20 | 0.626 | 0.270 | 0.270 |
| (010) | 72 | 68.6 | no | 2 Bi–O, 3 Bi–F | 1.28 | 0.628 | 0.296 | 0.294 |
| (001) | 72 | 44.8 | no | 2 Cd–F, 2 Cd–O, 1 Bi–F | 1.59 | 0.788 | 0.336 | 0.336 |
| (001) | 144 | 89.6 | no | 2 Bi–F, 5 Cd–F, 2 Cd–O | 2.79 | 0.887 | 0.364 | 0.363 |
| (001) | 144 | 89.6 | no | 2 Bi–F, 5 Cd–F, 2 Cd–O | 1.39 | 0.852 | 0.367 | 0.367 |
| (001) | 72 | 44.8 | no | 2 Cd–F, 2 Cd–O, 1 Bi–F | 1.18 | 0.769 | 0.381 | 0.379 |
| (010) | 72 | 68.6 | no | 1 Cd–O, 2 Bi–O, 2 Cd–F | 1.92 | 0.927 | 0.423 | 0.423 |
| (011) | 72 | 84.3 | no | 2 Bi–F, 2 Cd–F, 1 Cd–O, 2 Pb–O, 1 Bi–O | 2.28 | 1.166 | 0.453 | 0.453 |
| (010) | 144 | 137.2 | no | 1 O–O, 4 Bi–O, 6 Bi–F | 1.85 | 0.939 | 0.494 | 0.484 |
| (0 1 −1) | 72 | 79.5 | no | 4 Bi–F, 2 Cd–F, 2 Bi–O, 2 Cd–O | 1.21 | 0.890 | 0.500 | 0.500 |
| (011) | 144 | 168.6 | no | 5 Bi–F, 3 Cd–F, 2 Cd–O, 4 Pb–O, 2 Bi–O | 1.02 | 1.162 | 0.503 (cut to 40 steps, as more were rejected) | rejected |
| (011) | 144 | 168.6 | no | 3 Bi–O, 3 Pb–O, 3 Cd–O, 4 Bi–F, 4 Cd–F | 1.30 | 1.173 | 0.508 | 0.507 |
| (011) | 72 | 84.3 | no | 5 Bi–F, 1 Cd–O, 1 Pb–O, 1 Bi–O | 2.51 | 1.270 | 0.523 | 0.522 |
| (1 −1 0) | 72 | 117.4 | no | 3 Bi–F, 4 Bi–O, 5 Cd–O, 1 Cd–F, 1 Pb–O | 2.64 | 1.023 | 0.581 | 0.581 |
| (111) | 108 | 140.0 | no | 5 Bi–F, 3 Cd–F, 6 Cd–O, 1 Bi–O, 2 Pb–O | 1.22 | 1.012 | 0.585 | 0.585 |
| (011) | 72 | 84.3 | no | 1 Cd–O, 1 Pb–O, 1 Cd–F, 3 Bi–F, 1 Bi–O | 1.21 | 1.003 | 0.589 | 0.589 |
| (111) | 108 | 140.0 | no | 3 Bi–F, 4 Cd–F, 6 Cd–O, 1 Bi–O, 2 Pb–O | 1.17 | 0.970 | 0.604 | 0.604 |
| (0 1 −1) | 72 | 79.5 | no | 2 Cd–O, 5 Bi–O, 1 Pb–O, 1 Cd–F, 1 Bi–F | 1.64 | 1.232 | 0.606 | 0.606 |
| (111) | 108 | 140.0 | no | 5 Bi–F, 3 Cd–F, 6 Cd–O, 1 Bi–O, 2 Pb–O | 1.18 | 1.014 | 0.608 | 0.608 |
| (101) | 72 | 117.0 | no | 2 Bi–F, 3 Cd–F, 6 Cd–O, 1 Bi–O, 1 Pb–O | 2.41 | 0.983 | 0.616 | 0.616 |
| (0 1 −1) | 72 | 79.5 | no | 2 Cd–F, 4 Bi–F, 2 Bi–O, 1 Cd–O | 1.29 | 1.067 | 0.625 | 0.625 |
| (011) | 72 | 84.3 | no | 1 Cd–O, 1 Pb–O, 1 Cd–F, 3 Bi–F, 1 Bi–O | 1.08 | 1.007 | 0.631 | 0.631 |
| (101) | 72 | 117.0 | no | 2 Bi–F, 4 Cd–F, 6 Cd–O, 1 Bi–O, 1 Pb–O | 2.48 | 1.028 | 0.645 | 0.645 |
| (1 −1 0) | 144 | 234.8 | no | 10 Bi–O, 1 Pb–O, 6 Bi–F, 10 Cd–O, 2 Cd–F | 2.72 | 1.114 | 0.650 (cut to 40 steps, as more were rejected) | 0.639 |
| (100) | 72 | 99.5 | no | 1 Pb–O, 6 Cd–O, 1 Bi–O, 1 Bi–F, 3 Cd–F | 2.41 | 1.256 | 0.663 | 0.663 |
| (1 −1 0) | 72 | 117.4 | no | 4 Bi–F, 2 Bi–O, 3 Cd–O, 2 Cd–F, 2 Pb–O | 1.35 | 1.027 | 0.668 | 0.667 |
| (1 −1 0) | 144 | 234.8 | no | 7 Bi–F, 9 Bi–O, 10 Cd–O, 2 Cd–F, 2 Pb–O | 2.42 | 1.151 | 0.670 | 0.662 |
| (100) | 72 | 99.5 | no | 5 Cd–O, 3 Bi–O, 1 Pb–O, 3 Bi–F, 2 Cd–F | 1.44 | 1.339 | 0.674 | 0.673 |
| (0 1 −1) | 144 | 159.0 | no | 4 Cd–O, 10 Bi–O, 2 Cd–F, 2 Bi–F | 1.60 | 1.281 | 0.709 | 0.707 |
| (012) | 72 | 116.3 | no | 1 Bi–O, 4 Cd–O, 4 Bi–F, 2 Pb–O, 1 Cd–F | 1.19 | 1.252 | 0.728 | 0.728 |
| (100) | 72 | 99.5 | no | 1 Pb–O, 6 Cd–O, 1 Bi–O, 1 Bi–F, 3 Cd–F | 2.60 | 1.261 | 0.729 | 0.729 |
| (101) | 72 | 117.0 | no | 2 Bi–F, 3 Cd–F, 1 Bi–O, 2 Pb–O, 6 Cd–O | 2.27 | 1.121 | 0.732 | 0.726 |
| (101) | 72 | 117.0 | no | 2 Pb–O, 4 Bi–O, 4 Cd–O, 1 Bi–F, 3 Cd–F | 1.59 | 1.167 | 0.734 | 0.734 |
| (1 0 −1) | 72 | 100.7 | no | 1 Cd–F, 1 Pb–O, 7 Cd–O, 2 Bi–O, 4 Bi–F | 1.83 | 1.373 | 0.737 | 0.737 |
| (1 −1 0) | 72 | 117.4 | no | 3 Cd–O, 2 Cd–F, 5 Bi–O, 2 Pb–O, 1 Bi–F | 1.99 | 1.134 | 0.743 | 0.743 |
| (1 0 −1) | 72 | 100.7 | no | 2 Bi–O, 1 Bi–F, 3 Cd–F, 3 Cd–O, 3 Pb–O | 1.53 | 1.240 | 0.753 | 0.753 |
| (012) | 72 | 116.3 | no | 4 Cd–O, 1 Pb–O, 1 Bi–O, 4 Bi–F, 1 Cd–F | 1.30 | 1.123 | 0.774 | 0.774 |
| (111) | 108 | 140.0 | no | 5 Cd–O, 6 Bi–O, 3 Cd–F, 1 Bi–F, 2 Pb–O | 0.77 | 1.099 | 0.774 (cut to 15 steps, as more were rejected) | rejected |
| (012) | 72 | 116.3 | no | 4 Bi–F, 3 Cd–F, 2 Cd–O, 1 Pb–O, 1 Bi–O | 1.58 | 1.041 | 0.776 | 0.773 |
| (012) | 72 | 116.3 | no | 2 Cd–F, 6 Bi–F, 3 Cd–O, 1 Pb–O, 1 Bi–O | 2.56 | 1.222 | 0.781 | 0.781 |
| (1 0 −1) | 72 | 100.7 | no | 9 Cd–O, 1 Cd–F, 2 Pb–O, 2 Bi–O, 1 Bi–F | 2.92 | 1.600 | 0.796 (cut to 40 steps, as more were rejected) | rejected |
| (0 1 −2) | 144 | 218.7 | no | 9 Bi–O, 3 Pb–O, 7 Cd–O, 8 Cd–F, 8 Bi–F | 2.22 | 1.475 | 0.799 | 0.797 |
| (1 0 −1) | 72 | 100.7 | no | 7 Cd–O, 1 Bi–O, 1 Pb–O, 3 Cd–F | 1.16 | 1.236 | 0.799 | 0.799 |
| (100) | 72 | 99.5 | no | 1 Bi–F, 3 Cd–F, 2 Bi–O, 6 Cd–O | 1.37 | 1.277 | 0.804 | 0.804 |
| (1 −1 0) | 72 | 117.4 | no | 3 Bi–F, 3 Bi–O, 3 Cd–F, 1 Pb–O, 5 Cd–O | 1.21 | 1.280 | 0.805 | 0.805 |
| (0 1 −2) | 144 | 218.7 | no | 9 Bi–O, 3 Pb–O, 7 Cd–O, 8 Cd–F, 8 Bi–F | 2.18 | 1.478 | 0.813 | 0.811 |
| (012) | 72 | 116.3 | no | 4 Cd–O, 1 Pb–O, 4 Bi–F, 2 Cd–F, 1 Bi–O | 2.01 | 1.253 | 0.840 | 0.839 |
| (1 0 −1) | 72 | 100.7 | no | 1 Cd–F, 1 Pb–O, 7 Cd–O, 2 Bi–O, 4 Bi–F | 2.63 | 1.390 | 0.876 | 0.876 |
| (012) | 72 | 116.3 | no | 2 Cd–F, 6 Bi–F, 3 Cd–O, 1 Pb–O, 1 Bi–O | 2.09 | 1.225 | 0.891 | 0.891 |
| (1 0 −1) | 72 | 100.7 | no | 5 Cd–O, 5 Bi–O, 3 Cd–F | 1.70 | 1.593 | 0.906 | 0.903 |

A face's best cut is its lowest, though a tie within 5% goes to one with like sides, and then to the one with fewest atoms. The whole ranking took 27 minutes on a machine with 16 CPU cores.

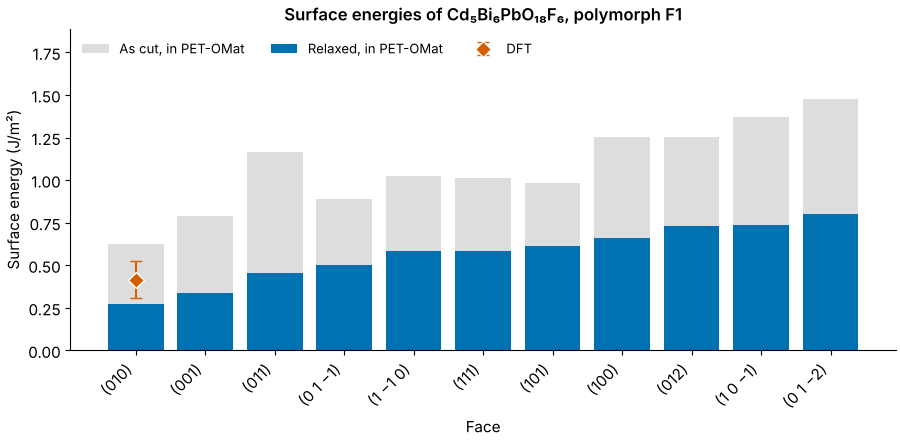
The energy of each face's best cut, before and after relaxing in PET-OMat, and in DFT for the faces that were run there, with their numerical errors where those are larger than the markers.

### The equilibrium shape

By Wulff's construction, the shape of least surface energy for its volume has each face at a distance from the centre in proportion to its γ. A face whose plane lies outside the others' doesn't appear. Where a slab's sides differ, both get their mean energy.

| Face | γ (J/m²) | Share of the area |
| --- | --- | --- |
| (010) | 0.270 | 42% |
| (001) | 0.336 | 35% |
| (011) | 0.453 | none |
| (0 1 −1) | 0.500 | none |
| (1 −1 0) | 0.581 | 9% |
| (111) | 0.585 | 3% |
| (101) | 0.616 | 3% |
| (100) | 0.663 | 5% |
| (012) | 0.728 | none |
| (1 0 −1) | 0.737 | 3% |
| (0 1 −2) | 0.799 | none |

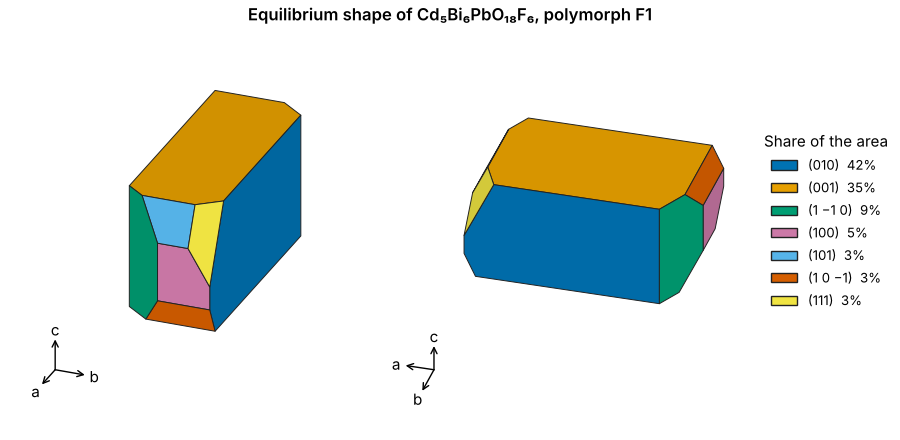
The equilibrium shape by Wulff's construction from PET-OMat's surface energies, seen from two directions. Faces that symmetry makes equal share a colour with their opposites, and the arrows are the cell's edges.

The mean over the area is Σ share × γ = 0.376 J/m², and the faces' spread about it is 38% of that. With the distances in units of γ, the shape has an area of 3.62 and a volume of 0.4532, so its shape factor A/V^(2/3) is 6.14, against (36π)^(1/3) = 4.84 for a sphere. The crystal has 15.18 Å³ an atom, so a particle whose volume is that of a cube of side L has a surface energy per atom of 23.44 meV/Å² × 6.14 × 15.18 Å³/L, which is 44 meV for 5 nm, 11 meV for 20 nm and 2 meV for 100 nm.

### Slabs in DFT

The face (010) is calculated in r²SCAN+rVV10, in VASP with a 600 eV cutoff. Each run starts from PET-OMat's slab. After each DFT point, the next geometry is the least of PET-OMat's energy with its slope corrected to DFT's forces, within 0.2 Å.

#### The (010) face

The slab has 72 atoms in 2 repeats of the crystal, and as cut is 16.1 Å thick between its outermost atoms, with 14.5 Å of vacuum. Its surface cell is 5.611 by 12.469 Å at 78.7°, with an area of 68.62 Å², and its k-mesh is 3×2×1. The cut breaks 2 Bi–O bonds and 3 Bi–F bonds in each surface cell. For speed the projectors are applied in real space, here and in the crystal's run. Its two sides differ, so a dipole correction is applied, and the energy is the mean of the two. The 23 atoms nearest the middle are held.

The crystal itself is calculated first, in a cell with the same surface vectors and a 3×2×3 mesh, so that errors of the mesh cancel. VASP printed:

```
  FREE ENERGIE OF THE ION-ELECTRON SYSTEM (eV)
  ---------------------------------------------------
  free  energy   TOTEN  =      -672.73467178 eV

  energy  without entropy=     -672.73467178  energy(sigma->0) =     -672.73467178

 POSITION                                       TOTAL-FORCE (eV/Angst)
 -----------------------------------------------------------------------------------
      4.56129      3.94055      1.25614        -0.007865      0.005554      0.005853
      5.23029      3.36767      4.30587         0.018976      0.006873      0.000826
      4.35639      1.39563      2.64607        -0.010300      0.002155     -0.007438
      1.84305      5.39550      2.20848         0.007500     -0.002777      0.006316
      2.40863      8.05693      0.94198        -0.005386      0.007274     -0.000183
      1.81343      2.78676      0.85792         0.005960      0.002241     -0.002249
      1.93253      3.19153      5.54101         0.005513      0.002280     -0.013992
      2.53664      9.80860      4.03369         0.001321      0.006221     -0.029910
      5.67695      6.69167      0.59383         0.008299      0.008130      0.002559
      3.43304      7.89399      6.08101         0.031614      0.000851      0.016433
      7.48069     11.34127      1.47808        -0.006484     -0.009417      0.005287
      3.47565     10.44341      4.45330        -0.005629     -0.034979      0.027828
      4.99178      4.88172      6.69802         0.002977     -0.006407     -0.007845
      4.66820     11.90749      0.94957         0.005138     -0.010067      0.006256
      4.74849      1.77459      7.41875         0.002139     -0.004445     -0.010567
      1.97126      5.61420      7.21992         0.001879      0.009783      0.004143
      1.59700      1.18225      3.17141         0.001158     -0.003559      0.012783
      3.40671      7.16044      5.12231        -0.026735      0.032792     -0.008136
      4.78933     10.12353      7.19609        -0.007148     -0.000222     -0.000716
      1.86494     10.57926      6.69902         0.005046     -0.002056     -0.005159
      4.72830      6.07798      3.09780        -0.005033      0.004572      0.005271
      6.20213      7.67643      5.17349         0.012850      0.004224     -0.000869
      2.72471      0.52361      5.47468        -0.002488     -0.004672     -0.003550
      5.13020      9.28776      2.14528        -0.003491     -0.003449     -0.003778
      3.27117      3.46543      7.26832         0.001442     -0.000223     -0.004553
      3.59452      6.19019      0.87194         0.000956     -0.000448     -0.008590
      6.37924      8.59315      7.06392        -0.005801     -0.007114      0.000275
      5.96004     12.08392      7.40008        -0.002341      0.005497      0.004212
      3.48565      9.93130      0.68093         0.002755     -0.003377     -0.001633
      0.52214      1.05412      1.30149        -0.001268     -0.000859     -0.011569
      0.63859      1.56293      5.08867        -0.004874      0.012942      0.017091
      3.47926      3.29972      3.04857        -0.003299     -0.000550      0.006606
      0.79482      5.06562      5.14754        -0.010258      0.006704     -0.000980
      6.52075      7.46860      2.46315         0.002139     -0.019354      0.003402
      6.42885      4.60689      0.54785        -0.007993     -0.002964     -0.007919
      5.74454     11.74747      2.80290        -0.001271     -0.001155      0.004493
 -----------------------------------------------------------------------------------
    total drift:                                0.004627      0.000244     -0.006571
```

Its 36 atoms have −672.7347 eV, or −18.68707 eV each, and its largest force is 0.045 eV/Å. Those leftover forces are taken off the slab's, and the work that they do is added back to its energy, so that only the face moves the atoms.

The slab's point 1:

```
       N       E                     dE             d eps       ncg     rms          rms(c)
DAV:   1    -0.134162198507E+04   -0.13416E+04   -0.21419E-04  8208   0.561E-02    0.141E-01
DAV:   2    -0.134162222646E+04   -0.24139E-03   -0.21185E-04  5176   0.111E-01    0.255E-01
DAV:   3    -0.134162210486E+04    0.12160E-03   -0.46825E-04  6264   0.934E-02    0.145E-01
DAV:   4    -0.134162223087E+04   -0.12602E-03   -0.12649E-04  5496   0.628E-02    0.117E-01
DAV:   5    -0.134162233124E+04   -0.10036E-03   -0.23905E-04  6112   0.550E-02    0.443E-02
DAV:   6    -0.134162238415E+04   -0.52918E-04   -0.24931E-05  4888   0.205E-02    0.276E-02
DAV:   7    -0.134162241811E+04   -0.33957E-04   -0.11870E-05  4560   0.195E-02    0.114E-02
DAV:   8    -0.134162244009E+04   -0.21979E-04   -0.17716E-05  4512   0.169E-02    0.206E-02
DAV:   9    -0.134162244478E+04   -0.46956E-05   -0.83328E-06  4384   0.139E-02
   1 F= -.13416224E+04 E0= -.13416208E+04  d E =-.329506E-02  mag=    -0.0014

  FREE ENERGIE OF THE ION-ELECTRON SYSTEM (eV)
  ---------------------------------------------------
  free  energy   TOTEN  =     -1341.62244478 eV

  energy  without entropy=    -1341.61914973  energy(sigma->0) =    -1341.62079726

 dipolmoment           0.000000      0.000000     -0.796533 electrons x Angstroem

 POSITION                                       TOTAL-FORCE (eV/Angst)
 -----------------------------------------------------------------------------------
      5.02495      2.87805      7.54151         0.479959     -0.081820      0.484057
      3.73738      7.77067      7.60235         0.073617     -0.619762      0.970574
      1.89600      2.60501      8.66648        -0.330569     -0.001249      0.052177
      3.80041      7.08658      8.61572        -0.154782      0.741251     -0.954850
      5.27924      4.59530      9.66734         0.039780     -0.239357      0.123867
      2.33584      5.07226     10.14661         0.021196     -0.036230      0.177475
      5.05738      1.22296     10.21615         0.169952     -0.002265     -0.224341
      5.65465      6.69351     11.52555         0.036992      0.028562      0.148587
      1.73332      2.75189     11.74948        -0.033101     -0.114222      0.108557
      2.37774      8.03392     11.79466        -0.030249      0.023007      0.150472
      4.61126     11.87100     11.87231         0.047275      0.022837      0.099781
      4.53642      3.86352     12.11640        -0.087545     -0.011494      0.247673
      7.41700     11.38793     12.27138        -0.030769      0.019952      0.170781
      1.84305      5.39550     13.09921         0.008631     -0.138328      0.227817
      4.35639      1.39563     13.53680         0.078318     -0.060869      0.075571
      1.59700      1.18225     14.06214        -0.205577     -0.011582      0.604321
      2.53664      9.80860     14.92443        -0.018702      0.014833     -0.063287
      5.23029      3.36767     15.19660         0.276298      0.081982      0.381263
      3.47565     10.44341     15.34403         0.022499     -0.015793      0.030787
      3.40671      7.16044     16.01305        -0.030362      0.020401     -0.012323
      1.93253      3.19153     16.43174         0.110981      0.108205      0.445854
      3.43304      7.89399     16.97174         0.033812      0.004915      0.050062
      4.99178      4.88172     17.58875        -0.327225     -0.063362      0.250521
      1.97126      5.61420     18.11065        -0.373962      0.012302      0.656965
      4.74852      1.80970     18.42338        -0.002591     -0.018938      0.208431
      5.26002      7.25210     19.49127         0.029371      0.007205      0.123076
      1.43345      3.35966     19.81511         0.252527     -0.063129      0.368691
      1.96227      8.58467     19.83352        -0.017125     -0.006913      0.111362
      1.80165      0.18728     19.83533         0.074611     -0.058978      0.192818
      4.11202      4.54168     20.20145         0.013405      0.036829     -0.090110
      7.04866     11.84993     20.38852        -0.064408     -0.014916      0.151475
      1.33188      5.86164     21.11222         0.014817      0.009678      0.018045
      3.88518      1.98963     21.50028        -0.133683     -0.116307     -0.051129
      1.22641      1.82068     22.08322         0.201639      0.017815     -0.372731
      2.52823     10.60918     22.99148         0.297171     -0.557735      1.533583
      2.76247     10.19741     24.13668        -0.292995      0.544874     -1.561573
      6.48912      6.89880      8.15559         0.053897      0.030155      0.095060
      4.93074     12.18850      8.59157         0.055692      0.017508      0.276252
      2.16411     10.05823      9.61348        -0.004984      0.024995      0.067953
      5.11726      9.47264     10.14401        -0.018253      0.072498      0.053230
      5.13020      9.28776     13.03602        -0.043727      0.099892      0.092318
      4.72830      6.07798     13.98853         0.012622     -0.167436      0.292264
      6.20213      7.67643     16.06422        -0.005114      0.022420      0.353698
      2.72471      0.52361     16.36542         0.128273     -0.031861      0.361757
      7.47614     10.57926     17.58975         0.003564      0.086947      0.275099
      4.78933     10.12353     18.08682        -0.075793      0.120908      0.148308
      4.85110      9.86438     20.97851         0.000511     -0.030341      0.046331
      4.05450      7.19540     21.96007         0.070015      0.010726     -0.180646
      6.76119      8.00011      9.91292        -0.022772     -0.127693     -0.161598
      3.63337      3.07087      9.90476        -0.059701      0.040682     -0.125423
      6.17508     11.49891     10.23295        -0.054916     -0.023068     -0.080898
      3.42834      9.90808     11.54587        -0.002605     -0.053190     -0.113419
      3.57765      6.16669     11.68555        -0.019831      0.014615     -0.147421
      6.37924      8.59315     17.95465        -0.017684      0.024418     -0.213939
      3.27686      3.50084     18.16229        -0.033760     -0.006228     -0.184507
      5.96015     12.09156     18.30256        -0.022627      0.022313     -0.216611
      3.09101     10.42355     19.55794         0.019412     -0.015298     -0.157628
      3.15482      6.71634     19.81843         0.006045      0.002834     -0.036180
      0.48950      1.04912     12.16395         0.001153      0.029274     -0.264041
      5.68527      1.55284     20.28852        -0.042563      0.108412     -0.203726
      0.45008      1.12083      8.22412         0.127844      0.383618      0.099261
      0.91545      4.41537      7.97673        -0.225895     -0.045022     -0.011974
      6.39987      4.60774     11.44188         0.003837      0.111806     -0.381248
      6.52075      7.46860     13.35388         0.057748     -0.014137     -0.612857
      5.74454     11.74747     13.69363        -0.194901     -0.133627     -0.441802
      3.47926      3.29972     13.93930        -0.095762      0.194292     -0.875253
      0.63859      1.56293     15.97940         0.222282     -0.075756     -0.769716
      6.40602      5.06562     16.03827         0.139409     -0.044288     -0.964594
      5.96035      5.18539     19.39471        -0.079561      0.051706     -0.293070
      6.09702      7.97876     21.37645        -0.089649     -0.074988     -0.126096
      2.88966      0.05847     21.66806        -0.000971      0.072929     -0.192963
      2.53740      3.63351     21.72659         0.059560     -0.161420     -0.240218
 -----------------------------------------------------------------------------------
    total drift:                               -0.005457     -0.006161     -0.023861
```

The slab's point 2:

```
       N       E                     dE             d eps       ncg     rms          rms(c)
DAV:   1    -0.130135425997E+04   -0.13014E+04   -0.74011E+03  9280   0.262E+02    0.219E+01
DAV:   2    -0.133932928520E+04   -0.37975E+02   -0.36733E+02 10736   0.555E+01    0.106E+01
DAV:   3    -0.134192184738E+04   -0.25926E+01   -0.20086E+01 10808   0.144E+01    0.821E+00
DAV:   4    -0.134191896803E+04    0.28794E-02   -0.16578E+00 11424   0.482E+00    0.559E+00
DAV:   5    -0.134182437274E+04    0.94595E-01   -0.16574E+00 11152   0.571E+00    0.228E+00
DAV:   6    -0.134184001433E+04   -0.15642E-01   -0.41707E-01 10760   0.208E+00    0.178E+00
DAV:   7    -0.134184076579E+04   -0.75146E-03   -0.13311E-01 11696   0.187E+00    0.831E-01
DAV:   8    -0.134184674395E+04   -0.59782E-02   -0.43305E-02 10712   0.722E-01    0.573E-01
DAV:   9    -0.134184578397E+04    0.95998E-03   -0.13857E-02 12000   0.660E-01    0.338E-01
DAV:  10    -0.134184564246E+04    0.14150E-03   -0.66526E-03 10672   0.380E-01    0.194E-01
DAV:  11    -0.134184561351E+04    0.28951E-04   -0.31044E-03 11328   0.278E-01    0.114E-01
DAV:  12    -0.134184583832E+04   -0.22481E-03   -0.12144E-03 11000   0.134E-01    0.981E-02
DAV:  13    -0.134184599125E+04   -0.15293E-03   -0.32349E-04  8904   0.159E-01    0.484E-02
DAV:  14    -0.134184648719E+04   -0.49594E-03   -0.50323E-04  9392   0.144E-01    0.349E-02
DAV:  15    -0.134184701856E+04   -0.53137E-03   -0.46877E-04 10128   0.103E-01    0.209E-02
DAV:  16    -0.134184740757E+04   -0.38901E-03   -0.24490E-04  8704   0.533E-02    0.199E-02
DAV:  17    -0.134184770584E+04   -0.29827E-03   -0.29720E-05  5144   0.317E-02    0.134E-02
DAV:  18    -0.134184827018E+04   -0.56434E-03   -0.10426E-04  6808   0.359E-02    0.136E-02
DAV:  19    -0.134184837720E+04   -0.10702E-03   -0.30053E-05  5480   0.269E-02    0.780E-03
DAV:  20    -0.134184855807E+04   -0.18087E-03   -0.19997E-05  4936   0.201E-02    0.567E-03
DAV:  21    -0.134184875522E+04   -0.19715E-03   -0.39510E-05  5536   0.197E-02    0.872E-03
DAV:  22    -0.134184881296E+04   -0.57739E-04   -0.15700E-05  5160   0.199E-02    0.589E-03
DAV:  23    -0.134184890353E+04   -0.90576E-04   -0.20671E-05  5088   0.174E-02    0.322E-03
DAV:  24    -0.134184893593E+04   -0.32392E-04   -0.15960E-05  5200   0.151E-02    0.295E-03
DAV:  25    -0.134184894399E+04   -0.80600E-05   -0.83812E-06  4776   0.122E-02
   1 F= -.13418489E+04 E0= -.13418489E+04  d E =-.100496E-08  mag=    -0.0000

  FREE ENERGIE OF THE ION-ELECTRON SYSTEM (eV)
  ---------------------------------------------------
  free  energy   TOTEN  =     -1341.84894399 eV

  energy  without entropy=    -1341.84894398  energy(sigma->0) =    -1341.84894399

 dipolmoment           0.000000      0.000000     -0.702705 electrons x Angstroem
```

The slab's point 3:

```
       N       E                     dE             d eps       ncg     rms          rms(c)
DAV:   1    -0.131702534358E+04   -0.13170E+04   -0.38121E+03  8480   0.154E+02    0.176E+01
DAV:   2    -0.133971867324E+04   -0.22693E+02   -0.21812E+02 10408   0.402E+01    0.928E+00
DAV:   3    -0.134163735509E+04   -0.19187E+01   -0.13113E+01 10744   0.107E+01    0.714E+00
DAV:   4    -0.134187435928E+04   -0.23700E+00   -0.11770E+00 11480   0.367E+00    0.445E+00
DAV:   5    -0.134188140655E+04   -0.70473E-02   -0.94122E-01 11216   0.396E+00    0.187E+00
DAV:   6    -0.134188908349E+04   -0.76769E-02   -0.25521E-01 10960   0.157E+00    0.133E+00
DAV:   7    -0.134188937642E+04   -0.29293E-03   -0.71465E-02 11592   0.122E+00    0.673E-01
DAV:   8    -0.134189680969E+04   -0.74333E-02   -0.31174E-02 11056   0.713E-01    0.452E-01
DAV:   9    -0.134189625139E+04    0.55829E-03   -0.13022E-02 10736   0.854E-01    0.201E-01
DAV:  10    -0.134189674147E+04   -0.49008E-03   -0.10092E-02 10512   0.327E-01    0.200E-01
DAV:  11    -0.134189644537E+04    0.29610E-03   -0.14668E-03 10392   0.205E-01    0.126E-01
DAV:  12    -0.134189613152E+04    0.31385E-03   -0.11100E-03  9600   0.207E-01    0.524E-02
DAV:  13    -0.134189610244E+04    0.29078E-04   -0.46861E-04  9952   0.110E-01    0.460E-02
DAV:  14    -0.134189618657E+04   -0.84127E-04   -0.10290E-04  6816   0.113E-01    0.235E-02
DAV:  15    -0.134189635960E+04   -0.17303E-03   -0.28265E-04  9040   0.948E-02    0.188E-02
DAV:  16    -0.134189648591E+04   -0.12631E-03   -0.23789E-04  8776   0.491E-02    0.176E-02
DAV:  17    -0.134189660784E+04   -0.12193E-03   -0.21816E-05  5096   0.273E-02    0.120E-02
DAV:  18    -0.134189679591E+04   -0.18807E-03   -0.30544E-05  5368   0.346E-02    0.599E-03
DAV:  19    -0.134189694953E+04   -0.15363E-03   -0.44433E-05  5744   0.248E-02    0.547E-03
DAV:  20    -0.134189699115E+04   -0.41614E-04   -0.12772E-05  4840   0.191E-02    0.424E-03
DAV:  21    -0.134189709755E+04   -0.10640E-03   -0.16663E-05  4592   0.172E-02    0.256E-03
DAV:  22    -0.134189718304E+04   -0.85492E-04   -0.19243E-05  5120   0.175E-02    0.228E-03
DAV:  23    -0.134189722682E+04   -0.43773E-04   -0.17382E-05  4920   0.152E-02    0.266E-03
DAV:  24    -0.134189725251E+04   -0.25692E-04   -0.12104E-05  4888   0.151E-02    0.196E-03
DAV:  25    -0.134189727202E+04   -0.19511E-04   -0.89145E-06  4752   0.123E-02
   1 F= -.13418973E+04 E0= -.13418973E+04  d E =-.869501E-11  mag=     0.0000

  FREE ENERGIE OF THE ION-ELECTRON SYSTEM (eV)
  ---------------------------------------------------
  free  energy   TOTEN  =     -1341.89727202 eV

  energy  without entropy=    -1341.89727202  energy(sigma->0) =    -1341.89727202

 dipolmoment           0.000000      0.000000     -0.655951 electrons x Angstroem
```

The slab's point 4:

```
       N       E                     dE             d eps       ncg     rms          rms(c)
DAV:   1    -0.132271430056E+04   -0.13227E+04   -0.27946E+03  8224   0.105E+02    0.163E+01
DAV:   2    -0.133999748959E+04   -0.17283E+02   -0.16194E+02 10424   0.283E+01    0.113E+01
DAV:   3    -0.134108382374E+04   -0.10863E+01   -0.11202E+01 10752   0.901E+00    0.757E+00
DAV:   4    -0.134162431796E+04   -0.54049E+00   -0.94119E-01 10896   0.247E+00    0.576E+00
DAV:   5    -0.134186593126E+04   -0.24161E+00   -0.13204E+00 11024   0.382E+00    0.225E+00
DAV:   6    -0.134189052684E+04   -0.24596E-01   -0.29838E-01 10792   0.136E+00    0.171E+00
DAV:   7    -0.134188393022E+04    0.65966E-02   -0.78685E-02 11424   0.122E+00    0.985E-01
DAV:   8    -0.134189216497E+04   -0.82347E-02   -0.50103E-02 11368   0.887E-01    0.495E-01
DAV:   9    -0.134189165052E+04    0.51445E-03   -0.12855E-02 11416   0.560E-01    0.285E-01
DAV:  10    -0.134189068634E+04    0.96418E-03   -0.49478E-03 11024   0.398E-01    0.177E-01
DAV:  11    -0.134188942945E+04    0.12569E-02   -0.28970E-03 11216   0.301E-01    0.956E-02
DAV:  12    -0.134188902711E+04    0.40234E-03   -0.21539E-03 10936   0.184E-01    0.697E-02
DAV:  13    -0.134188902776E+04   -0.65265E-06   -0.57579E-04  9960   0.924E-02    0.634E-02
DAV:  14    -0.134188884339E+04    0.18438E-03   -0.11050E-04  6360   0.126E-01    0.284E-02
DAV:  15    -0.134188883247E+04    0.10914E-04   -0.25888E-04  8488   0.102E-01    0.279E-02
DAV:  16    -0.134188890753E+04   -0.75056E-04   -0.24677E-04  8584   0.498E-02    0.175E-02
DAV:  17    -0.134188903695E+04   -0.12942E-03   -0.19462E-05  5032   0.413E-02    0.113E-02
DAV:  18    -0.134188921289E+04   -0.17595E-03   -0.44123E-05  5672   0.453E-02    0.899E-03
DAV:  19    -0.134188933250E+04   -0.11961E-03   -0.77796E-05  6416   0.284E-02    0.662E-03
DAV:  20    -0.134188939378E+04   -0.61284E-04   -0.14256E-05  4832   0.204E-02    0.544E-03
DAV:  21    -0.134188959344E+04   -0.19965E-03   -0.38709E-05  5352   0.213E-02    0.334E-03
DAV:  22    -0.134188964408E+04   -0.50641E-04   -0.15830E-05  5192   0.181E-02    0.354E-03
DAV:  23    -0.134188968886E+04   -0.44782E-04   -0.10799E-05  4720   0.148E-02    0.299E-03
DAV:  24    -0.134188976435E+04   -0.75488E-04   -0.20731E-05  4936   0.162E-02    0.205E-03
DAV:  25    -0.134188979161E+04   -0.27256E-04   -0.13068E-05  4984   0.147E-02    0.178E-03
DAV:  26    -0.134188980877E+04   -0.17162E-04   -0.88641E-06  4752   0.129E-02
   1 F= -.13418898E+04 E0= -.13418898E+04  d E =-.215163E-15  mag=     0.0001

  FREE ENERGIE OF THE ION-ELECTRON SYSTEM (eV)
  ---------------------------------------------------
  free  energy   TOTEN  =     -1341.88980877 eV

  energy  without entropy=    -1341.88980877  energy(sigma->0) =    -1341.88980877

 dipolmoment           0.000000      0.000000     -0.648104 electrons x Angstroem
```

The slab's point 5:

```
       N       E                     dE             d eps       ncg     rms          rms(c)
DAV:   1    -0.131449638495E+04   -0.13145E+04   -0.35425E+03  8400   0.129E+02    0.171E+01
DAV:   2    -0.133951081026E+04   -0.25014E+02   -0.22331E+02 10464   0.355E+01    0.116E+01
DAV:   3    -0.134100333442E+04   -0.14925E+01   -0.13504E+01 10952   0.971E+00    0.807E+00
DAV:   4    -0.134158005179E+04   -0.57672E+00   -0.10851E+00 10856   0.272E+00    0.620E+00
DAV:   5    -0.134187962929E+04   -0.29958E+00   -0.15500E+00 10944   0.411E+00    0.243E+00
DAV:   6    -0.134190434117E+04   -0.24712E-01   -0.35776E-01 10864   0.146E+00    0.191E+00
DAV:   7    -0.134189724791E+04    0.70933E-02   -0.88914E-02 11456   0.123E+00    0.113E+00
DAV:   8    -0.134190575958E+04   -0.85117E-02   -0.59324E-02 11504   0.971E-01    0.590E-01
DAV:   9    -0.134190530500E+04    0.45458E-03   -0.15156E-02 11600   0.693E-01    0.300E-01
DAV:  10    -0.134190520973E+04    0.95263E-04   -0.85410E-03 11304   0.408E-01    0.216E-01
DAV:  11    -0.134190403058E+04    0.11792E-02   -0.23356E-03 11208   0.306E-01    0.114E-01
DAV:  12    -0.134190336483E+04    0.66574E-03   -0.17495E-03 10544   0.218E-01    0.650E-02
DAV:  13    -0.134190347450E+04   -0.10967E-03   -0.12880E-03 10368   0.123E-01    0.704E-02
DAV:  14    -0.134190345556E+04    0.18941E-04   -0.93697E-05  7280   0.493E-02
   1 F= -.13419035E+04 E0= -.13419035E+04  d E =-.420191E-15  mag=     0.0007

  FREE ENERGIE OF THE ION-ELECTRON SYSTEM (eV)
  ---------------------------------------------------
  free  energy   TOTEN  =     -1341.90345556 eV

  energy  without entropy=    -1341.90345556  energy(sigma->0) =    -1341.90345556

 dipolmoment           0.000000      0.000000     -0.599936 electrons x Angstroem
```

The slab's point 6:

```
       N       E                     dE             d eps       ncg     rms          rms(c)
DAV:   1    -0.131659161000E+04   -0.13166E+04   -0.32971E+03  8208   0.122E+02    0.170E+01
DAV:   2    -0.133931318211E+04   -0.22722E+02   -0.20167E+02 10464   0.335E+01    0.117E+01
DAV:   3    -0.134100634327E+04   -0.16932E+01   -0.16536E+01 10912   0.106E+01    0.804E+00
DAV:   4    -0.134159333386E+04   -0.58699E+00   -0.11843E+00 11064   0.279E+00    0.617E+00
DAV:   5    -0.134187822656E+04   -0.28489E+00   -0.15189E+00 11088   0.406E+00    0.247E+00
DAV:   6    -0.134189855978E+04   -0.20333E-01   -0.33826E-01 10984   0.150E+00    0.191E+00
DAV:   7    -0.134188874546E+04    0.98143E-02   -0.10455E-01 11504   0.136E+00    0.103E+00
DAV:   8    -0.134189489146E+04   -0.61460E-02   -0.50170E-02 11408   0.819E-01    0.613E-01
DAV:   9    -0.134189411961E+04    0.77185E-03   -0.11097E-02 11408   0.648E-01    0.322E-01
DAV:  10    -0.134189282321E+04    0.12964E-02   -0.77721E-03 11152   0.506E-01    0.208E-01
DAV:  11    -0.134189057600E+04    0.22472E-02   -0.42841E-03 11464   0.373E-01    0.103E-01
DAV:  12    -0.134189002580E+04    0.55021E-03   -0.29348E-03 10816   0.211E-01    0.906E-02
DAV:  13    -0.134189002570E+04    0.93540E-07   -0.75363E-04  9992   0.104E-01    0.894E-02
DAV:  14    -0.134188987024E+04    0.15546E-03   -0.62202E-05  6048   0.779E-02    0.579E-02
DAV:  15    -0.134188960342E+04    0.26682E-03   -0.46748E-04  8768   0.206E-01    0.431E-02
DAV:  16    -0.134188968007E+04   -0.76648E-04   -0.41667E-04  9232   0.609E-02    0.263E-02
DAV:  17    -0.134188976373E+04   -0.83666E-04   -0.20819E-05  5128   0.438E-02    0.250E-02
DAV:  18    -0.134189008102E+04   -0.31729E-03   -0.92015E-05  5928   0.104E-01    0.225E-02
DAV:  19    -0.134189022721E+04   -0.14619E-03   -0.20666E-04  7840   0.346E-02    0.164E-02
DAV:  20    -0.134189024395E+04   -0.16734E-04   -0.14594E-05  4784   0.212E-02
   1 F= -.13418902E+04 E0= -.13418902E+04  d E =-.178576E-11  mag=     0.0000

  FREE ENERGIE OF THE ION-ELECTRON SYSTEM (eV)
  ---------------------------------------------------
  free  energy   TOTEN  =     -1341.89024395 eV

  energy  without entropy=    -1341.89024395  energy(sigma->0) =    -1341.89024395

 dipolmoment           0.000000      0.000000     -0.630298 electrons x Angstroem
```

The slab's point 7, which is its lowest:

```
       N       E                     dE             d eps       ncg     rms          rms(c)
DAV:   1    -0.130834898302E+04   -0.13083E+04   -0.52961E+03  8504   0.186E+02    0.185E+01
DAV:   2    -0.133929094487E+04   -0.30942E+02   -0.28793E+02 10632   0.457E+01    0.104E+01
DAV:   3    -0.134146638272E+04   -0.21754E+01   -0.16073E+01 10848   0.117E+01    0.792E+00
DAV:   4    -0.134181530447E+04   -0.34892E+00   -0.13760E+00 11336   0.350E+00    0.553E+00
DAV:   5    -0.134187941946E+04   -0.64115E-01   -0.12912E+00 11184   0.442E+00    0.228E+00
DAV:   6    -0.134190245234E+04   -0.23033E-01   -0.33023E-01 10616   0.170E+00    0.170E+00
DAV:   7    -0.134190272286E+04   -0.27051E-03   -0.88933E-02 11656   0.130E+00    0.895E-01
DAV:   8    -0.134191183263E+04   -0.91098E-02   -0.42974E-02 11544   0.880E-01    0.544E-01
DAV:   9    -0.134191228430E+04   -0.45167E-03   -0.13261E-02 11152   0.797E-01    0.251E-01
DAV:  10    -0.134191295985E+04   -0.67555E-03   -0.98054E-03 10968   0.340E-01    0.213E-01
DAV:  11    -0.134191263655E+04    0.32330E-03   -0.18749E-03 10896   0.230E-01    0.103E-01
DAV:  12    -0.134191239372E+04    0.24283E-03   -0.64933E-04  9784   0.170E-01    0.533E-02
DAV:  13    -0.134191245452E+04   -0.60799E-04   -0.54445E-04 10432   0.130E-01    0.382E-02
DAV:  14    -0.134191250299E+04   -0.48466E-04   -0.21024E-04  8944   0.924E-02    0.228E-02
DAV:  15    -0.134191262166E+04   -0.11867E-03   -0.24503E-04  9616   0.610E-02    0.210E-02
DAV:  16    -0.134191273831E+04   -0.11665E-03   -0.40454E-05  5592   0.406E-02    0.127E-02
DAV:  17    -0.134191290165E+04   -0.16335E-03   -0.36567E-05  5400   0.412E-02    0.711E-03
DAV:  18    -0.134191305771E+04   -0.15606E-03   -0.75534E-05  6552   0.301E-02    0.542E-03
DAV:  19    -0.134191314211E+04   -0.84404E-04   -0.17645E-05  4904   0.225E-02    0.392E-03
DAV:  20    -0.134191323701E+04   -0.94894E-04   -0.21344E-05  4856   0.190E-02    0.294E-03
DAV:  21    -0.134191332474E+04   -0.87734E-04   -0.18054E-05  5072   0.193E-02    0.224E-03
DAV:  22    -0.134191338672E+04   -0.61977E-04   -0.15674E-05  4888   0.155E-02    0.200E-03
DAV:  23    -0.134191342437E+04   -0.37646E-04   -0.13237E-05  4936   0.156E-02    0.159E-03
DAV:  24    -0.134191345095E+04   -0.26584E-04   -0.10323E-05  4752   0.129E-02    0.144E-03
DAV:  25    -0.134191345938E+04   -0.84311E-05   -0.70854E-06  4776   0.124E-02
   1 F= -.13419135E+04 E0= -.13419135E+04  d E =-.189627E-20  mag=     0.0000

  FREE ENERGIE OF THE ION-ELECTRON SYSTEM (eV)
  ---------------------------------------------------
  free  energy   TOTEN  =     -1341.91345938 eV

  energy  without entropy=    -1341.91345938  energy(sigma->0) =    -1341.91345938

 dipolmoment           0.000000      0.000000     -0.600983 electrons x Angstroem

 POSITION                                       TOTAL-FORCE (eV/Angst)
 -----------------------------------------------------------------------------------
      4.70079      2.81182      7.79166         0.007882      0.009735      0.009352
      3.73738      7.37067      7.52941         0.005851     -0.020133      0.180860
      1.68293      2.88958      8.49424        -0.051169     -0.027875      0.011967
      3.80041      7.48658      8.73146        -0.121946      0.011968     -0.166712
      5.15672      4.64323      9.73503        -0.036665      0.021023     -0.038214
      2.33013      5.12277     10.19296        -0.029029      0.031860      0.027334
      5.10565      1.23244     10.22416         0.008098     -0.022047     -0.018210
      5.64610      6.72648     11.54222         0.021616     -0.010882     -0.018370
      1.75152      2.75106     11.68484         0.034877     -0.040938     -0.001846
      2.37853      8.05589     11.81321         0.003306      0.004081      0.019084
      4.61965     11.85994     11.90329         0.004431     -0.004117      0.008883
      4.58020      3.85738     12.17825        -0.035199      0.020839      0.007022
      7.45302     11.39267     12.32211        -0.017024     -0.016687     -0.022436
      1.84305      5.39550     13.09921        -0.072254     -0.116367      0.253714
      4.35639      1.39563     13.53680         0.104135     -0.049860      0.035705
      1.59700      1.18225     14.06214        -0.201164      0.097077      0.585396
      2.53664      9.80860     14.92443        -0.011587      0.010589     -0.056126
      5.23029      3.36767     15.19660         0.281667      0.056008      0.513231
      3.47565     10.44341     15.34403         0.018949     -0.015134      0.026662
      3.40671      7.16044     16.01305        -0.030426      0.013002     -0.022640
      1.93253      3.19153     16.43174         0.044852      0.075630      0.374094
      3.43304      7.89399     16.97174         0.035563      0.012525      0.055584
      4.99178      4.88172     17.58875        -0.252326     -0.045391      0.068727
      1.97126      5.61420     18.11065        -0.234495      0.016783      0.407242
      4.77424      1.79639     18.41035         0.007992     -0.009309     -0.029425
      5.27345      7.22715     19.47857        -0.002783      0.006140     -0.022848
      1.49912      3.34309     19.79792         0.015552      0.010167      0.015730
      1.95920      8.56868     19.84092         0.014639      0.011352     -0.018174
      1.86194      0.14420     19.80068         0.000901     -0.021265      0.022307
      4.13271      4.50445     20.14359        -0.008570      0.001963      0.016136
      7.11117     11.81939     20.37507         0.007827     -0.013622     -0.002503
      1.34986      5.83695     21.09399         0.006948     -0.007988      0.003015
      3.96843      1.94960     21.45725        -0.010973      0.007149     -0.016767
      1.34314      1.77163     21.97847         0.003482     -0.007506      0.021124
      2.36350     10.20918     23.24501        -0.298825     -0.092391     -0.218019
      3.31495     10.59741     23.87194         0.294602      0.095884      0.160311
      6.50074      6.90915      8.18257         0.019474      0.016931     -0.021361
      2.47131      0.44112      9.09906        -0.027654      0.051141     -0.009835
      2.18237     10.07711      9.61834         0.015049     -0.005289     -0.012103
      5.13694      9.53448     10.11326         0.041387      0.019387      0.001698
      5.13020      9.28776     13.03602        -0.023034      0.112312      0.065643
      4.72830      6.07798     13.98853         0.006569     -0.132262      0.358885
      6.20213      7.67643     16.06422        -0.008540      0.019204      0.388202
      2.72471      0.52361     16.36542         0.095672      0.031084      0.248931
      7.47614     10.57926     17.58975         0.049222      0.004852      0.160090
      4.78933     10.12353     18.08682         0.015275      0.006079      0.039078
      4.81232      9.81531     21.01852         0.007495      0.001522     -0.007241
      4.07442      7.09480     21.89387        -0.016391      0.002191     -0.002397
      6.76755      8.00059      9.93767         0.001520     -0.042656      0.019193
      3.46790      3.06848      9.80908        -0.012597     -0.019149      0.000873
      6.23799     11.49052     10.33122         0.002260      0.056278      0.016920
      3.45135      9.90328     11.54859        -0.008015      0.020011      0.014648
      3.57872      6.16660     11.68976         0.018819     -0.010912     -0.010807
      6.37924      8.59315     17.95465        -0.018324     -0.030501     -0.184842
      3.30381      3.48035     18.10103        -0.006987     -0.000945     -0.003376
      5.97946     12.08717     18.26435         0.020738      0.013463      0.006858
      3.10876     10.39432     19.53175        -0.000734     -0.009801      0.017508
      3.16298      6.70765     19.76974         0.006982      0.002522     -0.005574
      0.51022      1.06814     12.15967        -0.008010     -0.019814     -0.011019
      5.75339      1.52361     20.23184        -0.022225      0.000620     -0.032512
      0.43405      1.21022      8.28648        -0.008189      0.002096     -0.009093
      6.05455      4.49521      7.86749         0.041165     -0.004109      0.015246
      6.39346      4.62479     11.42634        -0.025861     -0.017176     -0.020074
      6.52075      7.46860     13.35388         0.114596     -0.022561     -0.335805
      5.74454     11.74747     13.69363        -0.063531     -0.137478      0.024743
      3.47926      3.29972     13.93930         0.015344      0.207911     -0.869317
      0.63859      1.56293     15.97940         0.155547     -0.093783     -0.869414
      6.40602      5.06562     16.03827         0.109102      0.023096     -1.144496
      5.98236      5.16261     19.37961        -0.025604      0.013015      0.008112
      6.09397      7.93672     21.36308         0.002640     -0.039738     -0.007790
      2.94512      0.03765     21.62747         0.020416     -0.013608      0.001864
      2.63662      3.60356     21.66081         0.007689      0.003806     -0.002626
 -----------------------------------------------------------------------------------
    total drift:                                0.000557      0.010037     -0.067843

 magnetization (x)

# of ion       s       p       d       f       tot
--------------------------------------------------
    1        0.000   0.000   0.000   0.000   0.000
    2       -0.019  -0.850  -0.009   0.000  -0.878
    3       -0.000  -0.001  -0.000   0.000  -0.001
    4       -0.019  -0.821  -0.010   0.000  -0.850
    5       -0.000  -0.001  -0.000   0.000  -0.001
    6       -0.000  -0.002  -0.000   0.000  -0.003
    7        0.000   0.001  -0.000   0.000   0.001
    8       -0.000  -0.001   0.000   0.000  -0.001
    9       -0.000  -0.000  -0.000   0.000  -0.000
   10       -0.000   0.001   0.000   0.000   0.001
   11        0.000   0.002   0.000   0.000   0.002
   12        0.000   0.000   0.000   0.000   0.000
   13        0.000   0.008   0.000   0.000   0.009
   14        0.000  -0.000   0.000   0.000  -0.000
   15        0.000   0.004   0.000   0.000   0.004
   16        0.000   0.006   0.000   0.000   0.007
   17        0.018   0.822   0.010   0.000   0.850
   18       -0.000  -0.000   0.000   0.000  -0.000
   19        0.018   0.831   0.009   0.000   0.858
   20       -0.019  -0.863  -0.009   0.000  -0.890
   21        0.000   0.001   0.000   0.000   0.001
   22       -0.018  -0.786  -0.011   0.000  -0.815
   23       -0.000  -0.001  -0.000   0.000  -0.001
   24        0.000  -0.003  -0.000   0.000  -0.003
   25        0.000   0.001   0.000   0.000   0.001
   26       -0.000  -0.003  -0.000   0.000  -0.003
   27        0.000   0.000  -0.000   0.000   0.000
   28       -0.000  -0.004  -0.000   0.000  -0.004
   29        0.000   0.001  -0.000   0.000   0.001
   30       -0.000  -0.000  -0.000   0.000  -0.000
   31        0.000   0.006   0.000   0.000   0.006
   32       -0.000   0.000  -0.000   0.000   0.000
   33        0.000   0.002   0.000   0.000   0.002
   34        0.000   0.001   0.000   0.000   0.001
   35        0.019   0.834   0.010   0.000   0.863
   36        0.019   0.840   0.010   0.000   0.869
   37        0.000  -0.004  -0.000   0.000  -0.004
   38       -0.000   0.000  -0.000   0.000   0.000
   39       -0.000  -0.001  -0.000   0.000  -0.001
   40       -0.000  -0.004  -0.000   0.000  -0.004
   41       -0.000  -0.000  -0.000   0.000  -0.000
   42       -0.000  -0.007  -0.000   0.000  -0.007
   43        0.000  -0.001  -0.000   0.000  -0.001
   44        0.000  -0.000  -0.000   0.000  -0.000
   45       -0.000  -0.000   0.000   0.000  -0.000
   46       -0.000  -0.001  -0.000   0.000  -0.001
   47        0.000   0.000  -0.000   0.000   0.000
   48       -0.000   0.000  -0.000   0.000   0.000
   49        0.001  -0.000  -0.003  -0.000  -0.003
   50       -0.000  -0.000  -0.000  -0.000  -0.000
   51       -0.000  -0.000   0.000   0.000  -0.000
   52       -0.000   0.000   0.000   0.000   0.000
   53        0.000   0.000  -0.000  -0.000  -0.000
   54        0.000  -0.000  -0.003  -0.000  -0.004
   55       -0.000  -0.000   0.000  -0.000  -0.000
   56       -0.000  -0.000   0.000   0.000  -0.000
   57       -0.000  -0.000   0.000   0.000   0.000
   58        0.000  -0.000  -0.001  -0.000  -0.001
   59       -0.000  -0.000   0.000   0.000  -0.000
   60       -0.000  -0.000   0.000   0.000  -0.000
   61        0.000   0.000  -0.000   0.000   0.000
   62       -0.000   0.000  -0.000  -0.000  -0.000
   63       -0.000  -0.000  -0.000  -0.000  -0.000
   64       -0.000   0.000  -0.000  -0.000  -0.000
   65        0.007  -0.001   0.001   0.000   0.006
   66        0.000  -0.000   0.000   0.000  -0.000
   67        0.001  -0.000   0.000   0.000   0.001
   68       -0.002   0.001  -0.000  -0.000  -0.001
   69        0.000   0.000  -0.000  -0.000   0.000
   70        0.000  -0.000  -0.000  -0.000   0.000
   71        0.004  -0.001   0.000   0.000   0.003
   72        0.000  -0.000  -0.000   0.000  -0.000
--------------------------------------------------
tot          0.011   0.003  -0.006  -0.000   0.008
```

The whole job in r²SCAN+rVV10, with the crystal's run, took 403 minutes on a machine with 16 CPU cores. For each point the relaxation's driver returned the following. Its force is the largest on a free atom, after the crystal's are taken off.

| Point | Energy (eV) | Work added back (eV) | Largest force (eV/Å) | Surface energy (J/m²) | Expected further fall (J/m²) | Electronic cycles |
| --- | --- | --- | --- | --- | --- | --- |
| 1 | −1341.6208 | −0.0014 | 1.677 | 0.4491 | 0.0700 | 9 |
| 2 | −1341.8489 | −0.0013 | 0.577 | 0.4225 | 0.0628 | 25 |
| 3 | −1341.8973 | 0.0078 | 0.210 | 0.4179 | 0.0597 | 25 |
| 4 | −1341.8898 | 0.0060 | 0.233 | 0.4186 | 0.0762 | 26 |
| 5 | −1341.9035 | 0.0069 | 0.636 | 0.4171 | 0.0660 | 14 |
| 6 | −1341.8902 | 0.0039 | 0.430 | 0.4183 | 0.0703 | 20 |
| 7 | −1341.9135 | 0.0084 | 0.382 | 0.4161 | 0.0632 | 25 |

At the lowest point, γ = (E_slab + W − N e_crystal)/2A = (−1341.9135 + (0.0084) − 72 × (−18.68707))/(2 × 68.62) = 0.02597 eV/Å², or 0.416 J/m². PET-OMat gave 0.270. The largest force on a held atom is 1.15 eV/Å. The relaxation was stopped before it finished, and a further step is expected to gain 0.063 J/m², so this is an upper bound.

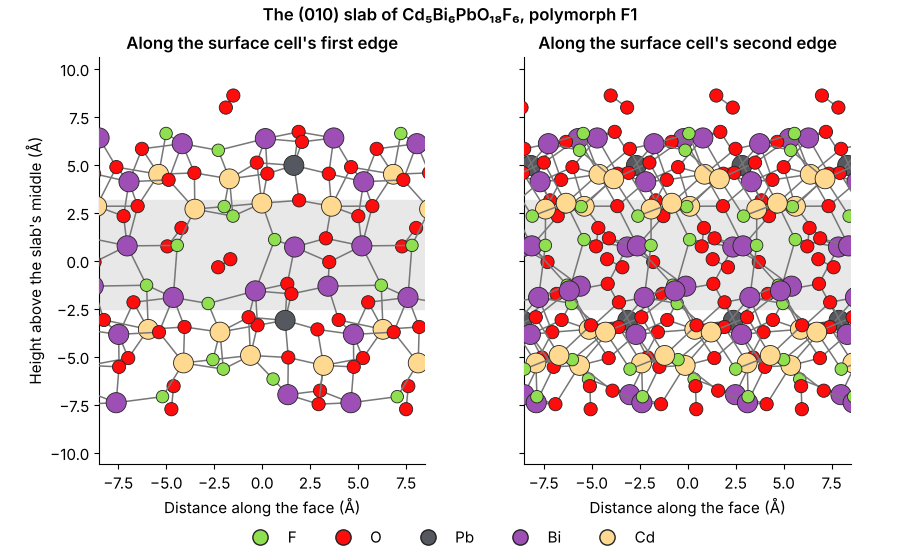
The (010) slab at its lowest point in DFT, seen edge on from two directions, with vacuum above and below. The grey band spans the atoms that were held where the crystal has them.

To test the thickness, the same cut is relaxed in PET-OMat with more repeats and a deeper skin of free atoms, in the cut's own symmetry. It returned:

| Atoms | Thickness (Å) | Energy (eV) | Crystal's energy per atom (eV) | γ (J/m²) |
| --- | --- | --- | --- | --- |
| 72 | 16.08 | −359.7439 | −5.028551 | 0.2699 |
| 108 | 24.05 | −541.5026 | −5.028551 | 0.1846 |

Once relaxed it has O outermost on top and O and Bi below. The atom that moved most is O 1, by 1.08 Å. The atoms are numbered in the order of VASP's output. In the table x and y lie in the face and z is the height above the slab's middle, all in Å. The move is from the atom's place in the crystal, and a positive outward move is away from the middle. Neighbours are counted out to the bonds' cutoffs.

| Atom | x | y | z | Move | Outward | Neighbours in the crystal, as cut and relaxed |
| --- | --- | --- | --- | --- | --- | --- |
| O 1 | 4.701 | 2.812 | −7.479 | 1.084 | −0.562 | 3, 2, 3 |
| O 2 | 3.737 | 7.371 | −7.741 | 0.887 | +0.517 | 1, 1, 1 |
| O 3 | 1.683 | 2.890 | −6.776 | 0.679 | −0.029 | 3, 3, 3 |
| O 4 | 3.800 | 7.487 | −6.539 | 0.293 | +0.274 | 1, 1, 1 |
| O 5 | 5.157 | 4.643 | −5.535 | 0.373 | −0.113 | 3, 3, 3 |
| O 6 | 2.330 | 5.123 | −5.077 | 0.064 | −0.049 | 4, 4, 3 |
| O 7 | 5.106 | 1.232 | −5.046 | 0.130 | +0.119 | 3, 3, 4 |
| O 8 | 5.646 | 6.726 | −3.728 | 0.074 | −0.058 | 4, 4, 4 |
| O 9 | 1.752 | 2.751 | −3.585 | 0.096 | +0.064 | 3, 3, 3 |
| O 10 | 2.379 | 8.056 | −3.457 | 0.036 | +0.019 | 4, 4, 4 |
| O 11 | 4.620 | 11.860 | −3.367 | 0.093 | −0.063 | 4, 4, 4 |
| O 12 | 4.580 | 3.857 | −3.092 | 0.091 | −0.031 | 4, 4, 3 |
| O 13 | 7.453 | 11.393 | −2.948 | 0.075 | +0.047 | 4, 4, 4 |
| O 14 | 1.843 | 5.396 | −2.171 | held |  | 3, 3, 3 |
| O 15 | 4.356 | 1.396 | −1.734 | held |  | 3, 3, 3 |
| O 16 | 1.597 | 1.182 | −1.208 | held |  | 3, 3, 3 |
| O 17 | 2.537 | 9.809 | −0.346 | held |  | 1, 1, 1 |
| O 18 | 5.230 | 3.368 | −0.074 | held |  | 3, 3, 3 |
| O 19 | 3.476 | 10.443 | 0.074 | held |  | 1, 1, 1 |
| O 20 | 3.407 | 7.160 | 0.743 | held |  | 1, 1, 1 |
| O 21 | 1.933 | 3.192 | 1.161 | held |  | 3, 3, 3 |
| O 22 | 3.433 | 7.894 | 1.701 | held |  | 1, 1, 1 |
| O 23 | 4.992 | 4.882 | 2.318 | held |  | 3, 3, 3 |
| O 24 | 1.971 | 5.614 | 2.840 | held |  | 4, 4, 4 |
| O 25 | 4.774 | 1.796 | 3.140 | 0.106 | +0.101 | 3, 3, 3 |
| O 26 | 5.273 | 7.227 | 4.208 | 0.040 | +0.027 | 4, 4, 4 |
| O 27 | 1.499 | 3.343 | 4.528 | 0.126 | +0.083 | 3, 3, 4 |
| O 28 | 1.959 | 8.569 | 4.571 | 0.068 | +0.042 | 4, 4, 4 |
| O 29 | 1.862 | 0.144 | 4.530 | 0.050 | −0.006 | 4, 4, 4 |
| O 30 | 4.133 | 4.504 | 4.873 | 0.071 | +0.030 | 4, 4, 4 |
| O 31 | 7.111 | 11.819 | 5.105 | 0.056 | +0.040 | 4, 4, 4 |
| O 32 | 1.350 | 5.837 | 5.824 | 0.121 | +0.028 | 3, 3, 3 |
| O 33 | 3.968 | 1.950 | 6.187 | 0.066 | −0.046 | 3, 3, 3 |
| O 34 | 1.343 | 1.772 | 6.708 | 0.172 | −0.050 | 3, 2, 3 |
| O 35 | 2.364 | 10.209 | 7.975 | 0.432 | +0.354 | 1, 1, 1 |
| O 36 | 3.315 | 10.597 | 8.602 | 0.704 | +0.561 | 1, 1, 1 |
| F 37 | 6.501 | 6.909 | −7.088 | 0.290 | −0.085 | 3, 2, 2 |
| F 38 | 2.471 | 0.441 | −6.171 | 1.046 | −0.700 | 3, 2, 2 |
| F 39 | 2.182 | 10.077 | −5.652 | 0.079 | +0.005 | 3, 3, 3 |
| F 40 | 5.137 | 9.534 | −5.157 | 0.095 | +0.007 | 3, 3, 3 |
| F 41 | 5.130 | 9.288 | −2.234 | held |  | 3, 3, 3 |
| F 42 | 4.728 | 6.078 | −1.282 | held |  | 4, 4, 4 |
| F 43 | 6.202 | 7.676 | 0.794 | held |  | 3, 3, 3 |
| F 44 | 2.725 | 0.524 | 1.095 | held |  | 3, 3, 3 |
| F 45 | 7.476 | 10.579 | 2.319 | held |  | 3, 3, 3 |
| F 46 | 4.789 | 10.124 | 2.817 | held |  | 3, 3, 3 |
| F 47 | 4.812 | 9.815 | 5.748 | 0.083 | +0.016 | 3, 3, 3 |
| F 48 | 4.074 | 7.095 | 6.624 | 0.574 | −0.061 | 4, 3, 2 |
| Cd 49 | 6.768 | 8.001 | −5.333 | 0.099 | +0.050 | 5, 5, 5 |
| Cd 50 | 3.468 | 3.068 | −5.461 | 0.446 | +0.383 | 6, 6, 6 |
| Cd 51 | 6.238 | 11.491 | −4.939 | 0.146 | −0.007 | 6, 6, 6 |
| Cd 52 | 3.451 | 9.903 | −3.722 | 0.050 | +0.023 | 6, 6, 6 |
| Cd 53 | 3.579 | 6.167 | −3.581 | 0.078 | +0.073 | 6, 6, 6 |
| Cd 54 | 6.379 | 8.593 | 2.684 | held |  | 5, 5, 5 |
| Cd 55 | 3.304 | 3.480 | 2.831 | 0.068 | −0.058 | 6, 6, 6 |
| Cd 56 | 5.979 | 12.087 | 2.994 | 0.033 | −0.026 | 6, 6, 6 |
| Cd 57 | 3.109 | 10.394 | 4.261 | 0.049 | −0.007 | 6, 6, 6 |
| Cd 58 | 3.163 | 6.708 | 4.499 | 0.054 | +0.040 | 6, 6, 6 |
| Pb 59 | 0.510 | 1.068 | −3.111 | 0.037 | +0.033 | 6, 6, 6 |
| Pb 60 | 5.753 | 1.524 | 4.962 | 0.084 | +0.073 | 6, 6, 6 |
| Bi 61 | 0.434 | 1.210 | −6.984 | 0.678 | −0.274 | 4, 3, 4 |
| Bi 62 | 0.443 | 4.495 | −7.403 | 0.778 | +0.204 | 6, 5, 4 |
| Bi 63 | 6.393 | 4.625 | −3.844 | 0.042 | +0.012 | 6, 6, 6 |
| Bi 64 | 6.521 | 7.469 | −1.916 | held |  | 6, 6, 6 |
| Bi 65 | 5.745 | 11.747 | −1.577 | held |  | 6, 6, 6 |
| Bi 66 | 3.479 | 3.300 | −1.331 | held |  | 4, 4, 4 |
| Bi 67 | 0.639 | 1.563 | 0.709 | held |  | 4, 4, 4 |
| Bi 68 | 6.406 | 5.066 | 0.768 | held |  | 6, 6, 6 |
| Bi 69 | 5.982 | 5.163 | 4.109 | 0.074 | −0.026 | 6, 6, 6 |
| Bi 70 | 6.094 | 7.937 | 6.093 | 0.066 | +0.043 | 6, 5, 5 |
| Bi 71 | 2.945 | 0.038 | 6.357 | 0.047 | −0.033 | 6, 5, 5 |
| Bi 72 | 2.637 | 3.604 | 6.390 | 0.548 | −0.245 | 4, 3, 4 |

These are the cut slab's bonds that have an atom within 2 Å of the outermost ones, with the same pairs of atoms after relaxing.

| Bond | Count | Mean and range as cut (Å) | Relaxed (Å) |
| --- | --- | --- | --- |
| Bi–F | 4 | 2.596 (2.36 to 3.05) | 2.708 (2.25 to 3.78) |
| Bi–O | 7 | 2.253 (2.11 to 2.45) | 2.294 (2.08 to 3.06) |
| Cd–F | 3 | 2.266 (2.11 to 2.50) | 2.197 (2.08 to 2.34) |
| Cd–O | 1 | 2.202 (2.20) | 2.224 (2.22) |
| O–O | 2 | 1.208 (1.21) | 1.207 (1.20 to 1.21) |
| Pb–O | 1 | 2.161 (2.16) | 2.134 (2.13) |

No surface stress is taken from this slab, since a held atom is under more than 0.5 eV/Å or has lost a neighbour.

### What the slabs give

| Face | DFT (J/m²) | PET-OMat (J/m²) | Ratio | 2γ in DFT (meV/Å²) |
| --- | --- | --- | --- | --- |
| (010) | 0.416 | 0.270 | 1.54 | 51.9 |

The errors of (010) in J/m² are 0.063 for further relaxation and 0.085 for the thickness, which combine as √(0.063² + 0.085²) = 0.106. The error bars cover further relaxation and the thickness. They don't cover the mesh or the functional's own error.

The least work that parts the crystal along (010) is that of making two faces, 2γ = 0.832 J/m², or less once the slab is fully relaxed.

### Other orderings of this polymorph

Each of these is ranked in the same way, and the faces below are calculated in DFT. Its indices refer to its own conventional cell, so they needn't name the same plane.

#### F1-6

It stands for 40% of the weight, and its P1 cell has a = 5.588, b = 7.995 and c = 12.528 Å, α = 97.4°, β = 101.9° and γ = 90.9°. In PET-OMat its faces have (010) 0.281, (001) 0.311, (−1 1 2) 0.530, (111) 0.558, (1 −1 0) 0.567, (011) 0.573, (0 1 −1) 0.587, (1 0 −2) 0.682, (100) 0.697, (101) 0.703, (1 0 −1) 0.745 and (0 1 −2) 0.837 J/m².

##### The (010) face of F1-6

The slab has 72 atoms in 2 repeats of the crystal, and as cut is 15.2 Å thick between its outermost atoms, with 14.5 Å of vacuum. Its surface cell is 5.588 by 12.528 Å at 78.1°, with an area of 68.48 Å², and its k-mesh is 4×2×1. The cut breaks 2 Bi–O bonds, 1 Cd–F bond and 1 Bi–F bond in each surface cell. For speed the projectors are applied in real space, here and in the crystal's run. Its two sides differ, so a dipole correction is applied, and the energy is the mean of the two. The 25 atoms nearest the middle are held.

The crystal itself is calculated first, in a cell with the same surface vectors and a 4×2×3 mesh, so that errors of the mesh cancel. VASP printed:

```
  FREE ENERGIE OF THE ION-ELECTRON SYSTEM (eV)
  ---------------------------------------------------
  free  energy   TOTEN  =      -672.65180256 eV

  energy  without entropy=     -672.65180256  energy(sigma->0) =     -672.65180256

 POSITION                                       TOTAL-FORCE (eV/Angst)
 -----------------------------------------------------------------------------------
      4.81129      4.43460      5.39939        -0.011740      0.001196     -0.004140
      5.45107      3.13240      0.81451        -0.002733     -0.001994      0.000614
      4.90197      1.94770      7.17741        -0.006386     -0.003622     -0.007158
      2.14021      5.53674      6.66371         0.005676      0.001427      0.006138
      2.73706      8.59586      5.28034        -0.006932     -0.000265      0.000624
      2.02692      3.25287      4.79439         0.012494      0.005634     -0.002786
      2.48642      2.90229      1.40566         0.008956      0.009029      0.001431
      3.02274      9.66430      0.45417         0.003030     -0.003015      0.013775
      5.94468      7.18251      4.85168         0.007514      0.010359     -0.004642
      4.43383      7.99167      2.29307         0.005089      0.004636      0.014201
      7.83804     11.95335      5.75849        -0.007282      0.002436      0.004210
      3.87215     10.46480      0.77235        -0.001082     -0.001463     -0.010151
      5.81012      4.86953      2.96173        -0.001707     -0.002510     -0.000017
      5.05651     12.48776      5.30110         0.008422     -0.012265      0.004565
      5.19016      1.79474      3.77243        -0.001233      0.003472     -0.012916
      2.65600      6.06243      3.74682         0.001140      0.001580     -0.005787
      2.05166      1.99203      7.34960        -0.000085     -0.000256     -0.004431
      4.30551      7.07862      1.51039        -0.006671      0.001905     -0.012139
      5.75361      9.87314      4.00723        -0.000984      0.000093      0.009060
      2.70902     10.54450      3.17786         0.003391     -0.000927     -0.000099
      5.09218      6.77152      7.46694         0.003253     -0.001904      0.000225
      1.56715      7.40231      0.89816         0.012961     -0.003611      0.001991
      5.80746     12.38609      1.83764         0.005524     -0.004948     -0.003647
      5.28003     10.02751      6.85549        -0.006205      0.009812      0.004024
      3.88356      6.68746      5.58299        -0.002277     -0.000385      0.001556
      3.60504      3.79964      7.31171        -0.003241      0.006939      0.004382
      6.65276      8.36261      6.71987        -0.001578     -0.007558      0.001116
      6.68379     12.01669      3.77839        -0.004633      0.000024     -0.007168
      3.86225     10.49092      5.17412        -0.003004      0.002342     -0.006453
      0.79031      1.62027      5.58287        -0.000134     -0.000310     -0.004659
      4.05637      3.57984      3.33964         0.002635     -0.015934     -0.003154
      1.04212      1.30865      1.23474         0.007070      0.004582      0.013307
      1.69071      8.22963      3.43486        -0.001427     -0.004008      0.006817
      1.26558      4.72062      0.99065        -0.008508     -0.006991     -0.005364
      1.12995      5.15019      4.85894        -0.001161      0.000307      0.007648
      6.19620     12.46521      7.19387        -0.008150      0.006193     -0.000972
 -----------------------------------------------------------------------------------
    total drift:                               -0.009027      0.002625      0.010912
```

Its 36 atoms have −672.6518 eV, or −18.68477 eV each, and its largest force is 0.016 eV/Å. Those leftover forces are taken off the slab's, and the work that they do is added back to its energy, so that only the face moves the atoms.

The slab's point 1:

```
       N       E                     dE             d eps       ncg     rms          rms(c)
DAV:   1    -0.134139231029E+04   -0.13414E+04   -0.11291E+01 13672   0.194E+01    0.468E+00
DAV:   2    -0.134140130604E+04   -0.89958E-02   -0.23358E+00 16328   0.687E+00    0.378E+00
DAV:   3    -0.134129780344E+04    0.10350E+00   -0.28166E-01 18968   0.267E+00    0.237E+00
DAV:   4    -0.134127813247E+04    0.19671E-01   -0.21261E-01 18160   0.225E+00    0.128E+00
DAV:   5    -0.134127586221E+04    0.22703E-02   -0.65036E-02 17280   0.144E+00    0.658E-01
DAV:   6    -0.134127236644E+04    0.34958E-02   -0.88624E-03 16312   0.684E-01    0.257E-01
DAV:   7    -0.134127201712E+04    0.34932E-03   -0.63257E-03 16824   0.356E-01    0.175E-01
DAV:   8    -0.134127190190E+04    0.11522E-03   -0.21146E-03 16248   0.195E-01    0.133E-01
DAV:   9    -0.134127182450E+04    0.77397E-04   -0.21016E-04 13592   0.105E-01    0.728E-02
DAV:  10    -0.134127178873E+04    0.35775E-04   -0.12069E-04 11136   0.111E-01    0.312E-02
DAV:  11    -0.134127185815E+04   -0.69423E-04   -0.30186E-04 13264   0.858E-02    0.206E-02
DAV:  12    -0.134127191969E+04   -0.61546E-04   -0.20033E-04 12688   0.474E-02    0.239E-02
DAV:  13    -0.134127193620E+04   -0.16502E-04   -0.21153E-05  7304   0.249E-02
   1 F= -.13412719E+04 E0= -.13412719E+04  d E =-.975723E-21  mag=     8.0000

  FREE ENERGIE OF THE ION-ELECTRON SYSTEM (eV)
  ---------------------------------------------------
  free  energy   TOTEN  =     -1341.27193620 eV

  energy  without entropy=    -1341.27193620  energy(sigma->0) =    -1341.27193620

 dipolmoment           0.000000      0.000000      0.891993 electrons x Angstroem

 POSITION                                       TOTAL-FORCE (eV/Angst)
 -----------------------------------------------------------------------------------
      5.98125      4.74622      7.09744        -0.208637      0.013735      0.442689
      2.76096      6.24281      7.95977        -0.040438     -0.056243      0.045318
      5.07934      1.87239      8.08817         0.051921      0.010067     -0.032989
      2.11387      3.32793      9.12992         0.003425     -0.009741     -0.144102
      5.95962      7.27575      8.99328         0.068252      0.072454     -0.086242
      2.74024      8.71801      9.47299        -0.061190     -0.023006     -0.156038
      2.53748      0.29227      9.49070         0.014720     -0.074898     -0.087766
      4.82184      4.53683      9.57977        -0.147072     -0.098636     -0.315088
      7.93647     11.99051     10.02119         0.037028      0.029849     -0.164139
      2.10865      5.65425     10.82530         0.017218      0.029110     -0.256019
      4.89943      2.00727     11.38521        -0.053350     -0.100086     -0.154696
      2.06029      1.98671     11.60721         0.099291     -0.120257     -0.295356
      2.90018     10.74069     12.64356         0.025887      0.000292     -0.004806
      3.74959     11.54119     12.96173         0.045456     -0.034807     -0.060762
      5.32850      4.20879     13.00390        -0.123342      0.058661     -0.421184
      2.36386      3.97868     13.59504        -0.153764     -0.021274     -0.486144
      4.18295      8.15501     13.69977         0.003815     -0.028188     -0.017600
      4.31126      9.06806     14.48246         0.012692      0.011724      0.021586
      5.68755      5.94592     15.15111         0.266250      0.022240     -0.835188
      2.53343      7.13882     15.93620         0.041711     -0.060286      0.092534
      5.06760      2.87113     15.96181        -0.031304      0.096504     -0.501667
      1.90436      4.32926     16.98377        -0.025046      0.196841     -0.141855
      5.82212      8.25890     17.04106        -0.015144     -0.127532     -0.124132
      2.61450      9.67225     17.46972        -0.044462     -0.121577     -0.531235
      2.34183      1.30757     17.49048        -0.081689     -0.041410     -0.253922
      4.68872      5.51099     17.58878        -0.046617      0.139605     -0.370612
      5.11574      0.72677     17.94078         0.061647     -0.011605     -0.209606
      1.99538      6.60855     18.92515        -0.008461      0.054207     -0.000182
      4.71742      2.98765     19.26671        -0.045412     -0.040453     -0.136716
      1.90957      3.02503     19.55034         0.061742     -0.029014     -0.094051
      3.10898     12.15467     20.68745        -0.181204      0.299020      1.512042
      0.41078      0.10992     21.89628         0.101484     -0.223395     -1.429837
      5.42342      5.18980     20.76324         0.047288      0.067301     -0.179951
      2.41828      5.12691     21.48763        -0.201413     -0.114299     -0.198300
      4.36741      8.74806     22.64189        -0.227991      1.239767     -0.728517
      4.18837      9.81012     22.05223         0.397943     -1.316915      0.759763
      2.72925     10.63381      7.32320        -0.052432      0.063550      0.061264
      5.71470     10.02867      7.89374         0.065732      0.076413      0.136157
      5.39373     10.02508     10.94207        -0.020193      0.031046     -0.092579
      5.09670      6.80916     11.69503        -0.058552      0.030276     -0.171856
      7.03212      8.47870     13.08754         0.004443     -0.084829     -0.373868
      3.09278      1.20590     14.02703        -0.101544      0.025515     -0.441817
      2.58646     11.62089     15.36725        -0.002951     -0.007462     -0.293607
      5.63105     10.94953     16.19662         0.051462     -0.072071     -0.108642
      5.10024     11.07236     19.08889         0.001028     -0.006988     -0.115479
      5.00637      7.91344     19.71432        -0.014152      0.017890     -0.164324
      2.00325      9.12203     20.71120        -0.141968      0.033564     -0.385288
      3.01825      2.24946     21.85989        -0.226517      0.116120     -0.423060
      6.79071     12.07406      8.06456         0.074288     -0.057735      0.287952
      3.95089     10.56638      9.33539        -0.006995     -0.002304      0.042178
      3.91562      6.78087      9.84257         0.002480     -0.020055      0.088585
      6.73019      8.31103     10.98932        -0.012610     -0.054292      0.209587
      3.58681      3.84565     11.54131        -0.001528     -0.010132      0.229925
      3.96911      0.83650     15.96778         0.017031     -0.008184      0.566579
      3.73969     11.56731     17.36350         0.042425      0.041543      0.286920
      3.75420      7.79011     17.85745         0.007357      0.026557      0.213462
      6.52385      9.49635     18.92332         0.078621     -0.068946      0.216707
      3.58972      4.86384     19.56157         0.025685     -0.002636      0.250914
      0.83148      1.68045      9.81651         0.036122      0.045367      0.226718
      0.65386      2.66486     17.79004         0.051084     -0.078222      0.379151
      4.16616      3.75531      7.62792         0.172467      0.064479      0.190791
      7.33414      8.29195      7.67021         0.018850     -0.064737      0.112952
      1.19676      5.21257      8.96079         0.108165     -0.015876      0.133825
      3.64152      0.25575     11.43472        -0.068127      0.212290      0.222103
      6.73055      5.79701     13.18004        -0.287562     -0.115750      0.889517
      0.91956      2.38504     13.42413         0.002028      0.132093      0.560494
      3.93381      4.65623     15.52902        -0.001910     -0.066044      0.793436
      7.15568      9.30602     15.62424         0.077667      0.066535      0.793843
      6.59492      6.22658     17.04832         0.085022      0.001141      0.787199
      3.47163      1.27496     19.41835        -0.027942      0.142440      0.356620
      6.69607      6.80268     21.03840         0.140168     -0.072657     -0.023873
      1.08337      3.46543     21.45648         0.301626     -0.005649      0.102279
 -----------------------------------------------------------------------------------
    total drift:                                0.003115      0.009615     -0.053450
```

The slab's point 2:

```
       N       E                     dE             d eps       ncg     rms          rms(c)
DAV:   1    -0.129483706464E+04   -0.12948E+04   -0.77263E+03 13440   0.275E+02    0.288E+01
DAV:   2    -0.134242358254E+04   -0.47587E+02   -0.44347E+02 16360   0.655E+01    0.237E+01
DAV:   3    -0.133970719172E+04    0.27164E+01   -0.41423E+01 16848   0.211E+01    0.131E+01
DAV:   4    -0.134102946194E+04   -0.13223E+01   -0.32335E+00 16112   0.591E+00    0.986E+00
DAV:   5    -0.134154516428E+04   -0.51570E+00   -0.17738E+00 18216   0.491E+00    0.449E+00
DAV:   6    -0.134152054365E+04    0.24621E-01   -0.10927E+00 17560   0.311E+00    0.334E+00
DAV:   7    -0.134150425340E+04    0.16290E-01   -0.21404E-01 16912   0.216E+00    0.198E+00
DAV:   8    -0.134150918455E+04   -0.49312E-02   -0.14544E-01 17672   0.120E+00    0.107E+00
DAV:   9    -0.134150754421E+04    0.16403E-02   -0.32884E-02 17360   0.885E-01    0.646E-01
DAV:  10    -0.134150589677E+04    0.16474E-02   -0.17129E-02 17208   0.610E-01    0.338E-01
DAV:  11    -0.134150196212E+04    0.39347E-02   -0.66610E-03 16840   0.604E-01    0.210E-01
DAV:  12    -0.134149977457E+04    0.21876E-02   -0.55871E-03 17136   0.577E-01    0.123E-01
DAV:  13    -0.134149987412E+04   -0.99553E-04   -0.63587E-03 16928   0.320E-01    0.998E-02
DAV:  14    -0.134149997831E+04   -0.10420E-03   -0.15119E-03 16320   0.161E-01    0.718E-02
DAV:  15    -0.134149993992E+04    0.38395E-04   -0.29531E-04 13120   0.135E-01    0.435E-02
DAV:  16    -0.134150010770E+04   -0.16778E-03   -0.55527E-04 14656   0.930E-02    0.286E-02
DAV:  17    -0.134150023586E+04   -0.12817E-03   -0.21721E-04 13376   0.484E-02    0.284E-02
DAV:  18    -0.134150036968E+04   -0.13382E-03   -0.22142E-05  7520   0.251E-02    0.182E-02
DAV:  19    -0.134150050656E+04   -0.13688E-03   -0.26774E-05  7704   0.357E-02    0.901E-03
DAV:  20    -0.134150063296E+04   -0.12640E-03   -0.52678E-05  8616   0.270E-02    0.618E-03
DAV:  21    -0.134150072458E+04   -0.91621E-04   -0.21924E-05  7376   0.205E-02    0.559E-03
DAV:  22    -0.134150082365E+04   -0.99072E-04   -0.23495E-05  7352   0.191E-02    0.435E-03
DAV:  23    -0.134150089178E+04   -0.68125E-04   -0.21720E-05  7440   0.187E-02    0.299E-03
DAV:  24    -0.134150093448E+04   -0.42700E-04   -0.17126E-05  7080   0.167E-02    0.216E-03
DAV:  25    -0.134150095220E+04   -0.17721E-04   -0.13090E-05  7136   0.163E-02
   1 F= -.13415010E+04 E0= -.13415010E+04  d E =-.965707E-39  mag=     7.9998

  FREE ENERGIE OF THE ION-ELECTRON SYSTEM (eV)
  ---------------------------------------------------
  free  energy   TOTEN  =     -1341.50095220 eV

  energy  without entropy=    -1341.50095220  energy(sigma->0) =    -1341.50095220

 dipolmoment           0.000000      0.000000      0.606392 electrons x Angstroem
```

The slab's point 3, which is its lowest:

```
       N       E                     dE             d eps       ncg     rms          rms(c)
DAV:   1    -0.130654314413E+04   -0.13065E+04   -0.44099E+03 13096   0.160E+02    0.255E+01
DAV:   2    -0.134373184414E+04   -0.37189E+02   -0.31356E+02 16456   0.415E+01    0.262E+01
DAV:   3    -0.133908362088E+04    0.46482E+01   -0.41380E+01 16968   0.180E+01    0.124E+01
DAV:   4    -0.134083961111E+04   -0.17560E+01   -0.28004E+00 15792   0.468E+00    0.922E+00
DAV:   5    -0.134156632832E+04   -0.72672E+00   -0.17788E+00 17744   0.448E+00    0.362E+00
DAV:   6    -0.134156590175E+04    0.42657E-03   -0.77578E-01 17560   0.232E+00    0.278E+00
DAV:   7    -0.134155690522E+04    0.89965E-02   -0.11272E-01 16648   0.148E+00    0.194E+00
DAV:   8    -0.134155907333E+04   -0.21681E-02   -0.10834E-01 17608   0.131E+00    0.102E+00
DAV:   9    -0.134154916773E+04    0.99056E-02   -0.32074E-02 17568   0.108E+00    0.579E-01
DAV:  10    -0.134154514345E+04    0.40243E-02   -0.17932E-02 17360   0.587E-01    0.400E-01
DAV:  11    -0.134153940709E+04    0.57364E-02   -0.41470E-03 17176   0.501E-01    0.276E-01
DAV:  12    -0.134153013639E+04    0.92707E-02   -0.51602E-03 16840   0.934E-01    0.153E-01
DAV:  13    -0.134152739916E+04    0.27372E-02   -0.11488E-02 17136   0.568E-01    0.118E-01
DAV:  14    -0.134152654281E+04    0.85635E-03   -0.57956E-03 17424   0.275E-01    0.127E-01
DAV:  15    -0.134152643700E+04    0.10581E-03   -0.11158E-03 14632   0.123E-01    0.117E-01
DAV:  16    -0.134152570456E+04    0.73244E-03   -0.26336E-04 11632   0.171E-01    0.599E-02
DAV:  17    -0.134152499890E+04    0.70566E-03   -0.11725E-03 14696   0.298E-01    0.708E-02
DAV:  18    -0.134152513446E+04   -0.13556E-03   -0.10926E-03 15248   0.950E-02    0.389E-02
DAV:  19    -0.134152523325E+04   -0.98790E-04   -0.74475E-05  9800   0.388E-02    0.312E-02
DAV:  20    -0.134152538561E+04   -0.15236E-03   -0.79298E-05  9008   0.707E-02    0.167E-02
DAV:  21    -0.134152551860E+04   -0.13299E-03   -0.11869E-04 11216   0.287E-02    0.154E-02
DAV:  22    -0.134152557397E+04   -0.55374E-04   -0.12987E-05  7232   0.210E-02    0.121E-02
DAV:  23    -0.134152568229E+04   -0.10832E-03   -0.53718E-05  8456   0.271E-02    0.871E-03
DAV:  24    -0.134152572189E+04   -0.39593E-04   -0.35197E-05  8560   0.230E-02    0.632E-03
DAV:  25    -0.134152574012E+04   -0.18228E-04   -0.14990E-05  7184   0.171E-02
   1 F= -.13415257E+04 E0= -.13415257E+04  d E =-.743073E-48  mag=     8.0003

  FREE ENERGIE OF THE ION-ELECTRON SYSTEM (eV)
  ---------------------------------------------------
  free  energy   TOTEN  =     -1341.52574012 eV

  energy  without entropy=    -1341.52574012  energy(sigma->0) =    -1341.52574012

 dipolmoment           0.000000      0.000000      0.640957 electrons x Angstroem

 POSITION                                       TOTAL-FORCE (eV/Angst)
 -----------------------------------------------------------------------------------
      5.89371      4.74625      7.18961        -0.033112      0.054059      0.007682
      2.71870      6.18374      7.99692        -0.001711      0.001809     -0.009241
      5.08265      1.83421      8.14272        -0.000536      0.005257     -0.025224
      2.07376      3.29423      9.12279         0.004232     -0.009985     -0.044293
      5.94140      7.25446      9.02538         0.010710      0.001698     -0.007133
      2.72926      8.67207      9.49300        -0.010041     -0.003831     -0.003278
      2.54068      0.25375      9.55336         0.005082     -0.011781     -0.007736
      4.76265      4.49019      9.62095        -0.007416     -0.004597     -0.012168
      7.95350     11.96651     10.09500        -0.000256      0.002454     -0.007301
      2.08532      5.62055     10.84283         0.000811      0.009759     -0.011448
      4.91757      1.98613     11.43034        -0.008793     -0.006337     -0.026737
      2.08602      1.97839     11.61299         0.006191     -0.008851     -0.015901
      2.90018     10.74069     12.64356         0.049413     -0.017864      0.034067
      3.74959     11.54119     12.96173         0.020597     -0.038294     -0.036585
      5.32850      4.20879     13.00390        -0.010456      0.048163     -0.286024
      2.36386      3.97868     13.59504        -0.151532      0.014366     -0.418840
      4.18295      8.15501     13.69977         0.007227     -0.018399     -0.007424
      4.31126      9.06806     14.48246         0.010529      0.002899      0.014341
      5.68755      5.94592     15.15111         0.217229     -0.017694     -0.787404
      2.53343      7.13882     15.93620         0.018611     -0.034619      0.201024
      5.06760      2.87113     15.96181        -0.018842      0.093646     -0.409533
      1.90436      4.32926     16.98377        -0.069236      0.175638     -0.215582
      5.82212      8.25890     17.04106        -0.108549     -0.167229     -0.037716
      2.61450      9.67225     17.46972        -0.012230      0.023185     -0.744672
      2.34183      1.30757     17.49048         0.066178     -0.142781     -0.230969
      4.68872      5.51099     17.58878         0.028596      0.135295     -0.349979
      5.12415      0.72994     17.92382        -0.013720      0.013266     -0.019019
      2.05728      6.56589     18.90156        -0.007725      0.013231      0.023775
      4.78374      2.95955     19.32478        -0.012495      0.003698     -0.011383
      1.96183      3.05041     19.50076         0.024919     -0.017863     -0.002079
      3.10898     12.15467     20.89210        -0.040452      0.042374      0.038969
      0.41078      0.10992     22.07922         0.009786     -0.048286     -0.007508
      5.53539      5.25016     20.66382         0.023037     -0.000061     -0.011544
      2.48628      5.11062     21.43725         0.006601      0.012073     -0.006465
      3.96741      8.74806     22.64189        -0.216477     -0.366103      0.242422
      4.58837      9.59015     22.05223         0.270993      0.380529     -0.220538
      2.73431     10.61476      7.39942         0.002817     -0.004879      0.001465
      5.75467      9.98218      8.04753         0.003616     -0.002795      0.013622
      5.38578     10.02550     11.00988        -0.009674      0.006302     -0.008417
      5.07166      6.79128     11.69284         0.001918      0.001243     -0.016813
      7.03212      8.47870     13.08754         0.017352     -0.093885     -0.243499
      3.09278      1.20590     14.02703        -0.059708      0.013332     -0.410058
      2.58646     11.62089     15.36725        -0.009784     -0.000920     -0.304618
      5.63105     10.94953     16.19662         0.029478     -0.054407     -0.024052
      5.04839     11.07481     19.12255         0.005818      0.007259     -0.004825
      5.12468      7.93502     19.70530         0.003749     -0.005757     -0.007428
      2.34949      8.99488     20.31780         0.005165     -0.022719      0.028909
      3.01938      2.21347     21.70206         0.014726     -0.009539     -0.008331
      6.80645     12.02636      8.17738        -0.006629      0.002911      0.007036
      3.94202     10.52577      9.40775        -0.009075      0.004318      0.002883
      3.88986      6.73952      9.85580        -0.004674     -0.000188      0.012527
      6.70002      8.30147     11.00667         0.001199     -0.006126      0.021667
      3.59559      3.83098     11.59294        -0.006299      0.004015      0.020420
      3.96911      0.83650     15.96778         0.024074      0.014195      0.581378
      3.73969     11.56731     17.36350         0.002782      0.053503      0.185725
      3.74600      7.82973     17.94753        -0.008502      0.020412      0.014887
      6.50591      9.57258     18.88493         0.018301     -0.006912     -0.034904
      3.66958      4.85249     19.55284        -0.014797      0.015246      0.012593
      0.83929      1.64269      9.85387         0.006487     -0.004658      0.022804
      0.66902      2.65133     17.78648        -0.006428     -0.006138      0.002121
      4.12010      3.69913      7.69293         0.025475     -0.042592      0.017994
      7.32139      8.24443      7.70252        -0.002661     -0.002165      0.013919
      1.15456      5.17953      9.01356         0.018772     -0.013893      0.030124
      3.63634      0.25930     11.51550        -0.022761      0.014369      0.025857
      6.73055      5.79701     13.18004        -0.290398     -0.066621      0.873208
      0.91956      2.38504     13.42413        -0.076970      0.087859      0.538935
      3.93381      4.65623     15.52902         0.001673      0.037937      0.795084
      7.15568      9.30602     15.62424         0.188104     -0.107787      0.695891
      6.59492      6.22658     17.04832         0.122743      0.037625      0.513667
      3.47332      1.29302     19.45005         0.018808      0.004517      0.021670
      6.84855      6.83464     20.96232        -0.019776      0.001585      0.008830
      1.10374      3.50442     21.38351        -0.022087      0.006529      0.011170
 -----------------------------------------------------------------------------------
    total drift:                               -0.001954      0.012266      0.072993

 magnetization (x)

# of ion       s       p       d       f       tot
--------------------------------------------------
    1        0.000   0.000   0.000   0.000   0.000
    2        0.000   0.000   0.000   0.000   0.000
    3        0.000   0.001   0.000   0.000   0.001
    4        0.000   0.000   0.000   0.000   0.000
    5        0.000   0.000   0.000   0.000   0.000
    6        0.000   0.001   0.000   0.000   0.001
    7        0.000   0.003   0.000   0.000   0.003
    8        0.000   0.000   0.000   0.000   0.000
    9        0.000   0.007   0.000   0.000   0.008
   10       -0.000   0.000   0.000   0.000   0.000
   11        0.000   0.007   0.000   0.000   0.007
   12        0.000   0.007   0.000   0.000   0.008
   13        0.018   0.824   0.009   0.000   0.851
   14        0.018   0.818   0.010   0.000   0.846
   15        0.000   0.004   0.000   0.000   0.004
   16        0.000   0.005  -0.000   0.000   0.005
   17        0.019   0.869   0.008   0.000   0.897
   18        0.017   0.780   0.011   0.000   0.808
   19        0.000   0.005   0.000   0.000   0.005
   20       -0.000   0.006   0.000   0.000   0.006
   21        0.000   0.002   0.000   0.000   0.002
   22        0.000   0.001  -0.000   0.000   0.001
   23        0.000   0.012   0.000   0.000   0.012
   24        0.000   0.008  -0.000   0.000   0.008
   25        0.000   0.002   0.000   0.000   0.002
   26        0.000   0.000  -0.000   0.000   0.000
   27        0.000   0.003   0.000   0.000   0.003
   28        0.000   0.001  -0.000   0.000   0.001
   29        0.000   0.002   0.000   0.000   0.002
   30        0.000   0.003   0.000   0.000   0.003
   31        0.018   0.821   0.010   0.000   0.849
   32        0.019   0.857   0.009   0.000   0.885
   33        0.000   0.001  -0.000   0.000   0.001
   34       -0.000  -0.000   0.000   0.000  -0.000
   35        0.019   0.827   0.011   0.000   0.856
   36        0.019   0.853   0.010   0.000   0.881
   37       -0.000   0.000  -0.000   0.000   0.000
   38        0.000   0.000  -0.000   0.000   0.000
   39       -0.000  -0.000   0.000   0.000  -0.001
   40        0.000   0.003   0.000   0.000   0.003
   41        0.000   0.006   0.000   0.000   0.007
   42       -0.000  -0.000  -0.000   0.000  -0.000
   43        0.000   0.005   0.000   0.000   0.005
   44        0.000   0.002   0.000   0.000   0.002
   45        0.000   0.003   0.000   0.000   0.003
   46        0.000   0.002   0.000   0.000   0.002
   47       -0.000   0.002   0.000   0.000   0.002
   48        0.000  -0.000  -0.000   0.000  -0.000
   49       -0.000  -0.000   0.000   0.000  -0.000
   50       -0.000  -0.000   0.000   0.000   0.000
   51        0.000   0.000   0.000   0.000   0.000
   52        0.000   0.000   0.000   0.000   0.000
   53       -0.000   0.000   0.000   0.000   0.000
   54       -0.000   0.000   0.000   0.000   0.000
   55       -0.000  -0.000   0.000   0.000   0.000
   56       -0.000  -0.000   0.000   0.000   0.000
   57       -0.000   0.000   0.001   0.000   0.000
   58       -0.000  -0.000   0.000   0.000   0.000
   59        0.000  -0.000   0.000   0.000   0.000
   60       -0.000  -0.000   0.000   0.000  -0.000
   61        0.000   0.000   0.000   0.000   0.000
   62       -0.000   0.000   0.000   0.000   0.000
   63        0.000  -0.000   0.000   0.000  -0.000
   64        0.008  -0.002   0.001   0.000   0.007
   65        0.001  -0.000   0.000   0.000   0.000
   66        0.005  -0.001   0.000   0.000   0.004
   67        0.000  -0.000  -0.000   0.000  -0.000
   68        0.006  -0.001   0.001   0.000   0.006
   69       -0.000  -0.000   0.000   0.000  -0.000
   70        0.003  -0.000   0.000   0.000   0.002
   71       -0.000   0.000   0.000   0.000   0.000
   72        0.000   0.000  -0.000   0.000   0.000
--------------------------------------------------
tot          0.172   6.747   0.083   0.001   7.003
```

The slab's point 4:

```
       N       E                     dE             d eps       ncg     rms          rms(c)
DAV:   1    -0.131548754701E+04   -0.13155E+04   -0.31435E+03 12208   0.110E+02    0.214E+01
DAV:   2    -0.134182882645E+04   -0.26341E+02   -0.23229E+02 16264   0.329E+01    0.223E+01
DAV:   3    -0.133965665309E+04    0.21722E+01   -0.34974E+01 16536   0.151E+01    0.105E+01
DAV:   4    -0.134088536150E+04   -0.12287E+01   -0.21790E+00 15776   0.381E+00    0.784E+00
DAV:   5    -0.134153971345E+04   -0.65435E+00   -0.17782E+00 17360   0.315E+00    0.266E+00
DAV:   6    -0.134153670653E+04    0.30069E-02   -0.42838E-01 17192   0.128E+00    0.223E+00
DAV:   7    -0.134153503407E+04    0.16725E-02   -0.85411E-02 17368   0.948E-01    0.153E+00
DAV:   8    -0.134154346150E+04   -0.84274E-02   -0.41098E-02 17144   0.685E-01    0.916E-01
DAV:   9    -0.134153871037E+04    0.47511E-02   -0.19787E-02 17336   0.740E-01    0.486E-01
DAV:  10    -0.134153486710E+04    0.38433E-02   -0.12056E-02 16936   0.502E-01    0.323E-01
DAV:  11    -0.134153145766E+04    0.34094E-02   -0.34070E-03 16104   0.388E-01    0.221E-01
DAV:  12    -0.134152495808E+04    0.64996E-02   -0.30910E-03 15496   0.790E-01    0.119E-01
DAV:  13    -0.134152335784E+04    0.16002E-02   -0.75554E-03 16984   0.401E-01    0.938E-02
DAV:  14    -0.134152251452E+04    0.84333E-03   -0.26812E-03 16600   0.232E-01    0.862E-02
DAV:  15    -0.134152230308E+04    0.21144E-03   -0.92809E-04 16096   0.110E-01    0.723E-02
DAV:  16    -0.134152204449E+04    0.25859E-03   -0.15460E-04 10936   0.123E-01    0.333E-02
DAV:  17    -0.134152192644E+04    0.11805E-03   -0.41794E-04 13848   0.128E-01    0.317E-02
DAV:  18    -0.134152197719E+04   -0.50749E-04   -0.41003E-04 13616   0.703E-02    0.263E-02
DAV:  19    -0.134152203878E+04   -0.61587E-04   -0.17957E-05  7344   0.171E-02    0.208E-02
DAV:  20    -0.134152224152E+04   -0.20274E-03   -0.59606E-05  8496   0.506E-02    0.106E-02
DAV:  21    -0.134152232837E+04   -0.86849E-04   -0.59352E-05  9288   0.217E-02    0.865E-03
DAV:  22    -0.134152238871E+04   -0.60343E-04   -0.15520E-05  7192   0.190E-02    0.711E-03
DAV:  23    -0.134152243307E+04   -0.44355E-04   -0.27430E-05  7784   0.206E-02    0.596E-03
DAV:  24    -0.134152248384E+04   -0.50776E-04   -0.20411E-05  7720   0.168E-02    0.547E-03
DAV:  25    -0.134152249641E+04   -0.12568E-04   -0.18323E-05  7368   0.176E-02
   1 F= -.13415225E+04 E0= -.13415225E+04  d E =-.552237E-45  mag=     8.0000

  FREE ENERGIE OF THE ION-ELECTRON SYSTEM (eV)
  ---------------------------------------------------
  free  energy   TOTEN  =     -1341.52249641 eV

  energy  without entropy=    -1341.52249641  energy(sigma->0) =    -1341.52249641

 dipolmoment           0.000000      0.000000      0.623139 electrons x Angstroem
```

The whole job in r²SCAN+rVV10, with the crystal's run, took 391 minutes on a machine with 16 CPU cores. For each point the relaxation's driver returned the following. Its force is the largest on a free atom, after the crystal's are taken off.

| Point | Energy (eV) | Work added back (eV) | Largest force (eV/Å) | Surface energy (J/m²) | Expected further fall (J/m²) | Electronic cycles |
| --- | --- | --- | --- | --- | --- | --- |
| 1 | −1341.2719 | −0.0012 | 1.567 | 0.4715 | 0.0787 | 13 |
| 2 | −1341.5010 | −0.0017 | 0.421 | 0.4446 | 0.0716 | 25 |
| 3 | −1341.5257 | −0.0007 | 0.517 | 0.4418 | 0.0688 | 25 |
| 4 | −1341.5225 | −0.0017 | 0.443 | 0.4421 | 0.0701 | 25 |

At the lowest point, γ = (E_slab + W − N e_crystal)/2A = (−1341.5257 + (−0.0007) − 72 × (−18.68477))/(2 × 68.48) = 0.02758 eV/Å², or 0.442 J/m². The later steps didn't lower it. PET-OMat gave 0.281. The largest force on a held atom is 0.92 eV/Å. The relaxation was stopped before it finished, and a further step is expected to gain 0.069 J/m², so this is an upper bound.

To test the thickness, the same cut is relaxed in PET-OMat with more repeats and a deeper skin of free atoms, in the cut's own symmetry. It returned:

| Atoms | Thickness (Å) | Energy (eV) | Crystal's energy per atom (eV) | γ (J/m²) |
| --- | --- | --- | --- | --- |
| 72 | 15.17 | −359.6831 | −5.028957 | 0.2809 |
| 108 | 23.09 | −541.8279 | −5.028957 | 0.1520 |

Once relaxed it has O outermost on top and O, F and Bi below. The atom that moved most is O 32, by 1.37 Å. The atoms are numbered in the order of VASP's output. In the table x and y lie in the face and z is the height above the slab's middle, all in Å. The move is from the atom's place in the crystal, and a positive outward move is away from the middle. Neighbours are counted out to the bonds' cutoffs.

| Atom | x | y | z | Move | Outward | Neighbours in the crystal, as cut and relaxed |
| --- | --- | --- | --- | --- | --- | --- |
| O 1 | 5.894 | 4.746 | −7.627 | 0.154 | +0.040 | 3, 2, 2 |
| O 2 | 2.719 | 6.184 | −6.820 | 0.138 | +0.018 | 3, 3, 3 |
| O 3 | 5.083 | 1.834 | −6.674 | 0.153 | −0.102 | 3, 3, 3 |
| O 4 | 2.074 | 3.294 | −5.694 | 0.087 | −0.060 | 3, 3, 3 |
| O 5 | 5.941 | 7.254 | −5.791 | 0.119 | +0.095 | 4, 4, 4 |
| O 6 | 2.729 | 8.672 | −5.324 | 0.095 | +0.056 | 4, 4, 4 |
| O 7 | 2.541 | 0.254 | −5.263 | 0.081 | +0.016 | 4, 4, 4 |
| O 8 | 4.763 | 4.490 | −5.196 | 0.087 | +0.047 | 4, 4, 4 |
| O 9 | 7.954 | 11.967 | −4.722 | 0.135 | −0.068 | 4, 4, 4 |
| O 10 | 2.085 | 5.621 | −3.974 | 0.134 | +0.089 | 4, 4, 4 |
| O 11 | 4.918 | 1.986 | −3.386 | 0.044 | +0.015 | 4, 4, 4 |
| O 12 | 2.086 | 1.978 | −3.204 | 0.037 | +0.005 | 4, 4, 4 |
| O 13 | 2.900 | 10.741 | −2.173 | held |  | 1, 1, 1 |
| O 14 | 3.750 | 11.541 | −1.855 | held |  | 1, 1, 1 |
| O 15 | 5.329 | 4.209 | −1.813 | held |  | 3, 3, 3 |
| O 16 | 2.364 | 3.979 | −1.222 | held |  | 4, 4, 4 |
| O 17 | 4.183 | 8.155 | −1.117 | held |  | 1, 1, 1 |
| O 18 | 4.311 | 9.068 | −0.334 | held |  | 1, 1, 1 |
| O 19 | 5.688 | 5.946 | 0.334 | held |  | 3, 3, 3 |
| O 20 | 2.533 | 7.139 | 1.119 | held |  | 3, 3, 3 |
| O 21 | 5.068 | 2.871 | 1.145 | held |  | 3, 3, 3 |
| O 22 | 1.904 | 4.329 | 2.167 | held |  | 3, 3, 3 |
| O 23 | 5.822 | 8.259 | 2.224 | held |  | 4, 4, 4 |
| O 24 | 2.615 | 9.672 | 2.653 | held |  | 4, 4, 4 |
| O 25 | 2.342 | 1.308 | 2.674 | held |  | 4, 4, 4 |
| O 26 | 4.689 | 5.511 | 2.772 | held |  | 4, 4, 4 |
| O 27 | 5.124 | 0.730 | 3.107 | 0.049 | −0.024 | 4, 4, 4 |
| O 28 | 2.057 | 6.566 | 4.085 | 0.078 | +0.048 | 4, 4, 4 |
| O 29 | 4.784 | 2.960 | 4.508 | 0.077 | −0.042 | 4, 4, 3 |
| O 30 | 1.962 | 3.050 | 4.684 | 0.053 | −0.038 | 4, 4, 4 |
| O 31 | 3.109 | 12.155 | 6.075 | 0.575 | +0.327 | 1, 1, 1 |
| O 32 | 0.411 | 0.110 | 7.262 | 1.373 | +1.196 | 1, 1, 1 |
| O 33 | 5.535 | 5.250 | 5.847 | 0.422 | −0.261 | 3, 3, 3 |
| O 34 | 2.486 | 5.111 | 6.620 | 0.263 | −0.079 | 4, 3, 3 |
| O 35 | 3.967 | 8.748 | 7.825 | 1.133 | +1.021 | 1, 1, 1 |
| O 36 | 4.588 | 9.590 | 7.235 | 0.768 | −0.351 | 1, 1, 1 |
| F 37 | 2.734 | 10.615 | −7.417 | 0.088 | +0.047 | 3, 3, 3 |
| F 38 | 5.755 | 9.982 | −6.769 | 0.253 | +0.228 | 3, 3, 3 |
| F 39 | 5.386 | 10.025 | −3.807 | 0.155 | +0.114 | 3, 3, 3 |
| F 40 | 5.072 | 6.791 | −3.124 | 0.051 | +0.042 | 3, 3, 3 |
| F 41 | 7.032 | 8.479 | −1.729 | held |  | 3, 3, 3 |
| F 42 | 3.093 | 1.206 | −0.790 | held |  | 3, 3, 3 |
| F 43 | 2.586 | 11.621 | 0.550 | held |  | 3, 3, 3 |
| F 44 | 5.631 | 10.950 | 1.380 | held |  | 3, 3, 3 |
| F 45 | 5.048 | 11.075 | 4.306 | 0.137 | +0.078 | 3, 3, 3 |
| F 46 | 5.125 | 7.935 | 4.889 | 0.184 | +0.049 | 3, 3, 3 |
| F 47 | 7.937 | 8.995 | 5.501 | 1.359 | −0.691 | 3, 2, 2 |
| F 48 | 3.019 | 2.213 | 6.885 | 0.260 | −0.246 | 3, 2, 2 |
| Cd 49 | 6.806 | 12.026 | −6.639 | 0.180 | −0.131 | 6, 5, 5 |
| Cd 50 | 3.942 | 10.526 | −5.409 | 0.094 | +0.035 | 6, 6, 6 |
| Cd 51 | 3.890 | 6.740 | −4.961 | 0.053 | −0.005 | 6, 6, 6 |
| Cd 52 | 6.700 | 8.301 | −3.810 | 0.079 | −0.019 | 5, 5, 5 |
| Cd 53 | 3.596 | 3.831 | −3.224 | 0.035 | −0.013 | 6, 6, 6 |
| Cd 54 | 3.969 | 0.837 | 1.151 | held |  | 6, 6, 6 |
| Cd 55 | 3.740 | 11.567 | 2.547 | held |  | 6, 6, 6 |
| Cd 56 | 3.746 | 7.830 | 3.131 | 0.188 | +0.175 | 6, 6, 6 |
| Cd 57 | 6.506 | 9.573 | 4.068 | 0.138 | −0.024 | 5, 5, 5 |
| Cd 58 | 3.670 | 4.852 | 4.736 | 0.196 | +0.052 | 6, 6, 6 |
| Pb 59 | 0.839 | 1.643 | −4.963 | 0.054 | −0.003 | 6, 6, 6 |
| Pb 60 | 0.669 | 2.651 | 2.970 | 0.048 | +0.014 | 6, 6, 6 |
| Bi 61 | 4.120 | 3.699 | −7.124 | 0.160 | −0.085 | 5, 4, 4 |
| Bi 62 | 7.321 | 8.244 | −7.114 | 0.046 | +0.001 | 6, 5, 5 |
| Bi 63 | 1.155 | 5.180 | −5.803 | 0.120 | +0.114 | 6, 6, 6 |
| Bi 64 | 3.636 | 0.259 | −3.301 | 0.080 | −0.053 | 6, 6, 6 |
| Bi 65 | 6.731 | 5.797 | −1.637 | held |  | 6, 6, 6 |
| Bi 66 | 0.920 | 2.385 | −1.393 | held |  | 5, 5, 5 |
| Bi 67 | 3.934 | 4.656 | 0.712 | held |  | 5, 5, 5 |
| Bi 68 | 7.156 | 9.306 | 0.807 | held |  | 6, 6, 6 |
| Bi 69 | 6.595 | 6.227 | 2.232 | held |  | 6, 6, 6 |
| Bi 70 | 3.473 | 1.293 | 4.633 | 0.068 | +0.067 | 6, 6, 6 |
| Bi 71 | 6.849 | 6.835 | 6.146 | 0.280 | −0.139 | 6, 5, 5 |
| Bi 72 | 1.104 | 3.504 | 6.567 | 0.312 | +0.038 | 5, 5, 4 |

These are the cut slab's bonds that have an atom within 2 Å of the outermost ones, with the same pairs of atoms after relaxing.

| Bond | Count | Mean and range as cut (Å) | Relaxed (Å) |
| --- | --- | --- | --- |
| Bi–F | 6 | 2.549 (2.31 to 2.80) | 2.444 (2.33 to 2.59) |
| Bi–O | 20 | 2.232 (2.10 to 2.58) | 2.205 (2.06 to 2.86) |
| Cd–F | 4 | 2.306 (2.26 to 2.35) | 2.298 (2.21 to 2.35) |
| Cd–O | 8 | 2.298 (2.24 to 2.37) | 2.256 (2.21 to 2.37) |
| O–O | 2 | 1.210 (1.21) | 1.206 (1.20 to 1.21) |
| Pb–O | 2 | 2.183 (2.17 to 2.19) | 2.186 (2.18 to 2.19) |

Over the orderings F1-1 and F1-6, which stand for 100% of the weight at 300 K, the lowest face in DFT averages 0.43 J/m², with a spread of 0.01. The weighted mean is (0.597 × 0.416 + 0.403 × 0.442)/1.000 = 0.426 J/m².

### Result

The one face calculated in r²SCAN+rVV10, (010), has 0.42 ± 0.11 J/m², with O outermost on top and O and Bi below. Its cut breaks 2 Bi–O bonds and 3 Bi–F bonds in each surface cell. Making two such faces takes at most 2γ = 0.83 J/m², or 52 meV/Å². PET-OMat gives 0.27 for it. The error bars cover further relaxation and the thickness. They don't cover the mesh or the functional's own error. In PET-OMat the 11 faces run from 0.27 to 0.80 J/m².

By PET-OMat's energies the equilibrium crystal has the most area on (010) (42% of its area), (001) (35%) and (1 −1 0) (9%), with a mean of 0.38 J/m².

### Limits

The faces are clean, in vacuum and at 0 K, and have the crystal's own composition. A rearrangement that one shake missed, a reconstruction in a larger cell, another termination or adsorbed molecules could lower them. The relaxation of (010) ended with forces of up to 0.38 eV/Å. Its next step was expected to gain 0.063 J/m², and later ones could gain more. The two sides of (010) differ, so its energy is their mean. In PET-OMat an atom moves over 2 Å on (011), (1 −1 0), (101), (100) and (0 1 −2), which may be a reaction. DFT didn't check that, and the ranking depends on it. In PET-OMat the crystal itself gains by a distortion that fits the cell of (010), (001), (011), (0 1 −1), (1 −1 0), (111), (101), (100), (012) and (1 0 −1), enough to make over a tenth of those energies. PET-OMat's γ is far from DFT's, so its ranking, its choice of cuts and the shape are unreliable, and no error bar covers that. Spin–orbit coupling is left out, though it is strong in Pb and Bi.

The orderings also differ in spin order: the spins start opposed in F1-1, and parallel in F1-6. Their differences, and any mean or spread, include that effect.

